# Simulated properties of Fe5Pd4O2F14, polymorph S1

The nominal charges in Fe5Pd4O2F14 are Fe +2, Pd +2, O -2 and F -1. A structure search gave the polymorphs and their orderings their names. “The learned potential” is the interatomic potential of that search. PET-MAD and PET-OMat are open learned potentials, and are named wherever they're used. Our DFT code, like VASP, is a plane-wave DFT code. These logs supplement a report on the compound, whose other calculations supply the inputs that aren't derived here.

S1, an ordered state, as relaxed in r²SCAN+rVV10 with no U, in fractional coordinates:
C2/c; a 9.240, b 5.544, c 26.754, α 90.0, β 96.8, γ 90.0
Fe 8f 0.258 0.023 0.357
Fe 8f 0.133 0.497 0.427
Fe 4a 0.000 0.000 0.000
Pd 8f 0.250 0.815 0.749
Pd 4e 0.500 0.063 0.750
Pd 4e 0.000 0.939 0.250
O 8f 0.158 0.563 0.702
F 8f 0.410 0.805 0.517
F 8f 0.682 0.398 0.037
F 8f 0.943 0.180 0.058
F 8f 0.449 0.905 0.892
F 8f 0.265 0.280 0.096
F 8f 0.691 0.157 0.865
F 8f 0.559 0.559 0.824
Fe has 5 or 6 O/F at 1.88–1.99 Å; Pd has 2 O/F at 1.99–2.05 Å.
By those neighbours, the Fe polyhedra share corners with one another and form sheets; the Pd polyhedra share corners with one another and form isolated groups and sheets. All the bonds between cations and anions together form a three-dimensional network.

A calculation below may use another cell or other axes, or relax the structure again.

## The Hubbard U of Fe5Pd4O2F14, polymorph S1

Semilocal functionals spread the electrons of a partly filled d or f shell too far, because each electron partly repels itself. DFT+U adds a penalty on fractional occupations of that shell, and its strength U has to come from somewhere. Here it is calculated in VASP 6.6.1 with r²SCAN.

The structure is polymorph S1. These are its lattice vectors in Å, and its atoms with their fractional coordinates:

```
   4.6202   -2.7719    0.0000
   4.6202    2.7719    0.0000
   1.4416    2.7719   26.5645
1 O 0.5948 0.0189 0.7024
2 O 0.4052 0.9811 0.2976
3 O 0.7212 0.3924 0.2024
4 O 0.2788 0.6076 0.7976
5 F 0.6052 0.6980 0.5172
6 F 0.2838 0.0421 0.0373
7 F 0.7632 0.0645 0.0581
8 F 0.5441 0.4621 0.8916
9 F 0.9206 0.2535 0.4627
10 F 0.6464 0.8475 0.6084
11 F 0.9850 0.4493 0.0961
12 F 0.5339 0.9826 0.8651
13 F 0.8774 0.7949 0.4419
14 F 0.0794 0.7465 0.5373
15 F 0.3536 0.1525 0.3916
16 F 0.1523 0.8312 0.6349
17 F 0.4661 0.0174 0.1349
18 F 0.9995 0.2939 0.8241
19 F 0.4547 0.6110 0.4039
20 F 0.2153 0.5879 0.0172
21 F 0.1226 0.2051 0.5581
22 F 0.2368 0.9355 0.9419
23 F 0.7847 0.4121 0.9828
24 F 0.1180 0.6755 0.3241
25 F 0.7162 0.9578 0.9627
26 F 0.3948 0.3020 0.4828
27 F 0.8477 0.1688 0.3651
28 F 0.8820 0.3245 0.6759
29 F 0.0150 0.5507 0.9039
30 F 0.4559 0.5379 0.1084
31 F 0.0005 0.7061 0.1759
32 F 0.5453 0.3890 0.5961
33 Fe 0.2353 0.9243 0.3566
34 Fe 0.7647 0.0757 0.6434
35 Fe 0.2809 0.3787 0.8566
36 Fe 0.7191 0.6212 0.1434
37 Fe 0.6367 0.2026 0.4272
38 Fe 1.0000 0.0000 1.0000
39 Fe 0.6298 0.7095 0.9272
40 Fe 0.3633 0.7974 0.5728
41 Fe 1.0000 0.5000 0.5000
42 Fe 0.3702 0.2905 0.0728
43 Pd 0.4352 0.3165 0.7491
44 Pd 0.0656 0.1861 0.2491
45 Pd 0.9344 0.8139 0.7509
46 Pd 0.5648 0.6835 0.2509
47 Pd 0.4366 0.8134 0.7500
48 Pd 0.0614 0.6886 0.2500
49 Pd 0.5634 0.1866 0.2500
50 Pd 0.9386 0.3114 0.7500
```

### Linear response

The exact energy is straight between whole numbers of electrons, and a semilocal functional's is curved. DFT+U assumes that the same should hold for one shell. Linear response measures that curvature. The levels of one atom's shell are lowered by a small amount α, and the shell's electrons N are counted. With the density held the answer is χ₀ = dN/dα, which comes from the orbitals mixing anew, and in a metal also from their refilling. Once the density is self-consistent it is χ, which the electrons' repulsion has made smaller. Then U = 1/χ − 1/χ₀. In VASP the shift is LDAUTYPE = 3, whose LDAUU and LDAUJ lower the two spins' levels. It can't be joined with a U, so the state that answers is plain r²SCAN's. A meta-GGA's potential depends on the kinetic-energy density too, so that is held along with the density. The occupation matrices are held with them, which is why the bare count is read from the table of charges. Only the shifted atom's own answer is inverted, and not the matrix over all sites.

#### Fe (atom 38), in a cell of 50 atoms

The cell is the primitive one, which puts the shifted atom's nearest image 5.39 Å away, and the k-mesh is 6×6×1. The shifted atom is made a species of its own, so these outputs number the ions anew, with it as ion 1. Of the other Fe, ion 42 lies 9.56 Å from it, ion 43 lies 9.56 Å from it, ion 44 lies 4.75 Å from it, ion 45 lies 4.75 Å from it, ion 46 lies 11.68 Å from it, ion 47 lies 3.67 Å from it, ion 48 lies 11.68 Å from it, ion 49 lies 13.38 Å from it, ion 50 lies 3.67 Å from it.

The main lines of the ground state's input and its cycles, both from its last start if it needed several, the shell's occupation matrix for each spin, and the charges and moments:

```
ENCUT = 500
LASPH = True
LMAXMIX = 6
EDIFF = 1e-06
ISMEAR = 0
SIGMA = 0.1
ISPIN = 2
METAGGA = R2SCAN
LDAU = True
LDAUTYPE = 3
LDAUL = 2 -1 -1 -1 2
LDAUU = 0 0 0 0 0
LDAUJ = 0 0 0 0 0
ISTART = 0
ICHARG = 2
```

```
       N       E                     dE             d eps       ncg     rms          rms(c)
DAV:   1     0.172192430977E+05    0.17219E+05   -0.20664E+05 32524   0.276E+03
DAV:   2     0.421299502248E+04   -0.13006E+05   -0.12156E+05 30724   0.118E+03
DAV:   3     0.343624065417E+03   -0.38694E+04   -0.35590E+04 47024   0.839E+02
DAV:   4    -0.538070821571E+03   -0.88169E+03   -0.78531E+03 51272   0.547E+02
DAV:   5    -0.770037201715E+03   -0.23197E+03   -0.20685E+03 48760   0.382E+02
DAV:   6    -0.830449140899E+03   -0.60412E+02   -0.56949E+02 51200   0.166E+02    0.123E+02
DAV:   7    -0.552588806417E+03    0.27786E+03   -0.32191E+02 48712   0.173E+02    0.600E+01
DAV:   8    -0.540138620458E+03    0.12450E+02   -0.14302E+02 53096   0.121E+02    0.560E+01
DAV:   9    -0.536892094868E+03    0.32465E+01   -0.26763E+01 52376   0.525E+01    0.425E+01
DAV:  10    -0.537104166901E+03   -0.21207E+00   -0.58816E+00 51248   0.279E+01    0.392E+01
DAV:  11    -0.537680019860E+03   -0.57585E+00   -0.20622E+00 50960   0.206E+01    0.348E+01
DAV:  12    -0.540008758439E+03   -0.23287E+01   -0.15552E+01 41592   0.644E+01    0.391E+01
DAV:  13    -0.536130254052E+03    0.38785E+01   -0.73664E+00 45152   0.448E+01    0.145E+01
DAV:  14    -0.535602012010E+03    0.52824E+00   -0.20985E+00 47536   0.170E+01    0.799E+00
DAV:  15    -0.535583128323E+03    0.18884E-01   -0.72399E-01 48952   0.126E+01    0.444E+00
DAV:  16    -0.535658252190E+03   -0.75124E-01   -0.25955E-01 51112   0.449E+00    0.296E+00
DAV:  17    -0.535729937329E+03   -0.71685E-01   -0.12350E-01 50112   0.594E+00    0.226E+00
DAV:  18    -0.535761978405E+03   -0.32041E-01   -0.59272E-02 51152   0.379E+00    0.164E+00
DAV:  19    -0.535777156984E+03   -0.15179E-01   -0.57890E-02 51192   0.463E+00    0.911E-01
DAV:  20    -0.535784781571E+03   -0.76246E-02   -0.24734E-02 50376   0.175E+00    0.897E-01
DAV:  21    -0.535786584307E+03   -0.18027E-02   -0.79686E-03 48304   0.140E+00    0.589E-01
DAV:  22    -0.535787180462E+03   -0.59615E-03   -0.44456E-03 50224   0.115E+00    0.315E-01
DAV:  23    -0.535788142170E+03   -0.96171E-03   -0.23730E-03 51368   0.707E-01    0.161E-01
DAV:  24    -0.535788604855E+03   -0.46269E-03   -0.90668E-04 49976   0.498E-01    0.103E-01
DAV:  25    -0.535788688801E+03   -0.83946E-04   -0.37364E-04 50520   0.267E-01    0.727E-02
DAV:  26    -0.535788623247E+03    0.65554E-04   -0.12186E-04 50232   0.163E-01    0.470E-02
DAV:  27    -0.535788602845E+03    0.20403E-04   -0.51353E-05 46752   0.112E-01    0.313E-02
DAV:  28    -0.535788595072E+03    0.77722E-05   -0.24200E-05 39496   0.601E-02    0.235E-02
DAV:  29    -0.535788581617E+03    0.13456E-04   -0.15758E-05 34864   0.688E-02    0.139E-02
DAV:  30    -0.535788583280E+03   -0.16628E-05   -0.64243E-06 27128   0.304E-02    0.112E-02
DAV:  31    -0.535788587959E+03   -0.46793E-05   -0.27622E-06 19568   0.295E-02    0.811E-03
DAV:  32    -0.535788586985E+03    0.97368E-06   -0.28125E-06 20376   0.244E-02
   1 F= -.53578859E+03 E0= -.53575252E+03  d E =-.721386E-01  mag=    47.0152
```

```
spin component  1
  0.9634 -0.0067 -0.0075 -0.0058 -0.0100
 -0.0067  0.9618  0.0094 -0.0097 -0.0008
 -0.0075  0.0094  0.9549 -0.0038  0.0019
 -0.0058 -0.0097 -0.0038  0.9648  0.0111
 -0.0100 -0.0008  0.0019  0.0111  0.9589
spin component  2
  0.1078 -0.0270  0.0058  0.0081 -0.0353
 -0.0270  0.1031  0.0254 -0.0226  0.0026
  0.0058  0.0254  0.1163  0.0354 -0.0179
  0.0081 -0.0226  0.0354  0.1418  0.0202
 -0.0353  0.0026 -0.0179  0.0202  0.0973
```

```
 total charge
# of ion       s       p       d       f       tot
    1        2.117   6.352   5.349   0.026  13.844
   42        2.124   6.374   5.436   0.026  13.960
   43        2.124   6.374   5.436   0.026  13.960
   44        2.124   6.374   5.436   0.026  13.960
   45        2.124   6.374   5.436   0.026  13.960
   46        2.118   6.356   5.356   0.026  13.856
   47        2.118   6.356   5.356   0.026  13.856
   48        2.118   6.356   5.356   0.026  13.856
   49        2.117   6.352   5.349   0.026  13.844
   50        2.118   6.356   5.356   0.026  13.856

 magnetization (x)
# of ion       s       p       d       f       tot
    1        0.015   0.017   4.229   0.000   4.261
   42        0.014   0.033   4.043   0.000   4.089
   43        0.014   0.033   4.043   0.000   4.089
   44        0.014   0.032   4.042   0.000   4.089
   45        0.014   0.032   4.042   0.000   4.089
   46        0.015   0.018   4.221   0.000   4.254
   47        0.015   0.018   4.221   0.000   4.254
   48        0.015   0.018   4.221   0.000   4.254
   49        0.015   0.017   4.229   0.000   4.261
   50        0.015   0.018   4.221   0.000   4.254
```

The two traces add to 4.8038 + 0.5663 = 5.3701 d electrons. The table of charges is a slightly different projection, and has 5.349. A run with the density held has this input, and a self-consistent one ICHARG = 1 in place of 11:

```
ENCUT = 500
LASPH = True
LMAXMIX = 6
EDIFF = 1e-06
ISMEAR = 0
SIGMA = 0.1
ISPIN = 2
METAGGA = R2SCAN
LDAU = True
LDAUTYPE = 3
LDAUL = 2 -1 -1 -1 2
LDAUU = 0.1 0.0 0.0 0.0 0.0
LDAUJ = 0.1 0.0 0.0 0.0 0.0
ISTART = 1
ICHARG = 11
```

With the density held, and LDAUU = 0 and LDAUJ = 0, which should give back the ground state:

```
DAV:   5    -0.535788588919E+03   -0.78435E-07   -0.78410E-07 16136   0.883E-03
DAV:   6    -0.535788588983E+03   -0.64174E-07   -0.63643E-07 16040   0.877E-03
   1 F= -.53578859E+03 E0= -.53575253E+03  d E =-.721118E-01  mag=    47.0152

 total charge
# of ion       s       p       d       f       tot
    1        2.117   6.352   5.349   0.026  13.844
   42        2.124   6.374   5.436   0.026  13.960
   43        2.124   6.374   5.436   0.026  13.960
   44        2.124   6.374   5.436   0.026  13.960
   45        2.124   6.374   5.436   0.026  13.960
   46        2.118   6.356   5.356   0.026  13.856
   47        2.118   6.356   5.356   0.026  13.856
   48        2.118   6.356   5.356   0.026  13.856
   49        2.117   6.352   5.349   0.026  13.844
   50        2.118   6.356   5.356   0.026  13.856

 magnetization (x)
# of ion       s       p       d       f       tot
    1        0.015   0.017   4.229   0.000   4.261
   42        0.014   0.033   4.043   0.000   4.089
   43        0.014   0.033   4.043   0.000   4.089
   44        0.014   0.032   4.043   0.000   4.089
   45        0.014   0.032   4.043   0.000   4.089
   46        0.015   0.018   4.221   0.000   4.254
   47        0.015   0.018   4.221   0.000   4.254
   48        0.015   0.018   4.221   0.000   4.254
   49        0.015   0.017   4.229   0.000   4.261
   50        0.015   0.018   4.221   0.000   4.254
```

With the density held, and LDAUU = 0.1 and LDAUJ = 0.1:

```
DAV:   5    -0.536329012887E+03   -0.11951E-06   -0.11903E-06 16136   0.112E-02
DAV:   6    -0.536329012977E+03   -0.89669E-07   -0.90109E-07 16064   0.836E-03
   1 F= -.53632901E+03 E0= -.53629283E+03  d E =-.723738E-01  mag=    47.0152

 total charge
# of ion       s       p       d       f       tot
    1        2.117   6.352   5.422   0.026  13.917
   42        2.124   6.374   5.432   0.026  13.957
   43        2.124   6.374   5.432   0.026  13.957
   44        2.124   6.374   5.432   0.026  13.957
   45        2.124   6.374   5.432   0.026  13.957
   46        2.118   6.356   5.348   0.026  13.848
   47        2.118   6.356   5.365   0.026  13.865
   48        2.118   6.356   5.348   0.026  13.848
   49        2.117   6.352   5.341   0.026  13.836
   50        2.118   6.356   5.365   0.026  13.865

 magnetization (x)
# of ion       s       p       d       f       tot
    1        0.015   0.017   4.160   0.000   4.192
   42        0.014   0.033   4.046   0.000   4.093
   43        0.014   0.033   4.046   0.000   4.093
   44        0.014   0.032   4.046   0.000   4.093
   45        0.014   0.032   4.046   0.000   4.093
   46        0.015   0.018   4.229   0.000   4.262
   47        0.015   0.018   4.211   0.000   4.245
   48        0.015   0.018   4.229   0.000   4.262
   49        0.015   0.017   4.238   0.000   4.270
   50        0.015   0.018   4.211   0.000   4.245
```

With the density held, and LDAUU = -0.1 and LDAUJ = -0.1:

```
DAV:   5    -0.535254206741E+03   -0.11620E-06   -0.11598E-06 16136   0.112E-02
DAV:   6    -0.535254206829E+03   -0.87603E-07   -0.87725E-07 16064   0.827E-03
   1 F= -.53525421E+03 E0= -.53521824E+03  d E =-.719345E-01  mag=    47.0152

 total charge
# of ion       s       p       d       f       tot
    1        2.117   6.352   5.300   0.026  13.795
   42        2.124   6.374   5.439   0.026  13.963
   43        2.124   6.374   5.439   0.026  13.963
   44        2.124   6.374   5.438   0.026  13.963
   45        2.124   6.374   5.438   0.026  13.963
   46        2.118   6.356   5.362   0.026  13.862
   47        2.118   6.356   5.346   0.026  13.847
   48        2.118   6.356   5.362   0.026  13.862
   49        2.117   6.352   5.356   0.026  13.851
   50        2.118   6.356   5.346   0.026  13.847

 magnetization (x)
# of ion       s       p       d       f       tot
    1        0.015   0.017   4.276   0.000   4.308
   42        0.014   0.033   4.040   0.000   4.087
   43        0.014   0.033   4.040   0.000   4.087
   44        0.014   0.032   4.040   0.000   4.087
   45        0.014   0.032   4.040   0.000   4.087
   46        0.015   0.018   4.215   0.000   4.249
   47        0.015   0.018   4.231   0.000   4.264
   48        0.015   0.018   4.215   0.000   4.249
   49        0.015   0.017   4.223   0.000   4.255
   50        0.015   0.018   4.231   0.000   4.264
```

Self-consistent, with LDAUU = 0.1 and LDAUJ = 0.1:

```
DAV:  12    -0.536326100292E+03    0.10638E-05   -0.40841E-07 16096   0.983E-03    0.147E-03
DAV:  13    -0.536326101228E+03   -0.93633E-06   -0.43232E-07 16192   0.779E-03
   1 F= -.53632610E+03 E0= -.53629014E+03  d E =-.719176E-01  mag=    47.0147

spin component  1
  0.9634 -0.0066 -0.0075 -0.0058 -0.0099
 -0.0066  0.9618  0.0095 -0.0097 -0.0008
 -0.0075  0.0095  0.9548 -0.0039  0.0020
 -0.0058 -0.0097 -0.0039  0.9648  0.0111
 -0.0099 -0.0008  0.0020  0.0111  0.9589
spin component  2
  0.1091 -0.0269  0.0073  0.0094 -0.0362
 -0.0269  0.1034  0.0261 -0.0222  0.0025
  0.0073  0.0261  0.1196  0.0382 -0.0193
  0.0094 -0.0222  0.0382  0.1444  0.0190
 -0.0362  0.0025 -0.0193  0.0190  0.0984
```

The traces are 4.8037 + 0.5749 = 5.3786.

Self-consistent, with LDAUU = -0.1 and LDAUJ = -0.1:

```
DAV:  10    -0.535251926344E+03   -0.38858E-05   -0.90126E-07 17064   0.182E-02    0.265E-03
DAV:  11    -0.535251925833E+03    0.51096E-06   -0.55143E-07 16208   0.988E-03
   1 F= -.53525193E+03 E0= -.53521580E+03  d E =-.722569E-01  mag=    47.0150

spin component  1
  0.9634 -0.0066 -0.0074 -0.0057 -0.0100
 -0.0066  0.9619  0.0095 -0.0097 -0.0008
 -0.0074  0.0095  0.9549 -0.0038  0.0019
 -0.0057 -0.0097 -0.0038  0.9649  0.0111
 -0.0100 -0.0008  0.0019  0.0111  0.9589
spin component  2
  0.1068 -0.0269  0.0044  0.0071 -0.0346
 -0.0269  0.1026  0.0254 -0.0225  0.0024
  0.0044  0.0254  0.1124  0.0328 -0.0163
  0.0071 -0.0225  0.0328  0.1400  0.0211
 -0.0346  0.0024 -0.0163  0.0211  0.0961
```

The traces are 4.8040 + 0.5579 = 5.3619.

With the density held, and LDAUU = 0.05 and LDAUJ = 0.05:

```
DAV:   5    -0.536057897196E+03   -0.78391E-07   -0.77893E-07 16136   0.920E-03
DAV:   6    -0.536057897255E+03   -0.58542E-07   -0.58838E-07 16064   0.708E-03
   1 F= -.53605790E+03 E0= -.53602180E+03  d E =-.722043E-01  mag=    47.0152

 total charge
# of ion       s       p       d       f       tot
    1        2.117   6.352   5.382   0.026  13.877
   42        2.124   6.374   5.434   0.026  13.959
   43        2.124   6.374   5.434   0.026  13.959
   44        2.124   6.374   5.434   0.026  13.959
   45        2.124   6.374   5.434   0.026  13.959
   46        2.118   6.356   5.352   0.026  13.852
   47        2.118   6.356   5.361   0.026  13.861
   48        2.118   6.356   5.352   0.026  13.852
   49        2.117   6.352   5.345   0.026  13.840
   50        2.118   6.356   5.361   0.026  13.861

 magnetization (x)
# of ion       s       p       d       f       tot
    1        0.015   0.017   4.198   0.000   4.230
   42        0.014   0.033   4.044   0.000   4.091
   43        0.014   0.033   4.044   0.000   4.091
   44        0.014   0.032   4.044   0.000   4.091
   45        0.014   0.032   4.044   0.000   4.091
   46        0.015   0.018   4.225   0.000   4.258
   47        0.015   0.018   4.216   0.000   4.249
   48        0.015   0.018   4.225   0.000   4.258
   49        0.015   0.017   4.233   0.000   4.265
   50        0.015   0.018   4.216   0.000   4.249
```

With the density held, and LDAUU = -0.05 and LDAUJ = -0.05:

```
DAV:   5    -0.535520776123E+03   -0.78348E-07   -0.78322E-07 16136   0.915E-03
DAV:   6    -0.535520776182E+03   -0.58717E-07   -0.59137E-07 16064   0.721E-03
   1 F= -.53552078E+03 E0= -.53548476E+03  d E =-.720351E-01  mag=    47.0152

 total charge
# of ion       s       p       d       f       tot
    1        2.117   6.352   5.322   0.026  13.817
   42        2.124   6.374   5.437   0.026  13.962
   43        2.124   6.374   5.437   0.026  13.962
   44        2.124   6.374   5.437   0.026  13.962
   45        2.124   6.374   5.437   0.026  13.962
   46        2.118   6.356   5.359   0.026  13.859
   47        2.118   6.356   5.351   0.026  13.851
   48        2.118   6.356   5.359   0.026  13.859
   49        2.117   6.352   5.353   0.026  13.848
   50        2.118   6.356   5.351   0.026  13.851

 magnetization (x)
# of ion       s       p       d       f       tot
    1        0.015   0.017   4.255   0.000   4.287
   42        0.014   0.033   4.041   0.000   4.088
   43        0.014   0.033   4.041   0.000   4.088
   44        0.014   0.032   4.041   0.000   4.088
   45        0.014   0.032   4.041   0.000   4.088
   46        0.015   0.018   4.218   0.000   4.251
   47        0.015   0.018   4.226   0.000   4.259
   48        0.015   0.018   4.218   0.000   4.251
   49        0.015   0.017   4.226   0.000   4.258
   50        0.015   0.018   4.226   0.000   4.259
```

Self-consistent, with LDAUU = 0.05 and LDAUJ = 0.05:

```
DAV:   9    -0.536057243046E+03   -0.66696E-05   -0.10271E-06 17456   0.167E-02    0.365E-03
DAV:  10    -0.536057242149E+03    0.89762E-06   -0.58638E-07 16320   0.126E-02
   1 F= -.53605724E+03 E0= -.53602124E+03  d E =-.720049E-01  mag=    47.0148

spin component  1
  0.9634 -0.0067 -0.0075 -0.0058 -0.0100
 -0.0067  0.9618  0.0094 -0.0097 -0.0008
 -0.0075  0.0094  0.9548 -0.0039  0.0019
 -0.0058 -0.0097 -0.0039  0.9648  0.0111
 -0.0100 -0.0008  0.0019  0.0111  0.9589
spin component  2
  0.1085 -0.0269  0.0066  0.0088 -0.0357
 -0.0269  0.1032  0.0259 -0.0223  0.0025
  0.0066  0.0259  0.1178  0.0369 -0.0185
  0.0088 -0.0223  0.0369  0.1433  0.0196
 -0.0357  0.0025 -0.0185  0.0196  0.0978
```

The traces are 4.8037 + 0.5706 = 5.3743.

Self-consistent, with LDAUU = -0.05 and LDAUJ = -0.05:

```
DAV:  10    -0.535520157109E+03   -0.13046E-05   -0.57376E-07 16856   0.105E-02    0.153E-03
DAV:  11    -0.535520157080E+03    0.29555E-07   -0.41655E-07 15992   0.876E-03
   1 F= -.53552016E+03 E0= -.53548407E+03  d E =-.721701E-01  mag=    47.0149

spin component  1
  0.9634 -0.0066 -0.0075 -0.0057 -0.0100
 -0.0066  0.9619  0.0095 -0.0097 -0.0008
 -0.0075  0.0095  0.9548 -0.0039  0.0019
 -0.0057 -0.0097 -0.0039  0.9648  0.0111
 -0.0100 -0.0008  0.0019  0.0111  0.9589
spin component  2
  0.1074 -0.0269  0.0051  0.0077 -0.0350
 -0.0269  0.1028  0.0256 -0.0224  0.0024
  0.0051  0.0256  0.1142  0.0342 -0.0170
  0.0077 -0.0224  0.0342  0.1411  0.0206
 -0.0350  0.0024 -0.0170  0.0206  0.0967
```

The traces are 4.8038 + 0.5622 = 5.3660.

With the density held, and LDAUU = 0.1 and LDAUJ = -0.1:

```
DAV:   5    -0.536214970694E+03   -0.11842E-06   -0.11848E-06 16136   0.111E-02
DAV:   6    -0.536214970784E+03   -0.89873E-07   -0.89787E-07 16064   0.842E-03
   1 F= -.53621497E+03 E0= -.53617900E+03  d E =-.719346E-01  mag=    47.0152

 total charge
# of ion       s       p       d       f       tot
    1        2.117   6.352   5.302   0.026  13.797
   42        2.124   6.374   5.439   0.026  13.963
   43        2.124   6.374   5.439   0.026  13.963
   44        2.124   6.374   5.438   0.026  13.963
   45        2.124   6.374   5.438   0.026  13.963
   46        2.118   6.356   5.362   0.026  13.862
   47        2.118   6.356   5.346   0.026  13.846
   48        2.118   6.356   5.362   0.026  13.862
   49        2.117   6.352   5.356   0.026  13.851
   50        2.118   6.356   5.346   0.026  13.846

 magnetization (x)
# of ion       s       p       d       f       tot
    1        0.015   0.017   4.279   0.000   4.311
   42        0.014   0.033   4.040   0.000   4.087
   43        0.014   0.033   4.040   0.000   4.087
   44        0.014   0.032   4.040   0.000   4.087
   45        0.014   0.032   4.040   0.000   4.087
   46        0.015   0.018   4.215   0.000   4.249
   47        0.015   0.018   4.231   0.000   4.264
   48        0.015   0.018   4.215   0.000   4.249
   49        0.015   0.017   4.223   0.000   4.255
   50        0.015   0.018   4.231   0.000   4.264
```

With the density held, and LDAUU = -0.1 and LDAUJ = 0.1:

```
DAV:   5    -0.535368249010E+03   -0.11636E-06   -0.11653E-06 16136   0.113E-02
DAV:   6    -0.535368249098E+03   -0.88286E-07   -0.88044E-07 16064   0.821E-03
   1 F= -.53536825E+03 E0= -.53533206E+03  d E =-.723737E-01  mag=    47.0152

 total charge
# of ion       s       p       d       f       tot
    1        2.117   6.352   5.419   0.026  13.914
   42        2.124   6.374   5.432   0.026  13.957
   43        2.124   6.374   5.432   0.026  13.957
   44        2.124   6.374   5.432   0.026  13.957
   45        2.124   6.374   5.432   0.026  13.957
   46        2.118   6.356   5.348   0.026  13.848
   47        2.118   6.356   5.365   0.026  13.865
   48        2.118   6.356   5.348   0.026  13.848
   49        2.117   6.352   5.341   0.026  13.836
   50        2.118   6.356   5.365   0.026  13.865

 magnetization (x)
# of ion       s       p       d       f       tot
    1        0.015   0.017   4.157   0.000   4.189
   42        0.014   0.033   4.046   0.000   4.093
   43        0.014   0.033   4.046   0.000   4.093
   44        0.014   0.032   4.046   0.000   4.093
   45        0.014   0.032   4.046   0.000   4.093
   46        0.015   0.018   4.229   0.000   4.262
   47        0.015   0.018   4.211   0.000   4.245
   48        0.015   0.018   4.229   0.000   4.262
   49        0.015   0.017   4.238   0.000   4.270
   50        0.015   0.018   4.211   0.000   4.245
```

Self-consistent, with LDAUU = 0.1 and LDAUJ = -0.1:

```
DAV:  11    -0.536212924343E+03    0.10215E-05   -0.51257E-07 16872   0.114E-02    0.241E-03
DAV:  12    -0.536212923867E+03    0.47631E-06   -0.65157E-07 16976   0.128E-02
   1 F= -.53621292E+03 E0= -.53617677E+03  d E =-.723135E-01  mag=    47.0151

spin component  1
  0.9639 -0.0066 -0.0074 -0.0057 -0.0099
 -0.0066  0.9624  0.0094 -0.0096 -0.0008
 -0.0074  0.0094  0.9554 -0.0038  0.0019
 -0.0057 -0.0096 -0.0038  0.9654  0.0110
 -0.0099 -0.0008  0.0019  0.0110  0.9595
spin component  2
  0.1064 -0.0269  0.0038  0.0067 -0.0343
 -0.0269  0.1025  0.0254 -0.0225  0.0023
  0.0038  0.0254  0.1112  0.0319 -0.0158
  0.0067 -0.0225  0.0319  0.1392  0.0215
 -0.0343  0.0023 -0.0158  0.0215  0.0957
```

The traces are 4.8066 + 0.5550 = 5.3616.

Self-consistent, with LDAUU = -0.1 and LDAUJ = 0.1:

```
DAV:  13    -0.535365694639E+03   -0.16585E-05   -0.52141E-07 16576   0.851E-03    0.132E-03
DAV:  14    -0.535365693790E+03    0.84873E-06   -0.46521E-07 16088   0.708E-03
   1 F= -.53536569E+03 E0= -.53532977E+03  d E =-.718477E-01  mag=    47.0145

spin component  1
  0.9629 -0.0067 -0.0075 -0.0058 -0.0100
 -0.0067  0.9613  0.0095 -0.0098 -0.0008
 -0.0075  0.0095  0.9542 -0.0039  0.0020
 -0.0058 -0.0098 -0.0039  0.9643  0.0112
 -0.0100 -0.0008  0.0020  0.0112  0.9583
spin component  2
  0.1095 -0.0269  0.0079  0.0099 -0.0365
 -0.0269  0.1034  0.0262 -0.0222  0.0026
  0.0079  0.0262  0.1211  0.0393 -0.0199
  0.0099 -0.0222  0.0393  0.1452  0.0185
 -0.0365  0.0026 -0.0199  0.0185  0.0988
```

The traces are 4.8010 + 0.5780 = 5.3790.

For shifts of ±0.1 eV, χ₀ = (5.422 − 5.300) / 0.2 = 0.61000 and χ = (5.3786 − 5.3619) / 0.2 = 0.08350 electrons per eV. So U = 1/χ − 1/χ₀ = 11.98 − 1.64 = 10.34 eV, which the rounding of the printed numbers leaves uncertain by 0.09.

The energy falls by Nα + χα²/2, so the last cycles' energies give the same quantities by another road: χ₀ = (2 × (-535.7885890) − (-536.3290130) − (-535.2542068)) / 0.1² = 0.60418, and χ = (2 × (-535.7885870) − (-536.3261012) − (-535.2519258)) / 0.1² = 0.08531. From these U = 10.07 eV.

For shifts of ±0.05 eV, χ₀ = (5.382 − 5.322) / 0.1 = 0.60000 and χ = (5.3743 − 5.3660) / 0.1 = 0.08300 electrons per eV. So U = 1/χ − 1/χ₀ = 12.05 − 1.67 = 10.38 eV, which the rounding of the printed numbers leaves uncertain by 0.19.

The energy falls by Nα + χα²/2, so the last cycles' energies give the same quantities by another road: χ₀ = (2 × (-535.7885890) − (-536.0578973) − (-535.5207762)) / 0.05² = 0.59819, and χ = (2 × (-535.7885870) − (-536.0572421) − (-535.5201571)) / 0.05² = 0.09010. From these U = 9.43 eV.

For Hund's J the two spins are counted apart. With the density held they are half the sum and half the difference of the charge and the moment.

| Run | Lowering of ↑ (eV) | Of ↓ (eV) | ↑ electrons | ↓ electrons |
| --- | --- | --- | --- | --- |
| bare | 0.1 | 0.1 | 4.7910 | 0.6310 |
| bare | -0.1 | -0.1 | 4.7880 | 0.5120 |
| bare | 0.1 | -0.1 | 4.7905 | 0.5115 |
| bare | -0.1 | 0.1 | 4.7880 | 0.6310 |
| screened | 0.1 | 0.1 | 4.8037 | 0.5749 |
| screened | -0.1 | -0.1 | 4.8040 | 0.5579 |
| screened | 0.1 | -0.1 | 4.8066 | 0.5550 |
| screened | -0.1 | 0.1 | 4.8010 | 0.5780 |

Half the sum of the two kinds of shift's slopes is the answer to ↑ alone, and half their difference that to ↓ alone. With a row for each spin that answers and a column for each that is shifted, χ₀ = [[0.0137, 0.0013], [-0.0013, 0.5962]] and χ = [[0.0133, -0.0148], [-0.0150, 0.1000]]. Moving the printed numbers at random by their rounding moves J by more than 0.3 eV, so these matrices give none.

#### Pd (atom 47), in a cell of 50 atoms

The cell is the primitive one, which puts the shifted atom's nearest image 5.39 Å away, and the k-mesh is 6×6×1. The shifted atom is made a species of its own, so these outputs number the ions anew, with it as ion 1. Of the other Pd, ion 44 lies 2.68 Å from it, ion 45 lies 13.34 Å from it, ion 46 lies 2.68 Å from it, ion 47 lies 13.34 Å from it, ion 48 lies 13.54 Å from it, ion 49 lies 13.4 Å from it, ion 50 lies 2.76 Å from it.

The main lines of the ground state's input and its cycles, both from its last start if it needed several, the shell's occupation matrix for each spin, and the charges and moments:

```
ENCUT = 500
LASPH = True
LMAXMIX = 6
EDIFF = 1e-06
ISMEAR = 0
SIGMA = 0.1
ISPIN = 2
METAGGA = R2SCAN
LDAU = True
LDAUTYPE = 3
LDAUL = 2 -1 -1 -1 2
LDAUU = 0 0 0 0 0
LDAUJ = 0 0 0 0 0
ISTART = 0
ICHARG = 2
```

```
       N       E                     dE             d eps       ncg     rms          rms(c)
DAV:   1     0.169036752417E+05    0.16904E+05   -0.21003E+05 33615   0.273E+03
DAV:   2     0.402899298700E+04   -0.12875E+05   -0.12007E+05 31970   0.117E+03
DAV:   3     0.272776566519E+03   -0.37562E+04   -0.34527E+04 47410   0.819E+02
DAV:   4    -0.571264862680E+03   -0.84404E+03   -0.74741E+03 51860   0.522E+02
DAV:   5    -0.785510357977E+03   -0.21425E+03   -0.19338E+03 50650   0.355E+02
DAV:   6    -0.833867433773E+03   -0.48357E+02   -0.45691E+02 52170   0.150E+02    0.122E+02
DAV:   7    -0.553102543963E+03    0.28076E+03   -0.30205E+02 47320   0.168E+02    0.599E+01
DAV:   8    -0.541131302658E+03    0.11971E+02   -0.13877E+02 53560   0.119E+02    0.581E+01
DAV:   9    -0.537005764460E+03    0.41255E+01   -0.28159E+01 52970   0.521E+01    0.433E+01
DAV:  10    -0.537167021707E+03   -0.16126E+00   -0.59987E+00 51460   0.285E+01    0.397E+01
DAV:  11    -0.538370283523E+03   -0.12033E+01   -0.40053E+00 49650   0.315E+01    0.419E+01
DAV:  12    -0.538674788121E+03   -0.30450E+00   -0.11924E+01 44100   0.471E+01    0.397E+01
DAV:  13    -0.537872776226E+03    0.80201E+00   -0.92898E+00 45170   0.449E+01    0.345E+01
DAV:  14    -0.536029901127E+03    0.18429E+01   -0.11247E+01 43380   0.512E+01    0.137E+01
DAV:  15    -0.536021045667E+03    0.88555E-02   -0.15820E+00 45880   0.198E+01    0.992E+00
DAV:  16    -0.535758411140E+03    0.26263E+00   -0.12174E+00 49490   0.135E+01    0.541E+00
DAV:  17    -0.535819549829E+03   -0.61139E-01   -0.40520E-01 52130   0.603E+00    0.492E+00
DAV:  18    -0.535808900621E+03    0.10649E-01   -0.13536E-01 51620   0.408E+00    0.429E+00
DAV:  19    -0.535792112290E+03    0.16788E-01   -0.15061E-01 48720   0.107E+01    0.236E+00
DAV:  20    -0.535799294976E+03   -0.71827E-02   -0.12892E-01 53210   0.544E+00    0.228E+00
DAV:  21    -0.535794426211E+03    0.48688E-02   -0.25126E-02 52190   0.245E+00    0.150E+00
DAV:  22    -0.535796345204E+03   -0.19190E-02   -0.17647E-02 52760   0.227E+00    0.107E+00
DAV:  23    -0.535798803798E+03   -0.24586E-02   -0.10919E-02 50600   0.177E+00    0.651E-01
DAV:  24    -0.535802143537E+03   -0.33397E-02   -0.10163E-02 52820   0.144E+00    0.468E-01
DAV:  25    -0.535802954970E+03   -0.81143E-03   -0.52895E-03 49120   0.124E+00    0.374E-01
DAV:  26    -0.535802756811E+03    0.19816E-03   -0.20575E-03 48450   0.109E+00    0.141E-01
DAV:  27    -0.535803086431E+03   -0.32962E-03   -0.86764E-04 53570   0.336E-01    0.106E-01
DAV:  28    -0.535803182282E+03   -0.95851E-04   -0.21949E-04 51000   0.240E-01    0.846E-02
DAV:  29    -0.535803242074E+03   -0.59792E-04   -0.14558E-04 51270   0.186E-01    0.679E-02
DAV:  30    -0.535803222425E+03    0.19649E-04   -0.77977E-05 49880   0.173E-01    0.258E-02
DAV:  31    -0.535803228809E+03   -0.63838E-05   -0.35748E-05 46340   0.555E-02    0.243E-02
DAV:  32    -0.535803232304E+03   -0.34949E-05   -0.10233E-05 30380   0.641E-02    0.144E-02
DAV:  33    -0.535803232991E+03   -0.68673E-06   -0.33165E-06 23640   0.317E-02
   1 F= -.53580323E+03 E0= -.53576722E+03  d E =-.720331E-01  mag=    47.0140
```

```
spin component  1
  0.7357 -0.0096  0.0000  0.0000 -0.0000
 -0.0096  0.8427  0.0000 -0.0000  0.0000
  0.0000  0.0000  0.7583  0.1366 -0.0672
  0.0000 -0.0000  0.1366  0.5907  0.0958
 -0.0000  0.0000 -0.0672  0.0958  0.7317
spin component  2
  0.7862 -0.0048  0.0000  0.0000 -0.0000
 -0.0048  0.8426  0.0000 -0.0000  0.0000
  0.0000  0.0000  0.7935  0.0689 -0.0365
  0.0000 -0.0000  0.0689  0.7128  0.0564
 -0.0000  0.0000 -0.0365  0.0564  0.7698
```

```
 total charge
# of ion       s       p       d       f       tot
    1        2.132   6.065   7.510   0.019  15.726
   44        2.151   6.087   7.483   0.023  15.744
   45        2.151   6.087   7.483   0.023  15.744
   46        2.151   6.087   7.483   0.023  15.744
   47        2.151   6.087   7.483   0.023  15.744
   48        2.142   6.082   7.427   0.021  15.671
   49        2.132   6.065   7.510   0.019  15.726
   50        2.142   6.082   7.427   0.021  15.671

 magnetization (x)
# of ion       s       p       d       f       tot
    1        0.006   0.003  -0.245   0.000  -0.236
   44        0.002   0.002  -0.092   0.001  -0.087
   45        0.002   0.002  -0.092   0.001  -0.087
   46        0.002   0.002  -0.092   0.001  -0.087
   47        0.002   0.002  -0.092   0.001  -0.087
   48        0.003   0.002  -0.056   0.000  -0.051
   49        0.006   0.003  -0.245   0.000  -0.236
   50        0.003   0.002  -0.056   0.000  -0.051
```

The two traces add to 3.6591 + 3.9049 = 7.5640 d electrons. The table of charges is a slightly different projection, and has 7.510. A run with the density held has this input, and a self-consistent one ICHARG = 1 in place of 11:

```
ENCUT = 500
LASPH = True
LMAXMIX = 6
EDIFF = 1e-06
ISMEAR = 0
SIGMA = 0.1
ISPIN = 2
METAGGA = R2SCAN
LDAU = True
LDAUTYPE = 3
LDAUL = 2 -1 -1 -1 2
LDAUU = 0.1 0.0 0.0 0.0 0.0
LDAUJ = 0.1 0.0 0.0 0.0 0.0
ISTART = 1
ICHARG = 11
```

With the density held, and LDAUU = 0 and LDAUJ = 0, which should give back the ground state:

```
DAV:   5    -0.535803223891E+03   -0.59372E-07   -0.58564E-07 16460   0.785E-03
DAV:   6    -0.535803223938E+03   -0.47061E-07   -0.47368E-07 16390   0.771E-03
   1 F= -.53580322E+03 E0= -.53576721E+03  d E =-.720206E-01  mag=    47.0140

 total charge
# of ion       s       p       d       f       tot
    1        2.132   6.065   7.510   0.019  15.726
   44        2.151   6.087   7.483   0.023  15.744
   45        2.151   6.087   7.483   0.023  15.744
   46        2.151   6.087   7.483   0.023  15.744
   47        2.151   6.087   7.483   0.023  15.744
   48        2.142   6.082   7.427   0.021  15.671
   49        2.132   6.065   7.510   0.019  15.726
   50        2.142   6.082   7.427   0.021  15.671

 magnetization (x)
# of ion       s       p       d       f       tot
    1        0.006   0.003  -0.245   0.000  -0.236
   44        0.002   0.002  -0.092   0.001  -0.087
   45        0.002   0.002  -0.092   0.001  -0.087
   46        0.002   0.002  -0.092   0.001  -0.087
   47        0.002   0.002  -0.092   0.001  -0.087
   48        0.003   0.002  -0.056   0.000  -0.051
   49        0.006   0.003  -0.245   0.000  -0.236
   50        0.003   0.002  -0.056   0.000  -0.051
```

With the density held, and LDAUU = 0.1 and LDAUJ = 0.1:

```
DAV:   5    -0.536562066642E+03   -0.15748E-06   -0.15758E-06 16490   0.101E-02
DAV:   6    -0.536562066757E+03   -0.11532E-06   -0.11554E-06 16370   0.105E-02
   1 F= -.53656207E+03 E0= -.53652644E+03  d E =-.712445E-01  mag=    47.0140

 total charge
# of ion       s       p       d       f       tot
    1        2.131   6.065   7.559   0.019  15.774
   44        2.151   6.087   7.484   0.023  15.744
   45        2.151   6.087   7.482   0.023  15.742
   46        2.151   6.087   7.484   0.023  15.744
   47        2.151   6.087   7.482   0.023  15.742
   48        2.142   6.082   7.425   0.021  15.669
   49        2.132   6.065   7.508   0.019  15.724
   50        2.142   6.081   7.432   0.021  15.676

 magnetization (x)
# of ion       s       p       d       f       tot
    1        0.006   0.003  -0.250   0.000  -0.241
   44        0.002   0.002  -0.092   0.001  -0.088
   45        0.002   0.002  -0.091   0.001  -0.087
   46        0.002   0.002  -0.092   0.001  -0.088
   47        0.002   0.002  -0.091   0.001  -0.087
   48        0.003   0.002  -0.055   0.000  -0.050
   49        0.006   0.003  -0.245   0.000  -0.235
   50        0.003   0.002  -0.060   0.000  -0.055
```

With the density held, and LDAUU = -0.1 and LDAUJ = -0.1:

```
DAV:   5    -0.535049362263E+03   -0.15290E-06   -0.15279E-06 16460   0.100E-02
DAV:   6    -0.535049362375E+03   -0.11202E-06   -0.11219E-06 16430   0.103E-02
   1 F= -.53504936E+03 E0= -.53501298E+03  d E =-.727709E-01  mag=    47.0140

 total charge
# of ion       s       p       d       f       tot
    1        2.132   6.065   7.460   0.019  15.676
   44        2.151   6.087   7.483   0.023  15.744
   45        2.151   6.087   7.485   0.023  15.746
   46        2.151   6.087   7.483   0.023  15.744
   47        2.151   6.087   7.485   0.023  15.746
   48        2.142   6.082   7.429   0.021  15.674
   49        2.132   6.065   7.512   0.019  15.728
   50        2.142   6.082   7.423   0.021  15.668

 magnetization (x)
# of ion       s       p       d       f       tot
    1        0.006   0.003  -0.240   0.000  -0.230
   44        0.002   0.002  -0.091   0.001  -0.087
   45        0.002   0.002  -0.092   0.001  -0.087
   46        0.002   0.002  -0.091   0.001  -0.087
   47        0.002   0.002  -0.092   0.001  -0.087
   48        0.003   0.002  -0.057   0.000  -0.052
   49        0.006   0.003  -0.246   0.000  -0.236
   50        0.003   0.002  -0.053   0.000  -0.048
```

Self-consistent, with LDAUU = 0.1 and LDAUJ = 0.1:

```
DAV:   9    -0.536560115693E+03   -0.20631E-05   -0.13586E-06 17120   0.135E-02    0.406E-03
DAV:  10    -0.536560115533E+03    0.15933E-06   -0.56517E-07 16550   0.131E-02
   1 F= -.53656012E+03 E0= -.53652418E+03  d E =-.718742E-01  mag=    47.0125

spin component  1
  0.7370 -0.0095  0.0000  0.0000 -0.0000
 -0.0095  0.8430  0.0000 -0.0000  0.0000
  0.0000  0.0000  0.7590  0.1362 -0.0671
  0.0000 -0.0000  0.1362  0.5919  0.0957
 -0.0000  0.0000 -0.0671  0.0957  0.7324
spin component  2
  0.7873 -0.0047  0.0000  0.0000 -0.0000
 -0.0047  0.8429  0.0000 -0.0000  0.0000
  0.0000  0.0000  0.7948  0.0679 -0.0359
  0.0000 -0.0000  0.0679  0.7147  0.0557
 -0.0000  0.0000 -0.0359  0.0557  0.7713
```

The traces are 3.6633 + 3.9110 = 7.5743.

Self-consistent, with LDAUU = -0.1 and LDAUJ = -0.1:

```
DAV:   9    -0.535047383902E+03    0.23842E-05   -0.14156E-06 16910   0.145E-02    0.444E-03
DAV:  10    -0.535047383580E+03    0.32190E-06   -0.64584E-07 16550   0.151E-02
   1 F= -.53504738E+03 E0= -.53501127E+03  d E =-.722341E-01  mag=    47.0166

spin component  1
  0.7343 -0.0097  0.0000  0.0000 -0.0000
 -0.0097  0.8423  0.0000 -0.0000  0.0000
  0.0000  0.0000  0.7575  0.1370 -0.0672
  0.0000 -0.0000  0.1370  0.5895  0.0958
 -0.0000  0.0000 -0.0672  0.0958  0.7310
spin component  2
  0.7852 -0.0048  0.0000  0.0000 -0.0000
 -0.0048  0.8422  0.0000 -0.0000  0.0000
  0.0000  0.0000  0.7922  0.0700 -0.0371
  0.0000 -0.0000  0.0700  0.7108  0.0572
 -0.0000  0.0000 -0.0371  0.0572  0.7682
```

The traces are 3.6546 + 3.8986 = 7.5532.

With the density held, and LDAUU = 0.05 and LDAUJ = 0.05:

```
DAV:   5    -0.536182035314E+03   -0.11640E-06   -0.11677E-06 16460   0.100E-02
DAV:   6    -0.536182035404E+03   -0.89814E-07   -0.89459E-07 16400   0.883E-03
   1 F= -.53618204E+03 E0= -.53614622E+03  d E =-.716351E-01  mag=    47.0140

 total charge
# of ion       s       p       d       f       tot
    1        2.131   6.065   7.535   0.019  15.750
   44        2.151   6.087   7.484   0.023  15.744
   45        2.151   6.087   7.483   0.023  15.743
   46        2.151   6.087   7.484   0.023  15.744
   47        2.151   6.087   7.483   0.023  15.743
   48        2.142   6.082   7.426   0.021  15.670
   49        2.132   6.065   7.509   0.019  15.725
   50        2.142   6.081   7.429   0.021  15.674

 magnetization (x)
# of ion       s       p       d       f       tot
    1        0.006   0.003  -0.248   0.000  -0.239
   44        0.002   0.002  -0.092   0.001  -0.087
   45        0.002   0.002  -0.091   0.001  -0.087
   46        0.002   0.002  -0.092   0.001  -0.087
   47        0.002   0.002  -0.091   0.001  -0.087
   48        0.003   0.002  -0.056   0.000  -0.051
   49        0.006   0.003  -0.245   0.000  -0.236
   50        0.003   0.002  -0.058   0.000  -0.053
```

With the density held, and LDAUU = -0.05 and LDAUJ = -0.05:

```
DAV:   5    -0.535425657077E+03   -0.11951E-06   -0.11931E-06 16460   0.101E-02
DAV:   6    -0.535425657168E+03   -0.91008E-07   -0.91230E-07 16400   0.886E-03
   1 F= -.53542566E+03 E0= -.53538946E+03  d E =-.724005E-01  mag=    47.0140

 total charge
# of ion       s       p       d       f       tot
    1        2.132   6.065   7.485   0.019  15.701
   44        2.151   6.087   7.483   0.023  15.744
   45        2.151   6.087   7.484   0.023  15.745
   46        2.151   6.087   7.483   0.023  15.744
   47        2.151   6.087   7.484   0.023  15.745
   48        2.142   6.082   7.428   0.021  15.672
   49        2.132   6.065   7.511   0.019  15.727
   50        2.142   6.082   7.425   0.021  15.670

 magnetization (x)
# of ion       s       p       d       f       tot
    1        0.006   0.003  -0.242   0.000  -0.233
   44        0.002   0.002  -0.091   0.001  -0.087
   45        0.002   0.002  -0.092   0.001  -0.087
   46        0.002   0.002  -0.091   0.001  -0.087
   47        0.002   0.002  -0.092   0.001  -0.087
   48        0.003   0.002  -0.057   0.000  -0.051
   49        0.006   0.003  -0.245   0.000  -0.236
   50        0.003   0.002  -0.055   0.000  -0.049
```

Self-consistent, with LDAUU = 0.05 and LDAUJ = 0.05:

```
DAV:   9    -0.536181537978E+03   -0.98858E-06   -0.66775E-07 16580   0.104E-02    0.232E-03
DAV:  10    -0.536181537739E+03    0.23894E-06   -0.39422E-07 16460   0.102E-02
   1 F= -.53618154E+03 E0= -.53614555E+03  d E =-.719676E-01  mag=    47.0136

spin component  1
  0.7364 -0.0096  0.0000  0.0000 -0.0000
 -0.0096  0.8428  0.0000 -0.0000  0.0000
  0.0000  0.0000  0.7587  0.1364 -0.0672
  0.0000 -0.0000  0.1364  0.5913  0.0957
 -0.0000  0.0000 -0.0672  0.0957  0.7321
spin component  2
  0.7868 -0.0047  0.0000  0.0000 -0.0000
 -0.0047  0.8427  0.0000 -0.0000  0.0000
  0.0000  0.0000  0.7942  0.0685 -0.0362
  0.0000 -0.0000  0.0685  0.7137  0.0561
 -0.0000  0.0000 -0.0362  0.0561  0.7705
```

The traces are 3.6613 + 3.9079 = 7.5692.

Self-consistent, with LDAUU = -0.05 and LDAUJ = -0.05:

```
DAV:   9    -0.535425171985E+03    0.53163E-06   -0.69213E-07 16600   0.104E-02    0.269E-03
DAV:  10    -0.535425172664E+03   -0.67930E-06   -0.41440E-07 16400   0.113E-02
   1 F= -.53542517E+03 E0= -.53538910E+03  d E =-.721421E-01  mag=    47.0156

spin component  1
  0.7350 -0.0097  0.0000  0.0000 -0.0000
 -0.0097  0.8425  0.0000 -0.0000  0.0000
  0.0000  0.0000  0.7579  0.1368 -0.0672
  0.0000 -0.0000  0.1368  0.5901  0.0958
 -0.0000  0.0000 -0.0672  0.0958  0.7313
spin component  2
  0.7857 -0.0048  0.0000  0.0000 -0.0000
 -0.0048  0.8424  0.0000 -0.0000  0.0000
  0.0000  0.0000  0.7929  0.0695 -0.0368
  0.0000 -0.0000  0.0695  0.7118  0.0568
 -0.0000  0.0000 -0.0368  0.0568  0.7690
```

The traces are 3.6568 + 3.9018 = 7.5586.

With the density held, and LDAUU = 0.1 and LDAUJ = -0.1:

```
DAV:   5    -0.535781226749E+03   -0.15408E-06   -0.15386E-06 16490   0.100E-02
DAV:   6    -0.535781226862E+03   -0.11285E-06   -0.11290E-06 16400   0.104E-02
   1 F= -.53578123E+03 E0= -.53574488E+03  d E =-.727019E-01  mag=    47.0140

 total charge
# of ion       s       p       d       f       tot
    1        2.132   6.065   7.504   0.019  15.719
   44        2.151   6.087   7.483   0.023  15.743
   45        2.151   6.087   7.484   0.023  15.744
   46        2.151   6.087   7.483   0.023  15.743
   47        2.151   6.087   7.484   0.023  15.744
   48        2.142   6.082   7.428   0.021  15.672
   49        2.132   6.065   7.511   0.019  15.726
   50        2.142   6.082   7.424   0.021  15.668

 magnetization (x)
# of ion       s       p       d       f       tot
    1        0.005   0.003  -0.194   0.000  -0.185
   44        0.002   0.001  -0.089   0.001  -0.085
   45        0.002   0.002  -0.092   0.001  -0.087
   46        0.002   0.001  -0.089   0.001  -0.085
   47        0.002   0.002  -0.092   0.001  -0.087
   48        0.003   0.002  -0.056   0.000  -0.051
   49        0.006   0.003  -0.245   0.000  -0.236
   50        0.003   0.002  -0.050   0.000  -0.045
```

With the density held, and LDAUU = -0.1 and LDAUJ = 0.1:

```
DAV:   5    -0.535830381438E+03   -0.15668E-06   -0.15651E-06 16460   0.101E-02
DAV:   6    -0.535830381553E+03   -0.11505E-06   -0.11482E-06 16400   0.105E-02
   1 F= -.53583038E+03 E0= -.53579476E+03  d E =-.712445E-01  mag=    47.0140

 total charge
# of ion       s       p       d       f       tot
    1        2.132   6.065   7.514   0.019  15.730
   44        2.151   6.087   7.484   0.023  15.744
   45        2.151   6.087   7.483   0.023  15.743
   46        2.151   6.087   7.484   0.023  15.744
   47        2.151   6.087   7.483   0.023  15.743
   48        2.142   6.082   7.427   0.021  15.671
   49        2.132   6.065   7.510   0.019  15.725
   50        2.142   6.082   7.431   0.021  15.675

 magnetization (x)
# of ion       s       p       d       f       tot
    1        0.006   0.003  -0.296   0.000  -0.287
   44        0.002   0.002  -0.094   0.001  -0.089
   45        0.002   0.002  -0.092   0.001  -0.087
   46        0.002   0.002  -0.094   0.001  -0.089
   47        0.002   0.002  -0.092   0.001  -0.087
   48        0.003   0.002  -0.056   0.000  -0.051
   49        0.006   0.003  -0.245   0.000  -0.236
   50        0.003   0.002  -0.063   0.000  -0.057
```

Self-consistent, with LDAUU = 0.1 and LDAUJ = -0.1:

```
DAV:  11    -0.535783843118E+03   -0.15836E-05   -0.19320E-06 21860   0.122E-02    0.629E-03
DAV:  12    -0.535783843159E+03   -0.40964E-07   -0.89240E-07 17640   0.135E-02
   1 F= -.53578384E+03 E0= -.53574755E+03  d E =-.725850E-01  mag=    47.1496

spin component  1
  0.7453 -0.0093  0.0000  0.0000 -0.0000
 -0.0093  0.8447  0.0000 -0.0000  0.0000
  0.0000  0.0000  0.7669  0.1290 -0.0611
  0.0000 -0.0000  0.1290  0.6044  0.0903
 -0.0000  0.0000 -0.0611  0.0903  0.7484
spin component  2
  0.7772 -0.0048  0.0000  0.0000 -0.0000
 -0.0048  0.8409  0.0000 -0.0000  0.0000
  0.0000  0.0000  0.7817  0.0803 -0.0437
  0.0000 -0.0000  0.0803  0.6960  0.0644
 -0.0000  0.0000 -0.0437  0.0644  0.7559
```

The traces are 3.7097 + 3.8517 = 7.5614.

Self-consistent, with LDAUU = -0.1 and LDAUJ = 0.1:

```
DAV:   9    -0.535832464698E+03   -0.73504E-05   -0.61664E-06 32110   0.213E-02    0.120E-02
DAV:  10    -0.535832464284E+03    0.41483E-06   -0.20355E-06 23350   0.163E-02
   1 F= -.53583246E+03 E0= -.53579748E+03  d E =-.699664E-01  mag=    46.9183

spin component  1
  0.7236 -0.0102  0.0000  0.0000 -0.0000
 -0.0102  0.8406  0.0000 -0.0000  0.0000
  0.0000  0.0000  0.7508  0.1426 -0.0713
  0.0000 -0.0000  0.1426  0.5795  0.0988
 -0.0000  0.0000 -0.0713  0.0988  0.7182
spin component  2
  0.7941 -0.0047  0.0000  0.0000 -0.0000
 -0.0047  0.8443  0.0000 -0.0000  0.0000
  0.0000  0.0000  0.8036  0.0593 -0.0304
  0.0000 -0.0000  0.0593  0.7277  0.0494
 -0.0000  0.0000 -0.0304  0.0494  0.7823
```

The traces are 3.6127 + 3.9520 = 7.5647.

For shifts of ±0.1 eV, χ₀ = (7.559 − 7.460) / 0.2 = 0.49500 and χ = (7.5743 − 7.5532) / 0.2 = 0.10550 electrons per eV. So U = 1/χ − 1/χ₀ = 9.48 − 2.02 = 7.46 eV, which the rounding of the printed numbers leaves uncertain by 0.06.

The energy falls by Nα + χα²/2, so the last cycles' energies give the same quantities by another road: χ₀ = (2 × (-535.8032239) − (-536.5620668) − (-535.0493624)) / 0.1² = 0.49813, and χ = (2 × (-535.8032330) − (-536.5601155) − (-535.0473836)) / 0.1² = 0.10331. From these U = 7.67 eV.

For shifts of ±0.05 eV, χ₀ = (7.535 − 7.485) / 0.1 = 0.50000 and χ = (7.5692 − 7.5586) / 0.1 = 0.10600 electrons per eV. So U = 1/χ − 1/χ₀ = 9.43 − 2.00 = 7.43 eV, which the rounding of the printed numbers leaves uncertain by 0.12.

The energy falls by Nα + χα²/2, so the last cycles' energies give the same quantities by another road: χ₀ = (2 × (-535.8032239) − (-536.1820354) − (-535.4256572)) / 0.05² = 0.49788, and χ = (2 × (-535.8032330) − (-536.1815377) − (-535.4251727)) / 0.05² = 0.09777. From these U = 8.22 eV.

For Hund's J the two spins are counted apart. With the density held they are half the sum and half the difference of the charge and the moment.

| Run | Lowering of ↑ (eV) | Of ↓ (eV) | ↑ electrons | ↓ electrons |
| --- | --- | --- | --- | --- |
| bare | 0.1 | 0.1 | 3.6545 | 3.9045 |
| bare | -0.1 | -0.1 | 3.6100 | 3.8500 |
| bare | 0.1 | -0.1 | 3.6550 | 3.8490 |
| bare | -0.1 | 0.1 | 3.6090 | 3.9050 |
| screened | 0.1 | 0.1 | 3.6633 | 3.9110 |
| screened | -0.1 | -0.1 | 3.6546 | 3.8986 |
| screened | 0.1 | -0.1 | 3.7097 | 3.8517 |
| screened | -0.1 | 0.1 | 3.6127 | 3.9520 |

Half the sum of the two kinds of shift's slopes is the answer to ↑ alone, and half their difference that to ↓ alone. With a row for each spin that answers and a column for each that is shifted, χ₀ = [[0.2263, -0.0037], [-0.0038, 0.2763]] and χ = [[0.2643, -0.2208], [-0.2197, 0.2817]]. Then f = χ⁻¹ − χ₀⁻¹ = [[6.44, 8.45], [8.41, 6.57]] eV, and J = (f↑↓ + f↓↑ − f↑↑ − f↓↓) / 4 = 0.96 eV. With no numerical error f↑↓ and f↓↑ would be equal. That formula weighs the two spins equally. Under opposite shifts they really change by a = 0.4850 and b = -0.5015 per eV, and with those weights J = −((f↑↑ − f↓↑)a + (f↑↓ − f↓↓)b) / (2(a − b)) = 0.96 eV. The latter is the one quoted, and moving the printed numbers at random by their rounding moves it by 0.008 eV.

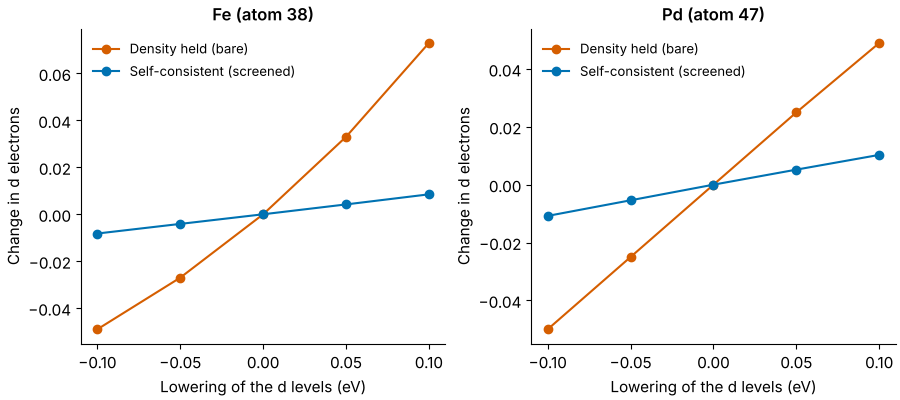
The electrons that one atom's shell gains as its levels are lowered, in the cell of 50 atoms. U is the inverse slope of the screened line less that of the bare one.

#### Results of the linear response

Fe (atom 38) has U = 10.34 eV in the cell of 50 atoms, from the counts. Its errors are 0.09 eV from the printed digits, 0.27 eV from the difference between counts and energies, 0.64 eV from halving the shift (by the energies), or 0.70 eV in quadrature.

Pd (atom 47) has U = 7.46 eV in the cell of 50 atoms, from the counts. Its errors are 0.06 eV from the printed digits, 0.21 eV from the difference between counts and energies, 0.55 eV from halving the shift (by the energies), or 0.59 eV in quadrature. Its J is 0.96 ± 0.01 eV, with 0.01 from the printed digits, 0.00 from the weighting of the spins.

```
```

### Limits

The open shells' moments start parallel. That need not be the lowest spin order, so gaps in another order or on another k-mesh will differ. There is no spin–orbit coupling, and the atoms are held where r²SCAN+rVV10 put them. The runs leave out rVV10. A U belongs to the projectors on which it acts, here those of VASP's Fe_sv_GW, Pd_sv_GW, and doesn't carry over to another code or another PAW file. Plain r²SCAN makes this state a metal. The linear response includes the refilling of levels. Only the atoms named were shifted. Any other kind of site may answer differently, which the errors leave out. The response is from one cell only, whose size is untested, for Fe (atom 38), Pd (atom 47). The scan of U against HSE06 didn't finish in repeated tries. No U is adopted for this crystal's runs in VASP. Runs in another code state their own. By convention the runs in VASP don't take a d shell's U from its linear response.

## Vibrations at the zone centre, in DFT: polymorph S1 of Fe5Pd4O2F14

### The relaxed cell

A calculation with spin can converge on a state that isn't the lowest. With a U, here 5.55 eV on Fe and 4.22 eV on Pd, several fillings of a partly filled shell can each be self-consistent too. So a single point in r²SCAN+rVV10+U came before the relaxation, on a coarse k-mesh and with scf.lower_state_search set to standard. At that setting our DFT code can try other magnetic orders of the same cell and keep a lower one. It doesn't always try any, and no setting proves that a state is the lowest.

That run ended at an energy of -125638.1408 eV, with a net moment of 4.75 μB in its cell. The relaxed cell has a net moment of 5.56 μB, with opposed moments (6 Fe up, 4 Fe and 4 Pd down). The sizes of its atoms' moments differ from the single point's by up to 0.15 μB. The table has each atom that was given a starting moment or ended either run with at least 0.3 μB. These moments needn't add up to the cell's.

| Atom | Start (μB) | After the single point (μB) | Relaxed (μB) |
|---|---:|---:|---:|
| Fe1 | 4.06 | 4.00 | 3.99 |
| Fe2 | 4.06 | 4.00 | 3.99 |
| Fe3 | 4.06 | 4.00 | 3.99 |
| Fe4 | 4.06 | 4.00 | 3.99 |
| Fe5 | -4.15 | -4.15 | -4.15 |
| Fe6 | 4.06 | 4.17 | 4.17 |
| Fe7 | -4.15 | -4.15 | -4.15 |
| Fe8 | -4.15 | -4.15 | -4.15 |
| Fe9 | 4.06 | 4.16 | 4.17 |
| Fe10 | -4.15 | -4.15 | -4.15 |
| Pd1 | 0.00 | -0.37 | -0.22 |
| Pd2 | 0.00 | -0.38 | -0.22 |
| Pd3 | 0.00 | -0.38 | -0.22 |
| Pd4 | 0.00 | -0.37 | -0.22 |
| Pd5 | 0.00 | -0.47 | -0.58 |
| Pd6 | -0.76 | -0.78 | -0.73 |
| Pd7 | 0.00 | -0.47 | -0.58 |
| Pd8 | -0.76 | -0.78 | -0.73 |

Frequencies are curvatures of the energy at its minimum, and a low one moves a lot with a small error in the structure. So the cell and the atoms were relaxed again with the settings that give the forces: r²SCAN+rVV10 with a Hubbard U of 5.55 eV on Fe and 4.22 eV on Pd in our DFT code, with projector-augmented waves up to 500 eV and a mesh of 8×8×2 k-points through Γ. All the runs here are without spin–orbit coupling. Our DFT code's steps follow, between which the energy can also shift slightly as the basis follows the cell. The aim was forces under 0.004 eV/Å and stresses under 0.01 GPa.

| Step | Energy above the lowest (meV/atom) | Largest force component (eV/Å) | Pressure (GPa) |
| --- | --- | --- | --- |
| 1 | 3.956 | 0.5316 | 0.080 |
| 2 | 2.999 | 0.3341 | 0.071 |
| 3 | 1.112 | 0.0715 | -0.182 |
| 4 | 0.165 | 0.1015 | 0.093 |
| 5 | 0.033 | 0.0137 | 0.002 |
| 6 | 0.000 | 0.0108 | -0.020 |
| 7 | 0.000 | 0.0045 | 0.027 |
| 8 | 0.003 | 0.0039 | -0.007 |
| 9 | 0.001 | 0.0021 | 0.000 |
| 10 | 0.507 | 0.0020 | 0.003 |

The volume went from 14.533 to 14.134 Å³ per atom. The total energy at rest is -2512.7645 eV per atom, which compares only with runs of the same build and settings and the same U. The space group is C2/c and the point group 2/m. The primitive cell that it returned, averaged over that symmetry, has these vectors, as rows in Å. They fix the Cartesian axes x, y and z of every tensor below:

```
 5.4237   0.0521   0.0686
 2.6013   4.7595   0.0689
 2.7066   1.6211  27.5678
```

The conventional cell, to whose axes a, b and c the modes' labels refer, is:

```
-8.0250  -4.8116  -0.1375
 2.8224  -4.7073  -0.0003
 2.7066   1.6211  27.5678
```

| Atom | Fractional coordinates in the primitive cell | Moment (μB) |
| --- | --- | --- |
| O1 | 0.71760 0.60220 0.29907 | 0.09 |
| O2 | 0.28240 0.39780 0.70093 | 0.09 |
| O3 | 0.60220 0.71760 0.79907 | 0.09 |
| O4 | 0.39780 0.28240 0.20093 | 0.09 |
| F1 | 0.21569 0.61337 0.47975 | 0.00 |
| F2 | 0.09127 0.27416 0.96421 | 0.01 |
| F3 | 0.13205 0.75422 0.94582 | 0.00 |
| F4 | 0.37183 0.53068 0.10849 | -0.03 |
| F5 | 0.72584 0.90873 0.53579 | 0.01 |
| F6 | 0.46932 0.62817 0.39151 | -0.03 |
| F7 | 0.54651 0.98035 0.90608 | 0.01 |
| F8 | 0.86453 0.53658 0.12888 | 0.00 |
| F9 | 0.24578 0.86795 0.55418 | 0.00 |
| F10 | 0.27416 0.09127 0.46421 | 0.01 |
| F11 | 0.53068 0.37183 0.60849 | -0.03 |
| F12 | 0.46342 0.13547 0.37112 | 0.00 |
| F13 | 0.13547 0.46342 0.87112 | 0.00 |
| F14 | 0.12248 0.00979 0.17099 | 0.06 |
| F15 | 0.01965 0.45349 0.59392 | 0.01 |
| F16 | 0.61337 0.21569 0.97975 | 0.00 |
| F17 | 0.75422 0.13205 0.44582 | 0.00 |
| F18 | 0.86795 0.24578 0.05418 | 0.00 |
| F19 | 0.38663 0.78431 0.02025 | 0.00 |
| F20 | 0.00979 0.12248 0.67099 | 0.06 |
| F21 | 0.90873 0.72584 0.03579 | 0.01 |
| F22 | 0.78431 0.38663 0.52025 | 0.00 |
| F23 | 0.53658 0.86453 0.62888 | 0.00 |
| F24 | 0.99021 0.87752 0.32901 | 0.06 |
| F25 | 0.45349 0.01965 0.09392 | 0.01 |
| F26 | 0.62817 0.46932 0.89151 | -0.03 |
| F27 | 0.87752 0.99021 0.82901 | 0.06 |
| F28 | 0.98035 0.54651 0.40608 | 0.01 |
| Fe1 | 0.27130 0.24584 0.64432 | 3.99 |
| Fe2 | 0.72870 0.75416 0.35568 | 3.99 |
| Fe3 | 0.24584 0.27130 0.14432 | 3.99 |
| Fe4 | 0.75416 0.72870 0.85568 | 3.99 |
| Fe5 | 0.63462 0.63503 0.57340 | -4.15 |
| Fe6 | 0.00000 0.00000 0.00000 | 4.17 |
| Fe7 | 0.63503 0.63462 0.07340 | -4.15 |
| Fe8 | 0.36538 0.36497 0.42660 | -4.15 |
| Fe9 | 0.00000 0.00000 0.50000 | 4.17 |
| Fe10 | 0.36497 0.36538 0.92660 | -4.15 |
| Pd1 | 0.06114 0.43980 0.25099 | -0.22 |
| Pd2 | 0.43980 0.06114 0.75099 | -0.22 |
| Pd3 | 0.56020 0.93886 0.24901 | -0.22 |
| Pd4 | 0.93886 0.56020 0.74901 | -0.22 |
| Pd5 | 0.55972 0.44028 0.25000 | -0.58 |
| Pd6 | 0.94117 0.05883 0.75000 | -0.73 |
| Pd7 | 0.44028 0.55972 0.75000 | -0.58 |
| Pd8 | 0.05883 0.94117 0.25000 | -0.73 |

The spins are collinear and not all parallel, with 5.6 μB in the cell: opposed moments (6 Fe up, 4 Fe and 4 Pd down), sizes up to 0.58 μB from the start's; started from the lowest order of the magnetic calculations.

The U is the same as in the magnetic calculations, where it is calculated by linear response. A U belongs to its program's projectors, so this one is our DFT code's alone.

The tensors are averaged over the crystal's symmetry without its spins, which this order may break slightly.

On the 8×8×2 k-mesh, r²SCAN+rVV10+U gives this structure no gap. The levels are filled as a metal's, with a Gaussian smearing of 0.05 eV, and the frequencies can depend on both that width and the mesh. The response to an electric field wasn't calculated, as that is done here only for gaps above 0.3 eV.

### Displaced cells and force constants

Each atom that symmetry doesn't relate to an earlier one was moved by 0.015 Å, in as many directions as its site's symmetry needs, and in both senses unless symmetry turns one into the other. That takes 75 cells, where there would be 300 without symmetry. Our DFT code returned these energies in eV (at zero smearing) and forces along x, y and z in eV/Å, with the shifts in Å:

```
at rest; energy -125638.225159
O1 0.00024 0.00011 -0.00001
O2 -0.00024 -0.00011 0.00001
O3 0.00021 0.00016 -0.00001
O4 -0.00021 -0.00016 0.00001
F1 0.00006 0.00004 -0.00003
F2 0.00004 -0.00010 0.00004
F3 -0.00005 0.00012 0.00015
F4 0.00004 0.00005 -0.00030
F5 0.00006 -0.00008 -0.00004
F6 -0.00006 -0.00001 0.00030
F7 0.00000 0.00028 -0.00005
F8 -0.00007 0.00014 -0.00026
F9 -0.00008 0.00010 -0.00015
F10 -0.00006 0.00008 0.00004
F11 0.00006 0.00001 -0.00030
F12 -0.00009 0.00012 0.00026
F13 0.00007 -0.00014 0.00026
F14 -0.00026 -0.00036 -0.00002
F15 -0.00025 0.00013 0.00004
F16 0.00007 0.00004 -0.00003
F17 0.00008 -0.00010 0.00015
F18 0.00005 -0.00012 -0.00015
F19 -0.00007 -0.00004 0.00003
F20 -0.00044 -0.00006 -0.00002
F21 -0.00004 0.00010 -0.00004
F22 -0.00006 -0.00004 0.00003
F23 0.00009 -0.00012 -0.00026
F24 0.00044 0.00006 0.00002
F25 0.00000 -0.00028 0.00005
F26 -0.00004 -0.00005 0.00030
F27 0.00026 0.00036 0.00002
F28 0.00025 -0.00013 -0.00004
Fe1 0.00057 0.00018 0.00038
Fe2 -0.00057 -0.00018 -0.00038
Fe3 0.00043 0.00040 0.00038
Fe4 -0.00043 -0.00040 -0.00038
Fe5 0.00013 0.00002 0.00045
Fe6 0.00000 0.00000 0.00000
Fe7 0.00009 0.00011 0.00046
Fe8 -0.00013 -0.00002 -0.00045
Fe9 0.00000 0.00000 0.00000
Fe10 -0.00009 -0.00011 -0.00046
Pd1 0.00011 -0.00007 -0.00002
Pd2 -0.00001 0.00013 -0.00002
Pd3 0.00001 -0.00013 0.00002
Pd4 -0.00011 0.00007 0.00002
Pd5 0.00004 -0.00006 0.00000
Pd6 0.00011 -0.00018 0.00000
Pd7 -0.00004 0.00006 0.00000
Pd8 -0.00011 0.00018 0.00000

O1 moved by 0.01500 0.00014 0.00019; energy -125638.224032
O1 -0.15054 -0.01894 -0.02959
O2 -0.00018 -0.00002 0.00037
O3 0.00031 0.00016 0.00051
O4 -0.01680 -0.00509 -0.00423
F1 0.00034 0.00024 0.00019
F2 -0.00022 -0.00025 0.00047
F3 -0.00005 0.00040 0.00061
F4 -0.00023 -0.00016 0.00043
F5 -0.00012 -0.00020 0.00028
F6 -0.00032 -0.00037 -0.00755
F7 -0.00005 0.00058 0.00040
F8 -0.00022 0.00022 0.00030
F9 0.00009 0.00000 0.00019
F10 -0.00021 -0.00015 0.00037
F11 -0.00015 -0.00012 0.00002
F12 -0.00071 0.00354 0.00015
F13 0.00032 -0.00029 0.00070
F14 -0.00032 -0.00067 0.00104
F15 -0.00006 -0.00002 0.00039
F16 0.00031 -0.00011 0.00043
F17 0.00020 -0.00001 0.00041
F18 0.00004 0.00015 0.00031
F19 0.00017 -0.00019 0.00050
F20 -0.00048 -0.00007 0.00024
F21 -0.00029 -0.00007 0.00039
F22 -0.00009 0.00016 0.00039
F23 0.00008 0.00011 0.00007
F24 0.01828 0.01131 -0.00185
F25 -0.00005 -0.00016 0.00045
F26 -0.00032 -0.00021 0.00072
F27 0.00020 0.00030 0.00033
F28 0.00277 -0.00062 0.00311
Fe1 0.00062 0.00012 -0.00050
Fe2 0.02863 0.02469 0.05993
Fe3 0.00100 0.00020 -0.00107
Fe4 -0.00049 -0.00032 -0.00160
Fe5 0.00010 0.00010 -0.00055
Fe6 -0.00005 0.00013 -0.00135
Fe7 0.00029 0.00008 -0.00098
Fe8 -0.00305 -0.00072 -0.00045
Fe9 0.00007 0.00001 -0.00100
Fe10 -0.00001 -0.00022 -0.00180
Pd1 0.06625 -0.02328 -0.05085
Pd2 -0.00003 0.00026 -0.00009
Pd3 0.02344 -0.00231 0.00389
Pd4 0.00000 0.00000 -0.00006
Pd5 0.03190 0.01175 0.02260
Pd6 0.00014 -0.00016 -0.00025
Pd7 -0.00010 0.00002 -0.00012
Pd8 -0.00043 0.00017 0.00366

O1 moved by -0.01500 -0.00014 -0.00019; energy -125638.224020
O1 0.15020 0.02233 0.03342
O2 -0.00029 -0.00019 -0.00032
O3 0.00009 0.00017 -0.00056
O4 0.01668 0.00448 0.00364
F1 -0.00021 -0.00017 -0.00025
F2 0.00030 0.00006 -0.00039
F3 -0.00005 -0.00015 -0.00031
F4 0.00028 0.00025 -0.00100
F5 0.00024 0.00003 -0.00036
F6 0.00030 0.00035 0.00815
F7 0.00005 -0.00003 -0.00051
F8 0.00009 0.00006 -0.00082
F9 -0.00025 0.00020 -0.00048
F10 0.00008 0.00032 -0.00029
F11 0.00026 0.00014 -0.00061
F12 0.00050 -0.00329 0.00032
F13 -0.00019 0.00001 -0.00017
F14 -0.00018 -0.00005 -0.00099
F15 -0.00043 0.00027 -0.00029
F16 -0.00018 0.00018 -0.00049
F17 -0.00004 -0.00019 -0.00012
F18 0.00006 -0.00039 -0.00060
F19 -0.00029 0.00011 -0.00043
F20 -0.00037 -0.00004 -0.00026
F21 0.00021 0.00025 -0.00046
F22 -0.00004 -0.00023 -0.00033
F23 0.00010 -0.00033 -0.00058
F24 -0.01707 -0.01086 0.00194
F25 0.00004 -0.00039 -0.00033
F26 0.00025 0.00012 -0.00013
F27 0.00029 0.00039 -0.00031
F28 -0.00228 0.00035 -0.00319
Fe1 0.00051 0.00024 0.00127
Fe2 -0.03047 -0.02476 -0.05996
Fe3 -0.00005 0.00064 0.00184
Fe4 -0.00037 -0.00050 0.00081
Fe5 0.00017 -0.00006 0.00146
Fe6 0.00005 -0.00013 0.00133
Fe7 -0.00011 0.00013 0.00189
Fe8 0.00276 0.00066 -0.00046
Fe9 -0.00007 -0.00001 0.00099
Fe10 -0.00017 0.00000 0.00086
Pd1 -0.06348 0.02143 0.04800
Pd2 0.00000 0.00000 0.00006
Pd3 -0.02346 0.00130 -0.00323
Pd4 -0.00022 0.00015 0.00009
Pd5 -0.03360 -0.01294 -0.02461
Pd6 0.00008 -0.00020 0.00025
Pd7 0.00003 0.00010 0.00012
Pd8 0.00021 0.00020 -0.00360

O1 moved by 0.00719 0.01316 0.00019; energy -125638.223823
O1 -0.08724 -0.15555 -0.07353
O2 -0.00015 0.00012 0.00139
O3 0.00037 0.00020 0.00031
O4 -0.01281 -0.01212 -0.00666
F1 0.00014 0.00086 0.00117
F2 -0.00021 -0.00024 0.00044
F3 -0.00005 0.00038 0.00057
F4 -0.00010 -0.00009 0.00020
F5 -0.00056 -0.00044 0.00099
F6 -0.00325 -0.00447 0.00037
F7 -0.00005 0.00055 0.00036
F8 -0.00024 0.00015 0.00034
F9 0.00049 -0.00021 0.00096
F10 -0.00079 -0.00051 0.00114
F11 -0.00061 -0.00041 0.00073
F12 0.00016 0.00564 0.00200
F13 0.00030 -0.00028 0.00067
F14 -0.00041 -0.00014 0.00110
F15 0.00035 -0.00034 0.00115
F16 0.00029 -0.00010 0.00040
F17 0.00077 -0.00043 0.00098
F18 0.00005 0.00014 0.00029
F19 0.00015 -0.00018 0.00046
F20 -0.00056 -0.00009 0.00074
F21 -0.00027 -0.00006 0.00036
F22 -0.00012 0.00062 0.00115
F23 0.00006 0.00061 0.00080
F24 0.02233 0.01091 -0.00456
F25 0.00004 -0.00028 0.00039
F26 -0.00030 -0.00020 0.00068
F27 0.00018 0.00029 0.00036
F28 0.00349 -0.00303 0.00319
Fe1 0.00066 -0.00007 -0.00256
Fe2 0.03365 0.05141 0.09741
Fe3 0.00052 0.00091 -0.00090
Fe4 -0.00041 -0.00029 -0.00145
Fe5 -0.00001 0.00031 -0.00278
Fe6 -0.00004 0.00012 -0.00125
Fe7 0.00019 0.00011 -0.00089
Fe8 -0.00195 0.00072 -0.00218
Fe9 0.00036 -0.00034 -0.00308
Fe10 -0.00002 -0.00020 -0.00169
Pd1 0.01021 0.02004 0.00410
Pd2 -0.00003 0.00038 -0.00015
Pd3 0.01024 0.06521 -0.04938
Pd4 0.00010 -0.00008 -0.00014
Pd5 0.02539 0.02074 0.02246
Pd6 0.00018 -0.00014 -0.00048
Pd7 -0.00017 -0.00001 -0.00023
Pd8 -0.00029 -0.00009 0.00425

O1 moved by -0.00719 -0.01316 -0.00019; energy -125638.223820
O1 0.08920 0.15215 0.07367
O2 -0.00032 -0.00033 -0.00133
O3 0.00005 0.00012 -0.00034
O4 0.01227 0.01237 0.00608
F1 -0.00001 -0.00077 -0.00120
F2 0.00028 0.00005 -0.00035
F3 -0.00005 -0.00013 -0.00026
F4 0.00017 0.00018 -0.00080
F5 0.00067 0.00027 -0.00105
F6 0.00316 0.00444 0.00011
F7 0.00005 0.00000 -0.00046
F8 0.00011 0.00013 -0.00086
F9 -0.00065 0.00040 -0.00123
F10 0.00064 0.00066 -0.00104
F11 0.00072 0.00043 -0.00130
F12 -0.00037 -0.00529 -0.00146
F13 -0.00016 0.00000 -0.00013
F14 -0.00012 -0.00057 -0.00104
F15 -0.00083 0.00059 -0.00103
F16 -0.00016 0.00017 -0.00045
F17 -0.00059 0.00023 -0.00066
F18 0.00006 -0.00038 -0.00058
F19 -0.00028 0.00010 -0.00039
F20 -0.00028 -0.00001 -0.00075
F21 0.00019 0.00025 -0.00043
F22 -0.00002 -0.00068 -0.00106
F23 0.00012 -0.00082 -0.00129
F24 -0.02091 -0.01061 0.00449
F25 -0.00005 -0.00025 -0.00027
F26 0.00022 0.00010 -0.00008
F27 0.00031 0.00040 -0.00032
F28 -0.00293 0.00268 -0.00325
Fe1 0.00048 0.00043 0.00327
Fe2 -0.03403 -0.05080 -0.09360
Fe3 0.00047 -0.00005 0.00169
Fe4 -0.00045 -0.00052 0.00065
Fe5 0.00027 -0.00026 0.00361
Fe6 0.00004 -0.00012 0.00122
Fe7 -0.00001 0.00010 0.00178
Fe8 0.00165 -0.00080 0.00123
Fe9 -0.00036 0.00034 0.00300
Fe10 -0.00016 -0.00001 0.00075
Pd1 -0.01086 -0.01995 -0.00353
Pd2 0.00001 -0.00012 0.00011
Pd3 -0.01045 -0.06283 0.04665
Pd4 -0.00032 0.00022 0.00017
Pd5 -0.02702 -0.02188 -0.02451
Pd6 0.00004 -0.00022 0.00047
Pd7 0.00010 0.00013 0.00023
Pd8 0.00008 0.00044 -0.00413

O1 moved by 0.00146 0.00088 0.01490; energy -125638.222563
O1 -0.04499 -0.07932 -0.34282
O2 0.00000 0.00121 0.00950
O3 0.00058 0.00061 -0.00249
O4 -0.00800 -0.00204 -0.02245
F1 -0.00039 0.00448 0.00757
F2 0.00046 0.00016 -0.00065
F3 -0.00004 -0.00032 -0.00058
F4 0.00044 0.00025 -0.00073
F5 -0.00394 -0.00244 0.00657
F6 -0.01760 -0.00366 0.02489
F7 0.00007 -0.00028 -0.00084
F8 -0.00071 0.00044 -0.00103
F9 0.00360 -0.00189 0.00685
F10 -0.00405 -0.00248 0.00641
F11 -0.00423 -0.00270 0.00621
F12 -0.00102 0.00944 0.00150
F13 -0.00039 0.00011 -0.00043
F14 -0.00091 -0.00098 0.00231
F15 0.00358 -0.00284 0.00705
F16 -0.00033 0.00027 -0.00077
F17 0.00371 -0.00263 0.00658
F18 0.00005 -0.00057 -0.00088
F19 -0.00047 0.00020 -0.00071
F20 -0.00126 -0.00029 0.00454
F21 0.00039 0.00035 -0.00074
F22 -0.00030 0.00424 0.00710
F23 -0.00007 0.00447 0.00643
F24 0.02550 0.01194 -0.02363
F25 0.00001 -0.00078 -0.00073
F26 0.00045 0.00023 -0.00040
F27 0.00015 0.00029 -0.00003
F28 0.00832 -0.00346 0.00915
Fe1 0.00088 -0.00165 -0.01857
Fe2 0.04528 0.06308 0.15443
Fe3 -0.00025 0.00043 0.00157
Fe4 0.00036 -0.00026 0.00209
Fe5 -0.00075 0.00187 -0.02000
Fe6 0.00007 -0.00022 0.00215
Fe7 0.00015 0.00032 0.00263
Fe8 0.00130 0.00732 -0.01827
Fe9 0.00161 -0.00194 -0.02034
Fe10 -0.00024 0.00008 0.00166
Pd1 -0.04155 0.02828 0.07417
Pd2 -0.00004 0.00113 -0.00047
Pd3 0.00464 -0.04796 0.07151
Pd4 0.00077 -0.00063 -0.00071
Pd5 0.03184 0.01916 0.04441
Pd6 0.00039 -0.00003 -0.00197
Pd7 -0.00063 -0.00017 -0.00096
Pd8 -0.00241 -0.00082 0.01391

O1 moved by -0.00146 -0.00088 -0.01490; energy -125638.222565
O1 0.03947 0.07163 0.33712
O2 -0.00045 -0.00137 -0.00916
O3 -0.00016 -0.00029 0.00246
O4 0.00793 0.00187 0.02272
F1 0.00051 -0.00428 -0.00742
F2 -0.00040 -0.00035 0.00075
F3 -0.00006 0.00058 0.00090
F4 -0.00038 -0.00015 0.00015
F5 0.00395 0.00222 -0.00646
F6 0.01688 0.00351 -0.02370
F7 -0.00008 0.00085 0.00076
F8 0.00057 -0.00016 0.00053
F9 -0.00366 0.00204 -0.00695
F10 0.00380 0.00256 -0.00614
F11 0.00422 0.00264 -0.00661
F12 0.00077 -0.00870 -0.00101
F13 0.00055 -0.00040 0.00097
F14 0.00040 0.00027 -0.00228
F15 -0.00395 0.00301 -0.00676
F16 0.00047 -0.00021 0.00074
F17 -0.00343 0.00236 -0.00612
F18 0.00006 0.00033 0.00061
F19 0.00035 -0.00027 0.00079
F20 0.00038 0.00017 -0.00444
F21 -0.00047 -0.00016 0.00068
F22 0.00016 -0.00419 -0.00685
F23 0.00025 -0.00456 -0.00675
F24 -0.02383 -0.01153 0.02261
F25 -0.00001 0.00023 0.00086
F26 -0.00054 -0.00034 0.00102
F27 0.00034 0.00039 0.00010
F28 -0.00744 0.00295 -0.00889
Fe1 0.00027 0.00195 0.01877
Fe2 -0.04169 -0.05649 -0.14313
Fe3 0.00117 0.00041 -0.00081
Fe4 -0.00120 -0.00053 -0.00291
Fe5 0.00099 -0.00177 0.02032
Fe6 -0.00007 0.00022 -0.00221
Fe7 0.00002 -0.00011 -0.00177
Fe8 -0.00166 -0.00723 0.01696
Fe9 -0.00156 0.00189 0.01978
Fe10 0.00007 -0.00030 -0.00265
Pd1 0.04397 -0.02975 -0.07653
Pd2 0.00001 -0.00082 0.00046
Pd3 -0.00470 0.05035 -0.07415
Pd4 -0.00095 0.00074 0.00075
Pd5 -0.03338 -0.02031 -0.04641
Pd6 -0.00016 -0.00033 0.00192
Pd7 0.00053 0.00029 0.00096
Pd8 0.00212 0.00116 -0.01354

F1 moved by 0.01500 0.00014 0.00019; energy -125638.224856
O1 0.00053 0.00006 -0.00035
O2 -0.00025 -0.00013 -0.00008
O3 0.00020 0.00016 -0.00001
O4 -0.00022 -0.00017 0.00003
F1 -0.04046 -0.00116 -0.00254
F2 0.00004 -0.00009 0.00004
F3 -0.00005 0.00012 0.00014
F4 0.00004 0.00005 -0.00030
F5 0.00625 -0.00523 -0.00721
F6 0.00364 -0.00006 -0.00961
F7 0.00000 0.00027 -0.00006
F8 -0.00007 0.00014 -0.00026
F9 0.00171 0.00428 0.00664
F10 0.00576 0.01484 -0.00123
F11 0.00014 -0.00012 -0.00025
F12 0.00032 -0.00026 -0.00032
F13 0.00007 -0.00014 0.00026
F14 -0.00024 -0.00034 -0.00002
F15 -0.00025 0.00048 -0.00044
F16 0.00006 0.00004 -0.00003
F17 0.00534 -0.01042 0.00166
F18 0.00005 -0.00013 -0.00015
F19 -0.00006 -0.00004 0.00003
F20 -0.00038 -0.00001 -0.00005
F21 -0.00004 0.00009 -0.00004
F22 0.00582 -0.00151 0.00105
F23 0.00040 -0.00016 -0.00046
F24 0.00030 -0.00015 0.00026
F25 0.00000 -0.00028 0.00005
F26 -0.00003 -0.00005 0.00029
F27 0.00025 0.00035 0.00001
F28 0.00745 0.00146 0.01204
Fe1 0.00067 0.00015 0.00065
Fe2 -0.00472 0.00090 -0.00117
Fe3 0.00042 0.00040 0.00039
Fe4 -0.00043 -0.00041 -0.00038
Fe5 -0.00525 -0.00117 0.00055
Fe6 0.00000 0.00000 0.00001
Fe7 0.00009 0.00011 0.00047
Fe8 0.00605 0.00140 0.00242
Fe9 0.00698 -0.00319 -0.00168
Fe10 -0.00009 -0.00011 -0.00045
Pd1 0.00007 -0.00002 0.00000
Pd2 -0.00001 0.00012 -0.00001
Pd3 0.00003 -0.00017 0.00004
Pd4 -0.00012 0.00008 0.00002
Pd5 0.00005 -0.00005 0.00005
Pd6 0.00011 -0.00018 0.00001
Pd7 -0.00003 0.00006 0.00001
Pd8 -0.00010 0.00017 -0.00002

F1 moved by -0.01500 -0.00014 -0.00019; energy -125638.224855
O1 -0.00005 0.00015 0.00033
O2 -0.00023 -0.00008 0.00012
O3 0.00021 0.00017 -0.00003
O4 -0.00019 -0.00015 0.00002
F1 0.04055 0.00134 0.00203
F2 0.00004 -0.00009 0.00004
F3 -0.00005 0.00013 0.00015
F4 0.00003 0.00005 -0.00029
F5 -0.00617 0.00521 0.00726
F6 -0.00382 0.00002 0.01010
F7 0.00000 0.00027 -0.00005
F8 -0.00007 0.00014 -0.00025
F9 -0.00194 -0.00402 -0.00689
F10 -0.00582 -0.01455 0.00125
F11 -0.00003 0.00014 -0.00033
F12 -0.00050 0.00054 0.00087
F13 0.00007 -0.00014 0.00026
F14 -0.00025 -0.00035 -0.00001
F15 -0.00024 -0.00022 0.00055
F16 0.00006 0.00004 -0.00002
F17 -0.00515 0.01021 -0.00141
F18 0.00005 -0.00012 -0.00014
F19 -0.00006 -0.00004 0.00003
F20 -0.00047 -0.00010 0.00002
F21 -0.00004 0.00009 -0.00004
F22 -0.00588 0.00127 -0.00092
F23 -0.00022 -0.00006 -0.00003
F24 0.00054 0.00026 -0.00023
F25 0.00000 -0.00027 0.00006
F26 -0.00003 -0.00005 0.00030
F27 0.00025 0.00035 0.00002
F28 -0.00703 -0.00178 -0.01241
Fe1 0.00046 0.00021 0.00011
Fe2 0.00361 -0.00129 0.00039
Fe3 0.00043 0.00041 0.00038
Fe4 -0.00042 -0.00040 -0.00039
Fe5 0.00554 0.00120 0.00031
Fe6 0.00000 0.00000 -0.00001
Fe7 0.00009 0.00011 0.00045
Fe8 -0.00631 -0.00078 -0.00248
Fe9 -0.00687 0.00234 0.00147
Fe10 -0.00009 -0.00011 -0.00047
Pd1 0.00014 -0.00013 -0.00003
Pd2 -0.00001 0.00014 -0.00002
Pd3 0.00000 -0.00009 -0.00001
Pd4 -0.00010 0.00007 0.00001
Pd5 0.00002 -0.00007 -0.00005
Pd6 0.00011 -0.00018 -0.00002
Pd7 -0.00004 0.00006 -0.00001
Pd8 -0.00012 0.00019 0.00002

F1 moved by 0.00719 0.01316 0.00019; energy -125638.224020
O1 0.00050 0.00078 0.00368
O2 -0.00012 0.00042 0.00368
O3 0.00044 0.00032 -0.00045
O4 0.00002 0.00000 -0.00044
F1 -0.01758 -0.16325 -0.08321
F2 -0.00003 -0.00014 0.00016
F3 -0.00005 0.00020 0.00028
F4 -0.00003 0.00001 -0.00019
F5 -0.00843 -0.00067 0.00473
F6 -0.00336 -0.00485 0.00044
F7 -0.00002 0.00034 0.00005
F8 -0.00002 0.00011 -0.00014
F9 0.01001 0.00343 0.01548
F10 0.03235 0.03870 -0.01270
F11 -0.00188 -0.00155 0.00217
F12 0.00038 0.00626 0.00493
F13 0.00012 -0.00018 0.00038
F14 -0.00033 -0.00041 0.00023
F15 0.00175 -0.00122 0.00186
F16 0.00013 0.00000 0.00010
F17 -0.01990 0.01700 -0.01163
F18 0.00005 -0.00005 -0.00003
F19 0.00000 -0.00008 0.00015
F20 -0.00074 -0.00004 0.00184
F21 -0.00011 0.00005 0.00008
F22 0.00140 0.00857 0.00142
F23 0.00038 0.00189 0.00288
F24 -0.00036 -0.00030 0.00168
F25 -0.00002 -0.00022 0.00015
F26 -0.00011 -0.00009 0.00040
F27 0.00018 0.00029 0.00027
F28 0.01108 -0.00289 0.01146
Fe1 0.00088 -0.00117 -0.00661
Fe2 -0.00142 -0.00057 -0.00655
Fe3 0.00066 0.00053 0.00026
Fe4 -0.00019 -0.00027 -0.00052
Fe5 -0.00413 0.00487 -0.00605
Fe6 -0.00001 0.00003 -0.00036
Fe7 0.00010 0.00009 0.00010
Fe8 0.00211 0.02583 0.03971
Fe9 -0.00411 0.06813 0.03480
Fe10 -0.00008 -0.00013 -0.00083
Pd1 0.00052 -0.00037 -0.00032
Pd2 -0.00004 0.00061 -0.00024
Pd3 0.00000 0.00033 -0.00018
Pd4 0.00030 -0.00024 -0.00030
Pd5 -0.00024 -0.00018 -0.00042
Pd6 0.00024 -0.00011 -0.00093
Pd7 -0.00031 -0.00006 -0.00045
Pd8 0.00000 0.00024 -0.00082

F1 moved by -0.00719 -0.01316 -0.00019; energy -125638.224039
O1 -0.00003 -0.00057 -0.00369
O2 -0.00035 -0.00063 -0.00364
O3 -0.00003 0.00000 0.00042
O4 -0.00043 -0.00031 0.00047
F1 0.01827 0.15820 0.08369
F2 0.00011 -0.00005 -0.00008
F3 -0.00005 0.00005 0.00002
F4 0.00010 0.00009 -0.00040
F5 0.00851 0.00037 -0.00483
F6 0.00313 0.00486 0.00034
F7 0.00002 0.00022 -0.00016
F8 -0.00012 0.00018 -0.00038
F9 -0.01000 -0.00324 -0.01541
F10 -0.03230 -0.03856 0.01252
F11 0.00199 0.00156 -0.00275
F12 -0.00057 -0.00609 -0.00447
F13 0.00002 -0.00010 0.00014
F14 -0.00017 -0.00029 -0.00027
F15 -0.00223 0.00148 -0.00177
F16 0.00000 0.00008 -0.00015
F17 0.02001 -0.01718 0.01181
F18 0.00005 -0.00020 -0.00027
F19 -0.00013 0.00000 -0.00010
F20 -0.00012 -0.00007 -0.00187
F21 0.00003 0.00014 -0.00016
F22 -0.00160 -0.00844 -0.00132
F23 -0.00019 -0.00212 -0.00337
F24 0.00122 0.00041 -0.00164
F25 0.00002 -0.00033 -0.00005
F26 0.00003 -0.00001 0.00019
F27 0.00033 0.00041 -0.00024
F28 -0.01063 0.00276 -0.01162
Fe1 0.00025 0.00151 0.00738
Fe2 0.00032 0.00026 0.00572
Fe3 0.00020 0.00028 0.00052
Fe4 -0.00066 -0.00053 -0.00026
Fe5 0.00434 -0.00479 0.00698
Fe6 0.00001 -0.00003 0.00036
Fe7 0.00007 0.00013 0.00083
Fe8 -0.00196 -0.02824 -0.04386
Fe9 0.00312 -0.06089 -0.03222
Fe10 -0.00010 -0.00008 -0.00011
Pd1 -0.00030 0.00022 0.00029
Pd2 0.00001 -0.00034 0.00021
Pd3 0.00002 -0.00059 0.00021
Pd4 -0.00052 0.00038 0.00034
Pd5 0.00031 0.00006 0.00042
Pd6 -0.00002 -0.00026 0.00093
Pd7 0.00023 0.00018 0.00045
Pd8 -0.00021 0.00012 0.00082

F1 moved by 0.00146 0.00088 0.01490; energy -125638.224087
O1 0.00038 0.00131 0.00762
O2 0.00004 0.00093 0.00709
O3 0.00064 0.00045 -0.00083
O4 0.00025 0.00016 -0.00085
F1 -0.00357 -0.10087 -0.13662
F2 -0.00009 -0.00018 0.00027
F3 -0.00005 0.00026 0.00039
F4 -0.00010 -0.00002 -0.00010
F5 -0.00941 0.00486 0.00504
F6 -0.01445 -0.00290 0.01814
F7 -0.00003 0.00039 0.00014
F8 0.00003 0.00007 -0.00003
F9 0.01131 0.00904 0.01522
F10 0.01443 0.01257 -0.01562
F11 -0.00259 -0.00201 0.00417
F12 0.00012 0.00622 0.00574
F13 0.00017 -0.00021 0.00050
F14 -0.00037 -0.00045 0.00047
F15 0.00165 -0.00205 0.00566
F16 0.00019 -0.00004 0.00021
F17 -0.01100 0.00660 -0.01259
F18 0.00005 0.00002 0.00009
F19 0.00006 -0.00011 0.00026
F20 -0.00105 -0.00024 0.00361
F21 -0.00017 0.00001 0.00018
F22 0.00141 0.00143 -0.00004
F23 0.00020 0.00307 0.00466
F24 -0.00055 -0.00043 0.00318
F25 -0.00004 -0.00016 0.00025
F26 -0.00017 -0.00012 0.00050
F27 0.00008 0.00022 0.00050
F28 0.01621 -0.00037 0.01464
Fe1 0.00048 -0.00102 -0.01455
Fe2 0.00161 0.00045 -0.01284
Fe3 0.00087 0.00064 0.00013
Fe4 0.00003 -0.00016 -0.00062
Fe5 -0.00278 0.00410 -0.01091
Fe6 -0.00002 0.00007 -0.00069
Fe7 0.00011 0.00006 -0.00024
Fe8 -0.00225 0.04419 0.08050
Fe9 -0.00244 0.01396 0.03583
Fe10 -0.00007 -0.00016 -0.00116
Pd1 0.00093 -0.00071 -0.00066
Pd2 -0.00006 0.00104 -0.00045
Pd3 -0.00004 0.00080 -0.00044
Pd4 0.00068 -0.00053 -0.00060
Pd5 -0.00050 -0.00031 -0.00088
Pd6 0.00036 -0.00004 -0.00178
Pd7 -0.00056 -0.00017 -0.00085
Pd8 0.00011 0.00031 -0.00166

F1 moved by -0.00146 -0.00088 -0.01490; energy -125638.224060
O1 0.00008 -0.00111 -0.00763
O2 -0.00050 -0.00115 -0.00715
O3 -0.00025 -0.00016 0.00081
O4 -0.00064 -0.00047 0.00086
F1 0.00350 0.10560 0.14201
F2 0.00018 -0.00001 -0.00019
F3 -0.00005 -0.00002 -0.00009
F4 0.00016 0.00011 -0.00050
F5 0.00944 -0.00492 -0.00517
F6 0.01470 0.00292 -0.01799
F7 0.00004 0.00015 -0.00025
F8 -0.00015 0.00021 -0.00049
F9 -0.01119 -0.00848 -0.01513
F10 -0.01474 -0.01260 0.01587
F11 0.00275 0.00205 -0.00480
F12 -0.00031 -0.00601 -0.00526
F13 -0.00004 -0.00006 0.00002
F14 -0.00010 -0.00023 -0.00051
F15 -0.00219 0.00233 -0.00559
F16 -0.00006 0.00011 -0.00027
F17 0.01136 -0.00696 0.01307
F18 0.00005 -0.00026 -0.00039
F19 -0.00018 0.00004 -0.00021
F20 0.00024 0.00015 -0.00366
F21 0.00009 0.00017 -0.00027
F22 -0.00151 -0.00155 0.00001
F23 -0.00001 -0.00334 -0.00520
F24 0.00138 0.00053 -0.00315
F25 0.00003 -0.00038 -0.00014
F26 0.00011 0.00003 0.00009
F27 0.00039 0.00046 -0.00046
F28 -0.01616 0.00005 -0.01506
Fe1 0.00063 0.00137 0.01536
Fe2 -0.00275 -0.00082 0.01210
Fe3 -0.00002 0.00016 0.00061
Fe4 -0.00087 -0.00065 -0.00011
Fe5 0.00300 -0.00402 0.01199
Fe6 0.00002 -0.00007 0.00070
Fe7 0.00007 0.00015 0.00114
Fe8 0.00222 -0.04987 -0.08677
Fe9 0.00234 -0.01303 -0.03582
Fe10 -0.00011 -0.00006 0.00026
Pd1 -0.00072 0.00057 0.00064
Pd2 0.00003 -0.00079 0.00040
Pd3 0.00007 -0.00107 0.00049
Pd4 -0.00091 0.00068 0.00061
Pd5 0.00058 0.00019 0.00089
Pd6 -0.00014 -0.00032 0.00177
Pd7 0.00049 0.00029 0.00084
Pd8 -0.00033 0.00005 0.00166

F2 moved by 0.01500 0.00014 0.00019; energy -125638.223991
O1 -0.00004 -0.00003 0.00048
O2 -0.00048 -0.00023 0.00044
O3 -0.00061 0.00034 -0.00398
O4 -0.00074 -0.00001 -0.00386
F1 0.00007 -0.00004 -0.00015
F2 -0.15718 -0.05904 0.09244
F3 0.00562 0.03362 0.01158
F4 0.00224 0.00094 -0.00283
F5 0.00014 -0.00003 -0.00017
F6 0.00001 0.00003 0.00019
F7 0.00632 -0.01364 -0.01074
F8 -0.00196 0.00097 -0.00332
F9 -0.00015 0.00014 -0.00028
F10 0.00001 0.00012 -0.00008
F11 0.00013 0.00006 -0.00041
F12 -0.00008 0.00005 0.00013
F13 -0.00494 0.00342 -0.00749
F14 -0.00005 -0.00005 -0.00197
F15 -0.00029 0.00018 -0.00006
F16 0.04921 -0.00927 0.01379
F17 0.00002 -0.00007 0.00002
F18 0.00288 -0.00487 -0.01356
F19 -0.00454 0.00054 0.00021
F20 -0.00032 -0.00001 -0.00028
F21 0.00513 0.00486 -0.00304
F22 -0.00006 -0.00012 -0.00011
F23 0.00010 -0.00018 -0.00039
F24 0.00050 0.00009 -0.00024
F25 0.00036 -0.00248 -0.00232
F26 0.01059 0.00212 -0.00164
F27 0.00104 0.00098 -0.00172
F28 0.00020 -0.00008 -0.00015
Fe1 0.00033 0.00002 0.00051
Fe2 -0.00079 -0.00033 -0.00024
Fe3 0.00130 -0.00033 0.00792
Fe4 0.00078 0.00002 0.00531
Fe5 0.00015 0.00000 0.00084
Fe6 0.02649 0.02642 -0.03468
Fe7 -0.00199 0.00493 0.00767
Fe8 -0.00012 -0.00004 -0.00008
Fe9 -0.00003 0.00003 0.00038
Fe10 0.06120 0.01133 -0.05196
Pd1 -0.00031 0.00018 0.00022
Pd2 0.00005 -0.00043 0.00030
Pd3 0.00010 -0.00066 0.00035
Pd4 -0.00054 0.00032 0.00024
Pd5 0.00028 0.00013 0.00047
Pd6 0.00001 -0.00025 0.00084
Pd7 0.00021 0.00026 0.00044
Pd8 -0.00024 0.00010 0.00097

F2 moved by -0.01500 -0.00014 -0.00019; energy -125638.224012
O1 0.00049 0.00024 -0.00042
O2 0.00003 0.00002 -0.00050
O3 0.00099 -0.00004 0.00399
O4 0.00035 -0.00029 0.00380
F1 0.00006 0.00012 0.00010
F2 0.15287 0.05990 -0.08991
F3 -0.00569 -0.03308 -0.01125
F4 -0.00215 -0.00083 0.00221
F5 -0.00001 -0.00012 0.00008
F6 -0.00013 -0.00006 0.00041
F7 -0.00633 0.01391 0.01047
F8 0.00181 -0.00069 0.00278
F9 -0.00002 0.00007 -0.00002
F10 -0.00014 0.00003 0.00016
F11 0.00000 -0.00003 -0.00019
F12 -0.00010 0.00019 0.00039
F13 0.00492 -0.00372 0.00806
F14 -0.00040 -0.00062 0.00192
F15 -0.00020 0.00008 0.00015
F16 -0.04911 0.00917 -0.01355
F17 0.00015 -0.00014 0.00028
F18 -0.00266 0.00466 0.01333
F19 0.00440 -0.00047 -0.00028
F20 -0.00049 -0.00008 0.00024
F21 -0.00528 -0.00476 0.00297
F22 -0.00007 0.00004 0.00015
F23 0.00008 -0.00005 -0.00013
F24 0.00031 0.00000 0.00028
F25 -0.00037 0.00192 0.00240
F26 -0.01050 -0.00214 0.00212
F27 -0.00057 -0.00031 0.00176
F28 0.00029 -0.00018 0.00006
Fe1 0.00078 0.00032 0.00023
Fe2 -0.00032 -0.00002 -0.00049
Fe3 -0.00046 0.00113 -0.00714
Fe4 -0.00167 -0.00083 -0.00603
Fe5 0.00012 0.00004 0.00009
Fe6 -0.02844 -0.02932 0.03688
Fe7 0.00219 -0.00471 -0.00665
Fe8 -0.00015 0.00000 -0.00084
Fe9 0.00003 -0.00003 -0.00037
Fe10 -0.05504 -0.00970 0.04629
Pd1 0.00054 -0.00033 -0.00025
Pd2 -0.00007 0.00068 -0.00033
Pd3 -0.00007 0.00040 -0.00032
Pd4 0.00031 -0.00017 -0.00020
Pd5 -0.00021 -0.00025 -0.00047
Pd6 0.00021 -0.00011 -0.00084
Pd7 -0.00028 -0.00014 -0.00044
Pd8 0.00002 0.00026 -0.00096

F2 moved by 0.00719 0.01316 0.00019; energy -125638.223978
O1 -0.00004 -0.00003 0.00048
O2 -0.00048 -0.00024 0.00043
O3 -0.00046 0.00040 -0.00381
O4 -0.00075 0.00001 -0.00387
F1 0.00007 -0.00004 -0.00016
F2 -0.12423 -0.11184 0.08751
F3 0.01558 0.04739 0.01310
F4 0.00236 0.00124 -0.00319
F5 0.00014 -0.00004 -0.00016
F6 0.00001 0.00004 0.00018
F7 -0.00253 -0.00348 0.00118
F8 -0.00206 0.00108 -0.00334
F9 -0.00015 0.00014 -0.00028
F10 0.00001 0.00012 -0.00008
F11 0.00013 0.00005 -0.00040
F12 -0.00008 0.00005 0.00013
F13 -0.00291 0.00325 -0.01159
F14 -0.00001 -0.00005 -0.00193
F15 -0.00029 0.00017 -0.00006
F16 0.03240 -0.01111 0.01202
F17 0.00001 -0.00007 0.00002
F18 0.00152 -0.00674 -0.00878
F19 -0.00836 0.01153 -0.00912
F20 -0.00031 -0.00001 -0.00027
F21 0.00652 0.00869 -0.00187
F22 -0.00006 -0.00012 -0.00010
F23 0.00010 -0.00018 -0.00038
F24 0.00049 0.00008 -0.00024
F25 0.00018 -0.00267 -0.00249
F26 0.00671 0.00267 -0.00262
F27 0.00057 0.00100 -0.00130
F28 0.00020 -0.00008 -0.00015
Fe1 0.00033 0.00002 0.00050
Fe2 -0.00079 -0.00032 -0.00024
Fe3 0.00111 -0.00033 0.00783
Fe4 0.00213 -0.00440 0.00602
Fe5 0.00015 0.00000 0.00084
Fe6 0.04185 0.05255 -0.05282
Fe7 0.00141 0.00202 0.00743
Fe8 -0.00012 -0.00004 -0.00008
Fe9 -0.00003 0.00003 0.00038
Fe10 0.03011 0.00959 -0.03247
Pd1 -0.00031 0.00018 0.00022
Pd2 0.00006 -0.00041 0.00028
Pd3 0.00010 -0.00066 0.00035
Pd4 -0.00054 0.00032 0.00022
Pd5 0.00028 0.00013 0.00047
Pd6 0.00000 -0.00024 0.00078
Pd7 0.00021 0.00025 0.00046
Pd8 -0.00024 0.00010 0.00096

F2 moved by -0.00719 -0.01316 -0.00019; energy -125638.223953
O1 0.00049 0.00024 -0.00043
O2 0.00004 0.00003 -0.00050
O3 0.00086 -0.00011 0.00388
O4 0.00036 -0.00030 0.00386
F1 0.00006 0.00012 0.00011
F2 0.12660 0.11655 -0.09057
F3 -0.01548 -0.04700 -0.01311
F4 -0.00230 -0.00115 0.00262
F5 -0.00001 -0.00012 0.00008
F6 -0.00014 -0.00006 0.00041
F7 0.00241 0.00414 -0.00114
F8 0.00194 -0.00081 0.00284
F9 -0.00002 0.00007 -0.00002
F10 -0.00014 0.00003 0.00017
F11 0.00000 -0.00003 -0.00019
F12 -0.00010 0.00019 0.00039
F13 0.00296 -0.00362 0.01208
F14 -0.00045 -0.00062 0.00192
F15 -0.00021 0.00008 0.00015
F16 -0.03256 0.01127 -0.01210
F17 0.00016 -0.00014 0.00029
F18 -0.00131 0.00662 0.00843
F19 0.00846 -0.01175 0.00934
F20 -0.00049 -0.00008 0.00024
F21 -0.00672 -0.00859 0.00191
F22 -0.00007 0.00004 0.00016
F23 0.00008 -0.00006 -0.00013
F24 0.00031 0.00000 0.00028
F25 -0.00019 0.00215 0.00262
F26 -0.00666 -0.00274 0.00320
F27 -0.00012 -0.00033 0.00135
F28 0.00030 -0.00018 0.00007
Fe1 0.00078 0.00032 0.00024
Fe2 -0.00032 -0.00002 -0.00051
Fe3 -0.00027 0.00115 -0.00717
Fe4 -0.00298 0.00357 -0.00682
Fe5 0.00012 0.00004 0.00008
Fe6 -0.04721 -0.05802 0.05802
Fe7 -0.00121 -0.00176 -0.00654
Fe8 -0.00015 0.00000 -0.00085
Fe9 0.00003 -0.00003 -0.00038
Fe10 -0.02727 -0.00945 0.02954
Pd1 0.00054 -0.00033 -0.00026
Pd2 -0.00009 0.00068 -0.00032
Pd3 -0.00007 0.00041 -0.00032
Pd4 0.00032 -0.00017 -0.00019
Pd5 -0.00021 -0.00025 -0.00047
Pd6 0.00021 -0.00012 -0.00079
Pd7 -0.00028 -0.00013 -0.00047
Pd8 0.00002 0.00026 -0.00097

F2 moved by 0.00146 0.00088 0.01490; energy -125638.224488
O1 0.00063 0.00031 -0.00066
O2 0.00018 0.00010 -0.00075
O3 0.00111 -0.00009 0.00571
O4 0.00065 -0.00037 0.00589
F1 0.00006 0.00016 0.00017
F2 0.07263 0.04107 -0.09965
F3 -0.00034 -0.00882 -0.01267
F4 -0.00299 -0.00123 0.00372
F5 -0.00005 -0.00015 0.00015
F6 -0.00018 -0.00008 0.00047
F7 -0.00848 0.01064 0.00671
F8 0.00257 -0.00112 0.00399
F9 0.00002 0.00005 0.00005
F10 -0.00018 0.00001 0.00023
F11 -0.00004 -0.00006 -0.00013
F12 -0.00011 0.00022 0.00046
F13 -0.00027 -0.00834 0.01750
F14 -0.00057 -0.00075 0.00298
F15 -0.00018 0.00006 0.00020
F16 -0.00692 0.00428 -0.01319
F17 0.00019 -0.00016 0.00035
F18 -0.00923 0.00403 0.01843
F19 0.00387 -0.01017 0.00469
F20 -0.00055 -0.00010 0.00037
F21 -0.00225 0.00049 0.00289
F22 -0.00007 0.00009 0.00022
F23 0.00008 -0.00002 -0.00006
F24 0.00026 -0.00002 0.00043
F25 -0.00044 0.00258 0.00405
F26 -0.00137 -0.00221 0.00295
F27 -0.00017 -0.00047 0.00267
F28 0.00032 -0.00020 0.00012
Fe1 0.00090 0.00041 0.00018
Fe2 -0.00019 0.00006 -0.00059
Fe3 -0.00068 0.00118 -0.01174
Fe4 -0.00424 0.00267 -0.01045
Fe5 0.00011 0.00005 -0.00010
Fe6 -0.01977 -0.02379 0.04220
Fe7 0.00113 -0.00508 -0.01041
Fe8 -0.00016 0.00002 -0.00106
Fe9 0.00004 -0.00005 -0.00058
Fe10 -0.02602 -0.00572 0.04035
Pd1 0.00077 -0.00047 -0.00039
Pd2 -0.00013 0.00094 -0.00051
Pd3 -0.00012 0.00069 -0.00050
Pd4 0.00053 -0.00030 -0.00033
Pd5 -0.00034 -0.00035 -0.00072
Pd6 0.00029 -0.00007 -0.00138
Pd7 -0.00040 -0.00022 -0.00073
Pd8 0.00009 0.00031 -0.00150

F2 moved by -0.00146 -0.00088 -0.01490; energy -125638.224486
O1 -0.00017 -0.00010 0.00073
O2 -0.00063 -0.00031 0.00068
O3 -0.00071 0.00039 -0.00565
O4 -0.00105 0.00007 -0.00594
F1 0.00007 -0.00008 -0.00023
F2 -0.07299 -0.04063 0.09991
F3 0.00020 0.00906 0.01307
F4 0.00306 0.00134 -0.00432
F5 0.00018 -0.00001 -0.00023
F6 0.00004 0.00006 0.00013
F7 0.00865 -0.01023 -0.00682
F8 -0.00271 0.00141 -0.00452
F9 -0.00019 0.00016 -0.00035
F10 0.00005 0.00015 -0.00015
F11 0.00017 0.00008 -0.00047
F12 -0.00008 0.00002 0.00006
F13 0.00053 0.00830 -0.01752
F14 0.00011 0.00008 -0.00301
F15 -0.00032 0.00020 -0.00012
F16 0.00707 -0.00418 0.01307
F17 -0.00002 -0.00005 -0.00005
F18 0.00899 -0.00424 -0.01818
F19 -0.00398 0.00995 -0.00466
F20 -0.00026 0.00002 -0.00042
F21 0.00221 -0.00022 -0.00297
F22 -0.00006 -0.00016 -0.00017
F23 0.00011 -0.00022 -0.00046
F24 0.00054 0.00011 -0.00039
F25 0.00044 -0.00314 -0.00396
F26 0.00122 0.00211 -0.00235
F27 0.00063 0.00115 -0.00262
F28 0.00018 -0.00006 -0.00021
Fe1 0.00020 -0.00006 0.00058
Fe2 -0.00091 -0.00041 -0.00016
Fe3 0.00152 -0.00037 0.01246
Fe4 0.00346 -0.00352 0.00967
Fe5 0.00016 -0.00001 0.00104
Fe6 0.01879 0.02275 -0.04204
Fe7 -0.00096 0.00523 0.01138
Fe8 -0.00011 -0.00006 0.00014
Fe9 -0.00004 0.00004 0.00059
Fe10 0.02728 0.00590 -0.04158
Pd1 -0.00054 0.00032 0.00035
Pd2 0.00010 -0.00067 0.00048
Pd3 0.00015 -0.00095 0.00053
Pd4 -0.00076 0.00045 0.00036
Pd5 0.00041 0.00023 0.00072
Pd6 -0.00007 -0.00030 0.00139
Pd7 0.00033 0.00035 0.00072
Pd8 -0.00031 0.00005 0.00149

F3 moved by 0.01500 0.00014 0.00019; energy -125638.224838
O1 0.00024 0.00011 -0.00002
O2 -0.00024 -0.00010 0.00000
O3 0.00025 0.00030 -0.00044
O4 -0.00019 -0.00017 0.00012
F1 0.00006 0.00004 -0.00002
F2 0.00602 0.01499 -0.00193
F3 -0.04275 0.00233 -0.00138
F4 -0.00016 -0.00017 0.00004
F5 0.00006 -0.00008 -0.00003
F6 -0.00006 -0.00001 0.00030
F7 0.00589 -0.00124 0.00011
F8 0.00015 0.00023 -0.00036
F9 -0.00008 0.00010 -0.00014
F10 -0.00006 0.00008 0.00005
F11 0.00006 0.00001 -0.00029
F12 -0.00009 0.00012 0.00026
F13 0.00099 0.00357 0.00543
F14 -0.00027 -0.00034 0.00002
F15 -0.00024 0.00013 0.00005
F16 0.00543 -0.01031 0.00050
F17 0.00008 -0.00010 0.00015
F18 0.00061 -0.00016 -0.00025
F19 0.00773 0.00080 0.01272
F20 -0.00042 -0.00005 -0.00001
F21 0.00268 0.00019 -0.00918
F22 -0.00006 -0.00003 0.00004
F23 0.00009 -0.00011 -0.00024
F24 0.00042 0.00005 0.00002
F25 0.00038 -0.00007 0.00033
F26 0.00740 -0.00563 -0.00750
F27 0.00042 0.00013 0.00038
F28 0.00025 -0.00013 -0.00004
Fe1 0.00057 0.00018 0.00038
Fe2 -0.00056 -0.00018 -0.00041
Fe3 0.00060 0.00034 0.00027
Fe4 -0.00630 -0.00165 -0.00166
Fe5 0.00013 0.00002 0.00044
Fe6 0.00740 0.00318 0.00646
Fe7 -0.00442 0.00085 -0.00057
Fe8 -0.00013 -0.00002 -0.00048
Fe9 0.00000 0.00000 -0.00002
Fe10 0.00808 -0.00718 -0.00310
Pd1 0.00012 -0.00008 -0.00002
Pd2 0.00001 0.00007 0.00003
Pd3 0.00001 -0.00012 0.00001
Pd4 -0.00014 0.00011 0.00007
Pd5 0.00003 -0.00006 -0.00001
Pd6 0.00013 -0.00017 -0.00009
Pd7 -0.00001 0.00007 0.00003
Pd8 -0.00011 0.00018 -0.00002

F3 moved by -0.01500 -0.00014 -0.00019; energy -125638.224839
O1 0.00023 0.00010 -0.00001
O2 -0.00024 -0.00011 0.00003
O3 0.00016 0.00003 0.00039
O4 -0.00022 -0.00015 -0.00009
F1 0.00006 0.00004 -0.00003
F2 -0.00598 -0.01531 0.00207
F3 0.04286 -0.00219 0.00205
F4 0.00024 0.00027 -0.00063
F5 0.00007 -0.00008 -0.00005
F6 -0.00006 -0.00001 0.00029
F7 -0.00592 0.00197 -0.00029
F8 -0.00029 0.00006 -0.00017
F9 -0.00009 0.00010 -0.00016
F10 -0.00006 0.00008 0.00003
F11 0.00007 0.00002 -0.00030
F12 -0.00009 0.00012 0.00025
F13 -0.00078 -0.00390 -0.00492
F14 -0.00023 -0.00035 -0.00006
F15 -0.00025 0.00013 0.00004
F16 -0.00531 0.01044 -0.00051
F17 0.00008 -0.00010 0.00014
F18 -0.00051 -0.00014 -0.00010
F19 -0.00778 -0.00084 -0.01239
F20 -0.00042 -0.00006 -0.00002
F21 -0.00267 0.00001 0.00914
F22 -0.00006 -0.00004 0.00002
F23 0.00009 -0.00012 -0.00027
F24 0.00043 0.00006 0.00001
F25 -0.00037 -0.00048 -0.00023
F26 -0.00741 0.00538 0.00794
F27 0.00007 0.00056 -0.00036
F28 0.00025 -0.00013 -0.00005
Fe1 0.00056 0.00017 0.00041
Fe2 -0.00057 -0.00018 -0.00038
Fe3 0.00026 0.00046 0.00053
Fe4 0.00545 0.00086 0.00097
Fe5 0.00013 0.00002 0.00048
Fe6 -0.00757 -0.00371 -0.00718
Fe7 0.00456 -0.00060 0.00150
Fe8 -0.00013 -0.00002 -0.00044
Fe9 0.00000 0.00000 0.00002
Fe10 -0.00850 0.00766 0.00231
Pd1 0.00010 -0.00007 0.00000
Pd2 -0.00004 0.00018 -0.00006
Pd3 0.00002 -0.00014 0.00003
Pd4 -0.00008 0.00004 -0.00004
Pd5 0.00004 -0.00006 0.00002
Pd6 0.00009 -0.00019 0.00009
Pd7 -0.00006 0.00005 -0.00003
Pd8 -0.00011 0.00018 0.00003

F3 moved by 0.00719 0.01316 0.00019; energy -125638.224120
O1 0.00048 0.00023 -0.00045
O2 0.00001 0.00003 -0.00043
O3 0.00084 -0.00011 0.00357
O4 0.00033 -0.00030 0.00370
F1 0.00006 0.00011 0.00009
F2 0.03187 0.03847 -0.01341
F3 -0.01671 -0.14714 -0.07304
F4 -0.00213 -0.00111 0.00243
F5 -0.00001 -0.00012 0.00008
F6 -0.00013 -0.00005 0.00040
F7 0.00291 0.00841 0.00086
F8 0.00181 -0.00072 0.00259
F9 -0.00002 0.00007 -0.00002
F10 -0.00013 0.00004 0.00016
F11 -0.00001 -0.00003 -0.00019
F12 -0.00010 0.00018 0.00037
F13 0.00858 0.00354 0.01376
F14 -0.00047 -0.00061 0.00181
F15 -0.00020 0.00009 0.00015
F16 -0.01990 0.01697 -0.01037
F17 0.00015 -0.00013 0.00027
F18 0.00019 0.00606 0.00459
F19 0.01008 -0.00358 0.01085
F20 -0.00050 -0.00008 0.00023
F21 -0.00298 -0.00432 -0.00009
F22 -0.00007 0.00004 0.00015
F23 0.00008 -0.00005 -0.00013
F24 0.00033 0.00001 0.00026
F25 -0.00010 0.00196 0.00263
F26 -0.00886 -0.00089 0.00470
F27 -0.00037 -0.00047 0.00109
F28 0.00029 -0.00018 0.00005
Fe1 0.00078 0.00032 0.00026
Fe2 -0.00034 -0.00003 -0.00052
Fe3 -0.00019 0.00105 -0.00685
Fe4 -0.00412 0.00418 -0.00627
Fe5 0.00012 0.00004 0.00009
Fe6 0.00479 0.02364 0.03837
Fe7 -0.00103 -0.00113 -0.00674
Fe8 -0.00015 0.00000 -0.00082
Fe9 0.00003 -0.00003 -0.00036
Fe10 -0.00562 0.05535 0.02962
Pd1 0.00051 -0.00032 -0.00025
Pd2 -0.00009 0.00063 -0.00029
Pd3 -0.00007 0.00038 -0.00031
Pd4 0.00029 -0.00015 -0.00016
Pd5 -0.00020 -0.00024 -0.00045
Pd6 0.00019 -0.00014 -0.00067
Pd7 -0.00026 -0.00011 -0.00043
Pd8 0.00001 0.00026 -0.00091

F3 moved by -0.00719 -0.01316 -0.00019; energy -125638.224099
O1 -0.00001 -0.00002 0.00042
O2 -0.00048 -0.00024 0.00046
O3 -0.00044 0.00043 -0.00362
O4 -0.00074 -0.00001 -0.00367
F1 0.00007 -0.00004 -0.00015
F2 -0.03199 -0.03878 0.01378
F3 0.01565 0.15214 0.07253
F4 0.00220 0.00121 -0.00303
F5 0.00014 -0.00004 -0.00016
F6 0.00000 0.00003 0.00019
F7 -0.00284 -0.00803 -0.00101
F8 -0.00195 0.00101 -0.00312
F9 -0.00015 0.00014 -0.00027
F10 0.00001 0.00012 -0.00007
F11 0.00013 0.00006 -0.00040
F12 -0.00008 0.00006 0.00014
F13 -0.00860 -0.00383 -0.01357
F14 -0.00002 -0.00008 -0.00185
F15 -0.00029 0.00018 -0.00006
F16 0.02004 -0.01692 0.01040
F17 0.00002 -0.00007 0.00003
F18 -0.00008 -0.00624 -0.00484
F19 -0.01018 0.00337 -0.01077
F20 -0.00034 -0.00002 -0.00026
F21 0.00299 0.00449 -0.00018
F22 -0.00006 -0.00011 -0.00010
F23 0.00010 -0.00018 -0.00038
F24 0.00051 0.00009 -0.00023
F25 0.00010 -0.00252 -0.00253
F26 0.00881 0.00095 -0.00408
F27 0.00088 0.00117 -0.00105
F28 0.00020 -0.00009 -0.00015
Fe1 0.00035 0.00004 0.00052
Fe2 -0.00078 -0.00033 -0.00027
Fe3 0.00105 -0.00024 0.00764
Fe4 0.00327 -0.00504 0.00547
Fe5 0.00015 0.00000 0.00082
Fe6 -0.00495 -0.02137 -0.03524
Fe7 0.00116 0.00129 0.00770
Fe8 -0.00012 -0.00004 -0.00010
Fe9 -0.00003 0.00003 0.00036
Fe10 0.00672 -0.06223 -0.03277
Pd1 -0.00029 0.00017 0.00021
Pd2 0.00006 -0.00037 0.00026
Pd3 0.00010 -0.00064 0.00034
Pd4 -0.00051 0.00030 0.00019
Pd5 0.00027 0.00012 0.00045
Pd6 0.00003 -0.00022 0.00066
Pd7 0.00019 0.00023 0.00043
Pd8 -0.00023 0.00010 0.00092

F3 moved by 0.00146 0.00088 0.01490; energy -125638.224132
O1 0.00070 0.00035 -0.00081
O2 0.00025 0.00016 -0.00084
O3 0.00098 -0.00005 0.00650
O4 0.00084 -0.00043 0.00706
F1 0.00006 0.00019 0.00022
F2 0.01405 0.01235 -0.01557
F3 -0.00344 -0.09260 -0.13328
F4 -0.00367 -0.00206 0.00467
F5 -0.00007 -0.00016 0.00019
F6 -0.00020 -0.00010 0.00051
F7 0.00102 0.00168 -0.00044
F8 0.00315 -0.00182 0.00529
F9 0.00003 0.00004 0.00009
F10 -0.00020 0.00000 0.00028
F11 -0.00006 -0.00007 -0.00010
F12 -0.00011 0.00025 0.00050
F13 0.00890 0.00756 0.01260
F14 -0.00070 -0.00086 0.00348
F15 -0.00017 0.00005 0.00024
F16 -0.01253 0.00876 -0.01292
F17 0.00021 -0.00017 0.00040
F18 -0.00009 0.00566 0.00535
F19 0.01651 -0.00105 0.01545
F20 -0.00059 -0.00013 0.00046
F21 -0.01381 -0.00283 0.01937
F22 -0.00007 0.00010 0.00027
F23 0.00007 0.00000 -0.00002
F24 0.00024 -0.00003 0.00051
F25 -0.00069 0.00405 0.00527
F26 -0.01027 0.00484 0.00478
F27 0.00075 -0.00028 0.00381
F28 0.00034 -0.00022 0.00016
Fe1 0.00098 0.00046 0.00012
Fe2 -0.00014 0.00010 -0.00065
Fe3 -0.00081 0.00162 -0.01373
Fe4 -0.00569 0.00267 -0.01154
Fe5 0.00010 0.00006 -0.00026
Fe6 0.00358 0.04178 0.07999
Fe7 0.00281 0.00006 -0.01375
Fe8 -0.00017 0.00002 -0.00118
Fe9 0.00005 -0.00005 -0.00071
Fe10 -0.00303 0.00951 0.03577
Pd1 0.00089 -0.00054 -0.00046
Pd2 -0.00016 0.00106 -0.00065
Pd3 -0.00015 0.00084 -0.00060
Pd4 0.00066 -0.00038 -0.00043
Pd5 -0.00041 -0.00041 -0.00085
Pd6 0.00039 -0.00002 -0.00193
Pd7 -0.00047 -0.00028 -0.00089
Pd8 0.00013 0.00033 -0.00175

F3 moved by -0.00146 -0.00088 -0.01490; energy -125638.224156
O1 -0.00024 -0.00014 0.00085
O2 -0.00071 -0.00037 0.00080
O3 -0.00058 0.00035 -0.00651
O4 -0.00122 0.00012 -0.00700
F1 0.00007 -0.00011 -0.00027
F2 -0.01378 -0.01231 0.01546
F3 0.00301 0.08843 0.12806
F4 0.00373 0.00215 -0.00525
F5 0.00020 0.00000 -0.00027
F6 0.00006 0.00007 0.00010
F7 -0.00105 -0.00107 0.00041
F8 -0.00328 0.00210 -0.00580
F9 -0.00021 0.00017 -0.00039
F10 0.00007 0.00016 -0.00019
F11 0.00019 0.00010 -0.00050
F12 -0.00007 0.00000 0.00002
F13 -0.00895 -0.00816 -0.01237
F14 0.00021 0.00017 -0.00350
F15 -0.00033 0.00022 -0.00016
F16 0.01249 -0.00856 0.01269
F17 -0.00004 -0.00004 -0.00009
F18 0.00020 -0.00585 -0.00561
F19 -0.01616 0.00097 -0.01504
F20 -0.00024 0.00003 -0.00050
F21 0.01335 0.00294 -0.01893
F22 -0.00006 -0.00018 -0.00021
F23 0.00011 -0.00025 -0.00049
F24 0.00058 0.00013 -0.00046
F25 0.00068 -0.00458 -0.00516
F26 0.01028 -0.00503 -0.00412
F27 -0.00028 0.00097 -0.00377
F28 0.00017 -0.00005 -0.00024
Fe1 0.00014 -0.00010 0.00064
Fe2 -0.00098 -0.00046 -0.00014
Fe3 0.00164 -0.00081 0.01443
Fe4 0.00494 -0.00352 0.01070
Fe5 0.00017 -0.00002 0.00116
Fe6 -0.00342 -0.03655 -0.07478
Fe7 -0.00260 0.00017 0.01467
Fe8 -0.00011 -0.00006 0.00024
Fe9 -0.00005 0.00005 0.00070
Fe10 0.00294 -0.01050 -0.03671
Pd1 -0.00065 0.00038 0.00047
Pd2 0.00014 -0.00080 0.00056
Pd3 0.00017 -0.00109 0.00067
Pd4 -0.00088 0.00053 0.00040
Pd5 0.00048 0.00028 0.00089
Pd6 -0.00017 -0.00035 0.00189
Pd7 0.00040 0.00041 0.00084
Pd8 -0.00034 0.00003 0.00178

F4 moved by 0.01500 0.00014 0.00019; energy -125638.223917
O1 -0.00002 0.00009 0.00042
O2 -0.00053 -0.00025 0.00054
O3 -0.00042 0.00032 -0.00430
O4 -0.00547 0.00231 -0.01085
F1 0.00007 -0.00004 -0.00016
F2 0.00225 0.00139 -0.00328
F3 -0.00018 -0.00220 -0.00341
F4 -0.16726 -0.06004 0.09031
F5 0.00014 -0.00003 -0.00016
F6 0.00003 0.00004 0.00017
F7 0.00041 -0.00190 -0.00328
F8 0.04768 -0.00810 0.01359
F9 -0.00015 0.00014 -0.00028
F10 0.00001 0.00012 -0.00008
F11 0.00013 0.00005 -0.00040
F12 -0.00007 0.00004 0.00015
F13 -0.00176 0.00092 -0.00284
F14 0.00309 0.00269 0.00019
F15 -0.00029 0.00018 -0.00005
F16 -0.00218 0.00122 -0.00290
F17 0.00002 -0.00007 0.00002
F18 0.00758 -0.01425 -0.01038
F19 -0.00590 0.00507 -0.00905
F20 -0.00033 -0.00001 -0.00030
F21 0.01059 0.00200 -0.00253
F22 -0.00006 -0.00011 -0.00010
F23 0.00010 -0.00018 -0.00038
F24 0.00052 0.00009 -0.00029
F25 0.00406 0.03322 0.01299
F26 0.00200 0.00108 -0.00268
F27 0.00054 0.00065 -0.00212
F28 0.00019 -0.00008 -0.00016
Fe1 0.00031 0.00001 0.00050
Fe2 -0.00080 -0.00028 -0.00025
Fe3 0.02280 0.01792 -0.02508
Fe4 0.00022 -0.00095 0.00836
Fe5 0.00015 0.00000 0.00084
Fe6 0.00260 0.00040 0.00797
Fe7 0.08126 0.01853 -0.06270
Fe8 -0.00012 -0.00006 -0.00009
Fe9 -0.00003 0.00003 0.00038
Fe10 -0.00091 0.00084 0.00852
Pd1 -0.00029 0.00013 0.00041
Pd2 0.00008 -0.00046 0.00036
Pd3 0.00016 -0.00117 0.00028
Pd4 -0.00058 0.00035 0.00028
Pd5 0.00035 0.00018 0.00001
Pd6 -0.00003 -0.00027 0.00106
Pd7 0.00023 0.00027 0.00051
Pd8 -0.00019 0.00018 0.00024

F4 moved by -0.01500 -0.00014 -0.00019; energy -125638.223944
O1 0.00049 0.00012 -0.00045
O2 0.00005 0.00004 -0.00051
O3 0.00082 0.00000 0.00425
O4 0.00520 -0.00254 0.01072
F1 0.00006 0.00012 0.00010
F2 -0.00216 -0.00157 0.00334
F3 0.00008 0.00244 0.00368
F4 0.16170 0.05998 -0.08737
F5 -0.00001 -0.00012 0.00008
F6 -0.00015 -0.00006 0.00042
F7 -0.00041 0.00244 0.00316
F8 -0.04800 0.00840 -0.01379
F9 -0.00002 0.00007 -0.00002
F10 -0.00014 0.00003 0.00016
F11 0.00000 -0.00003 -0.00019
F12 -0.00011 0.00020 0.00036
F13 0.00189 -0.00120 0.00335
F14 -0.00369 -0.00353 -0.00023
F15 -0.00021 0.00009 0.00015
F16 0.00229 -0.00113 0.00284
F17 0.00015 -0.00014 0.00028
F18 -0.00744 0.01370 0.00990
F19 0.00560 -0.00519 0.00917
F20 -0.00052 -0.00010 0.00027
F21 -0.01051 -0.00174 0.00233
F22 -0.00007 0.00004 0.00016
F23 0.00008 -0.00006 -0.00012
F24 0.00033 0.00002 0.00033
F25 -0.00394 -0.03350 -0.01285
F26 -0.00206 -0.00117 0.00326
F27 -0.00004 0.00005 0.00214
F28 0.00030 -0.00018 0.00006
Fe1 0.00081 0.00035 0.00028
Fe2 -0.00032 -0.00008 -0.00054
Fe3 -0.02421 -0.01962 0.02793
Fe4 -0.00107 0.00014 -0.00909
Fe5 0.00012 0.00004 0.00008
Fe6 -0.00265 -0.00040 -0.00796
Fe7 -0.07312 -0.01562 0.05804
Fe8 -0.00015 0.00001 -0.00083
Fe9 0.00003 -0.00003 -0.00038
Fe10 0.00072 -0.00105 -0.00942
Pd1 0.00050 -0.00026 -0.00043
Pd2 -0.00011 0.00071 -0.00038
Pd3 -0.00012 0.00089 -0.00024
Pd4 0.00036 -0.00020 -0.00025
Pd5 -0.00027 -0.00030 0.00001
Pd6 0.00025 -0.00009 -0.00105
Pd7 -0.00030 -0.00015 -0.00051
Pd8 -0.00003 0.00018 -0.00024

F4 moved by 0.00719 0.01316 0.00019; energy -125638.224068
O1 -0.00006 0.00006 0.00038
O2 -0.00052 -0.00025 0.00053
O3 -0.00040 0.00032 -0.00416
O4 -0.00319 0.00134 -0.01678
F1 0.00007 -0.00004 -0.00015
F2 0.00185 0.00138 -0.00276
F3 -0.00027 -0.00200 -0.00329
F4 -0.13023 -0.09540 0.07941
F5 0.00013 -0.00004 -0.00015
F6 0.00003 0.00004 0.00017
F7 0.00040 -0.00177 -0.00320
F8 0.02990 -0.00990 0.01126
F9 -0.00014 0.00013 -0.00027
F10 0.00001 0.00012 -0.00008
F11 0.00012 0.00005 -0.00039
F12 -0.00008 0.00004 0.00016
F13 -0.00169 0.00087 -0.00271
F14 0.00438 0.00793 0.00319
F15 -0.00028 0.00017 -0.00005
F16 -0.00183 0.00121 -0.00254
F17 0.00002 -0.00007 0.00002
F18 -0.00135 -0.00505 -0.00020
F19 -0.00328 0.00598 -0.01455
F20 -0.00033 -0.00001 -0.00029
F21 0.00694 0.00269 -0.00338
F22 -0.00006 -0.00011 -0.00009
F23 0.00010 -0.00017 -0.00037
F24 0.00049 0.00007 -0.00028
F25 0.01361 0.04818 0.01529
F26 0.00191 0.00101 -0.00257
F27 0.00053 0.00064 -0.00206
F28 0.00019 -0.00007 -0.00015
Fe1 0.00032 0.00001 0.00048
Fe2 -0.00077 -0.00027 -0.00025
Fe3 0.03200 0.03351 -0.03507
Fe4 0.00019 -0.00090 0.00811
Fe5 0.00015 0.00000 0.00081
Fe6 0.00368 -0.00429 0.00765
Fe7 0.04859 0.01402 -0.04252
Fe8 -0.00012 -0.00006 -0.00011
Fe9 -0.00003 0.00003 0.00036
Fe10 -0.00083 0.00092 0.00818
Pd1 -0.00049 0.00060 0.00040
Pd2 0.00008 -0.00044 0.00034
Pd3 0.00027 -0.00135 0.00040
Pd4 -0.00056 0.00034 0.00027
Pd5 0.00041 0.00030 0.00013
Pd6 -0.00003 -0.00027 0.00102
Pd7 0.00022 0.00026 0.00050
Pd8 -0.00008 0.00024 -0.00063

F4 moved by -0.00719 -0.01316 -0.00019; energy -125638.224049
O1 0.00054 0.00015 -0.00044
O2 0.00004 0.00004 -0.00048
O3 0.00081 0.00001 0.00412
O4 0.00291 -0.00154 0.01694
F1 0.00006 0.00011 0.00010
F2 -0.00179 -0.00157 0.00286
F3 0.00016 0.00226 0.00360
F4 0.13074 0.09897 -0.08089
F5 -0.00001 -0.00012 0.00008
F6 -0.00014 -0.00006 0.00041
F7 -0.00041 0.00233 0.00310
F8 -0.03013 0.01025 -0.01176
F9 -0.00002 0.00007 -0.00002
F10 -0.00013 0.00004 0.00016
F11 -0.00001 -0.00003 -0.00019
F12 -0.00011 0.00019 0.00034
F13 0.00183 -0.00115 0.00324
F14 -0.00500 -0.00870 -0.00313
F15 -0.00020 0.00008 0.00015
F16 0.00196 -0.00113 0.00251
F17 0.00014 -0.00014 0.00027
F18 0.00132 0.00486 0.00003
F19 0.00305 -0.00612 0.01448
F20 -0.00052 -0.00010 0.00026
F21 -0.00689 -0.00247 0.00327
F22 -0.00007 0.00004 0.00015
F23 0.00008 -0.00005 -0.00013
F24 0.00035 0.00004 0.00031
F25 -0.01362 -0.04924 -0.01548
F26 -0.00198 -0.00111 0.00317
F27 -0.00003 0.00006 0.00209
F28 0.00030 -0.00019 0.00005
Fe1 0.00081 0.00035 0.00028
Fe2 -0.00036 -0.00009 -0.00053
Fe3 -0.03555 -0.03636 0.03956
Fe4 -0.00105 0.00009 -0.00891
Fe5 0.00012 0.00004 0.00009
Fe6 -0.00369 0.00427 -0.00774
Fe7 -0.04425 -0.01322 0.04078
Fe8 -0.00015 0.00001 -0.00081
Fe9 0.00003 -0.00003 -0.00036
Fe10 0.00065 -0.00114 -0.00916
Pd1 0.00071 -0.00075 -0.00042
Pd2 -0.00011 0.00070 -0.00038
Pd3 -0.00023 0.00108 -0.00036
Pd4 0.00034 -0.00020 -0.00024
Pd5 -0.00034 -0.00042 -0.00012
Pd6 0.00025 -0.00009 -0.00103
Pd7 -0.00030 -0.00014 -0.00050
Pd8 -0.00014 0.00013 0.00062

F4 moved by 0.00146 0.00088 0.01490; energy -125638.224550
O1 0.00091 0.00029 -0.00045
O2 0.00016 0.00009 -0.00072
O3 0.00104 -0.00007 0.00577
O4 -0.00088 -0.00924 0.02327
F1 0.00006 0.00016 0.00015
F2 -0.00224 -0.00186 0.00402
F3 0.00017 0.00271 0.00447
F4 0.06909 0.03317 -0.09015
F5 -0.00003 -0.00013 0.00012
F6 -0.00019 -0.00009 0.00046
F7 -0.00053 0.00320 0.00436
F8 -0.00713 0.00437 -0.01261
F9 0.00000 0.00006 0.00002
F10 -0.00018 0.00001 0.00021
F11 -0.00002 -0.00004 -0.00016
F12 -0.00011 0.00024 0.00040
F13 0.00253 -0.00157 0.00442
F14 -0.00104 0.00200 0.00034
F15 -0.00020 0.00008 0.00017
F16 0.00220 -0.00114 0.00395
F17 0.00019 -0.00016 0.00033
F18 -0.00728 0.00775 0.00386
F19 -0.00068 -0.01051 0.01694
F20 -0.00055 -0.00011 0.00036
F21 -0.00079 -0.00191 0.00255
F22 -0.00007 0.00006 0.00019
F23 0.00008 -0.00004 -0.00010
F24 0.00032 0.00001 0.00037
F25 0.00137 -0.00625 -0.01247
F26 -0.00277 -0.00159 0.00434
F27 -0.00015 -0.00006 0.00291
F28 0.00033 -0.00021 0.00010
Fe1 0.00090 0.00041 0.00025
Fe2 -0.00025 -0.00003 -0.00053
Fe3 -0.01651 -0.01450 0.03195
Fe4 -0.00127 0.00030 -0.01221
Fe5 0.00012 0.00005 -0.00004
Fe6 -0.00397 0.00326 -0.01062
Fe7 -0.03281 -0.00837 0.04533
Fe8 -0.00016 0.00002 -0.00097
Fe9 0.00004 -0.00004 -0.00051
Fe10 0.00063 -0.00120 -0.01316
Pd1 0.00111 -0.00121 -0.00118
Pd2 -0.00014 0.00092 -0.00053
Pd3 -0.00097 0.00210 -0.00090
Pd4 0.00052 -0.00030 -0.00036
Pd5 -0.00076 -0.00052 -0.00128
Pd6 0.00030 -0.00006 -0.00144
Pd7 -0.00040 -0.00022 -0.00071
Pd8 0.00004 0.00016 -0.00052

F4 moved by -0.00146 -0.00088 -0.01490; energy -125638.224560
O1 -0.00045 -0.00008 0.00048
O2 -0.00061 -0.00030 0.00068
O3 -0.00065 0.00037 -0.00576
O4 0.00043 0.00862 -0.02272
F1 0.00007 -0.00007 -0.00021
F2 0.00230 0.00168 -0.00393
F3 -0.00027 -0.00246 -0.00415
F4 -0.06984 -0.03294 0.08951
F5 0.00017 -0.00002 -0.00021
F6 0.00004 0.00006 0.00014
F7 0.00054 -0.00264 -0.00445
F8 0.00700 -0.00407 0.01199
F9 -0.00018 0.00015 -0.00033
F10 0.00004 0.00014 -0.00013
F11 0.00016 0.00007 -0.00045
F12 -0.00007 0.00001 0.00011
F13 -0.00239 0.00129 -0.00388
F14 0.00059 -0.00259 -0.00038
F15 -0.00031 0.00019 -0.00010
F16 -0.00206 0.00121 -0.00399
F17 -0.00001 -0.00005 -0.00003
F18 0.00750 -0.00807 -0.00412
F19 0.00066 0.01076 -0.01736
F20 -0.00027 0.00002 -0.00040
F21 0.00065 0.00211 -0.00263
F22 -0.00006 -0.00015 -0.00015
F23 0.00011 -0.00021 -0.00043
F24 0.00050 0.00008 -0.00034
F25 -0.00137 0.00575 0.01266
F26 0.00269 0.00148 -0.00374
F27 0.00062 0.00074 -0.00287
F28 0.00018 -0.00006 -0.00019
Fe1 0.00021 -0.00006 0.00054
Fe2 -0.00085 -0.00032 -0.00022
Fe3 0.01661 0.01464 -0.03114
Fe4 0.00042 -0.00111 0.01146
Fe5 0.00016 -0.00001 0.00099
Fe6 0.00403 -0.00329 0.01056
Fe7 0.03440 0.00902 -0.04451
Fe8 -0.00011 -0.00006 0.00005
Fe9 -0.00004 0.00004 0.00052
Fe10 -0.00081 0.00098 0.01221
Pd1 -0.00088 0.00104 0.00116
Pd2 0.00012 -0.00066 0.00048
Pd3 0.00098 -0.00232 0.00094
Pd4 -0.00074 0.00045 0.00037
Pd5 0.00083 0.00039 0.00129
Pd6 -0.00008 -0.00030 0.00142
Pd7 0.00033 0.00034 0.00069
Pd8 -0.00026 0.00020 0.00055

F7 moved by 0.01500 0.00014 0.00019; energy -125638.224856
O1 0.00020 0.00008 0.00005
O2 -0.00028 -0.00003 0.00001
O3 -0.00073 0.00161 0.00109
O4 -0.00031 -0.00014 -0.00064
F1 0.00007 0.00001 -0.00006
F2 0.00625 -0.00614 -0.00857
F3 0.00584 0.00020 0.00065
F4 0.00038 0.00025 -0.00079
F5 0.00008 -0.00007 -0.00007
F6 -0.00004 0.00000 0.00027
F7 -0.04078 0.00939 0.02403
F8 -0.00037 0.00031 -0.00075
F9 -0.00010 0.00011 -0.00018
F10 -0.00004 0.00009 0.00001
F11 0.00008 0.00002 -0.00032
F12 -0.00009 0.00010 0.00022
F13 0.00493 -0.01236 0.00405
F14 -0.00021 -0.00030 -0.00035
F15 -0.00026 0.00015 0.00001
F16 0.00278 0.00423 0.00731
F17 0.00006 -0.00009 0.00011
F18 0.00044 -0.00038 -0.00075
F19 -0.00026 0.00042 -0.00091
F20 -0.00041 -0.00002 -0.00009
F21 0.00028 0.00008 -0.00043
F22 -0.00006 -0.00005 0.00000
F23 0.00010 -0.00013 -0.00027
F24 0.00045 0.00007 -0.00003
F25 0.00003 -0.00065 -0.00043
F26 0.00435 0.01387 0.00020
F27 0.00695 -0.00020 -0.01378
F28 0.00023 -0.00012 -0.00008
Fe1 0.00049 0.00015 0.00044
Fe2 -0.00060 -0.00020 -0.00034
Fe3 0.00053 0.00030 0.00173
Fe4 0.00906 -0.01658 -0.01946
Fe5 0.00014 0.00001 0.00055
Fe6 -0.00565 -0.00110 0.00200
Fe7 0.00018 0.00024 0.00206
Fe8 -0.00013 -0.00003 -0.00036
Fe9 -0.00001 0.00001 0.00010
Fe10 0.00654 0.00734 0.00237
Pd1 0.00003 -0.00003 0.00003
Pd2 -0.00019 0.00014 -0.00024
Pd3 0.00003 -0.00022 0.00007
Pd4 0.00027 -0.00007 -0.00009
Pd5 0.00008 -0.00003 0.00008
Pd6 0.00006 -0.00040 0.00145
Pd7 -0.00025 0.00001 -0.00007
Pd8 -0.00013 0.00017 0.00017

F7 moved by -0.01500 -0.00014 -0.00019; energy -125638.224852
O1 0.00029 0.00013 -0.00008
O2 -0.00020 -0.00019 0.00002
O3 0.00118 -0.00129 -0.00111
O4 -0.00011 -0.00019 0.00070
F1 0.00006 0.00005 0.00000
F2 -0.00620 0.00611 0.00881
F3 -0.00593 -0.00012 -0.00027
F4 -0.00032 -0.00016 0.00021
F5 0.00004 -0.00009 -0.00001
F6 -0.00008 -0.00002 0.00032
F7 0.04146 -0.00867 -0.02450
F8 0.00024 -0.00003 0.00024
F9 -0.00007 0.00009 -0.00011
F10 -0.00008 0.00007 0.00007
F11 0.00004 0.00000 -0.00027
F12 -0.00009 0.00013 0.00028
F13 -0.00474 0.01215 -0.00358
F14 -0.00030 -0.00040 0.00032
F15 -0.00022 0.00011 0.00008
F16 -0.00271 -0.00408 -0.00730
F17 0.00010 -0.00011 0.00018
F18 -0.00034 0.00014 0.00046
F19 0.00014 -0.00050 0.00097
F20 -0.00044 -0.00010 0.00005
F21 -0.00036 0.00011 0.00036
F22 -0.00007 -0.00001 0.00006
F23 0.00008 -0.00009 -0.00023
F24 0.00041 0.00005 0.00007
F25 -0.00003 0.00011 0.00055
F26 -0.00435 -0.01391 0.00037
F27 -0.00640 0.00089 0.01354
F28 0.00026 -0.00014 -0.00002
Fe1 0.00064 0.00021 0.00034
Fe2 -0.00052 -0.00016 -0.00044
Fe3 0.00032 0.00050 -0.00099
Fe4 -0.01053 0.01629 0.01932
Fe5 0.00013 0.00004 0.00037
Fe6 0.00568 0.00108 -0.00206
Fe7 -0.00001 -0.00002 -0.00117
Fe8 -0.00014 -0.00002 -0.00055
Fe9 0.00001 -0.00001 -0.00010
Fe10 -0.00694 -0.00841 -0.00353
Pd1 0.00018 -0.00012 -0.00006
Pd2 0.00016 0.00012 0.00021
Pd3 0.00000 -0.00003 -0.00004
Pd4 -0.00049 0.00022 0.00012
Pd5 -0.00001 -0.00009 -0.00008
Pd6 0.00016 0.00004 -0.00143
Pd7 0.00017 0.00011 0.00007
Pd8 -0.00009 0.00020 -0.00017

F7 moved by 0.00719 0.01316 0.00019; energy -125638.223949
O1 0.00049 0.00023 -0.00051
O2 -0.00015 -0.00013 -0.00046
O3 0.00330 0.00126 0.00759
O4 0.00035 -0.00030 0.00383
F1 0.00006 0.00009 0.00006
F2 -0.00927 -0.00034 0.00613
F3 0.00123 0.00931 0.00121
F4 -0.00174 -0.00090 0.00232
F5 0.00002 -0.00011 0.00004
F6 -0.00010 -0.00004 0.00037
F7 -0.00898 -0.17919 -0.08028
F8 0.00154 -0.00078 0.00248
F9 -0.00004 0.00008 -0.00006
F10 -0.00011 0.00005 0.00012
F11 0.00001 -0.00002 -0.00021
F12 -0.00010 0.00016 0.00034
F13 -0.02012 0.01817 -0.01484
F14 -0.00050 -0.00061 0.00190
F15 -0.00021 0.00009 0.00012
F16 0.01093 0.00235 0.01545
F17 0.00013 -0.00012 0.00023
F18 0.00035 0.00189 0.00327
F19 0.00194 -0.00116 0.00188
F20 -0.00049 -0.00006 0.00031
F21 -0.00186 -0.00131 0.00259
F22 -0.00007 0.00001 0.00011
F23 0.00008 -0.00007 -0.00019
F24 0.00033 0.00001 0.00025
F25 -0.00038 0.00158 0.00293
F26 0.03109 0.03925 -0.01003
F27 -0.00066 -0.00381 -0.00422
F28 0.00027 -0.00016 0.00002
Fe1 0.00076 0.00030 0.00032
Fe2 -0.00034 -0.00002 -0.00041
Fe3 -0.00016 0.00085 -0.00745
Fe4 -0.00720 0.03197 0.04397
Fe5 0.00012 0.00005 0.00022
Fe6 -0.00417 0.00515 -0.00656
Fe7 0.00093 -0.00107 -0.00730
Fe8 -0.00015 -0.00001 -0.00071
Fe9 0.00002 -0.00002 -0.00025
Fe10 0.00227 0.07726 0.03784
Pd1 0.00052 -0.00032 -0.00025
Pd2 0.00024 0.00082 -0.00047
Pd3 -0.00007 0.00039 -0.00031
Pd4 0.00036 -0.00022 -0.00025
Pd5 -0.00020 -0.00025 -0.00045
Pd6 -0.00003 -0.00038 0.00055
Pd7 -0.00025 -0.00019 -0.00027
Pd8 0.00002 0.00026 -0.00094

F7 moved by -0.00719 -0.01316 -0.00019; energy -125638.223970
O1 -0.00002 -0.00002 0.00049
O2 -0.00032 -0.00008 0.00047
O3 -0.00293 -0.00095 -0.00770
O4 -0.00075 -0.00002 -0.00378
F1 0.00007 -0.00001 -0.00011
F2 0.00925 0.00000 -0.00604
F3 -0.00143 -0.00883 -0.00086
F4 0.00180 0.00099 -0.00289
F5 0.00011 -0.00005 -0.00012
F6 -0.00002 0.00002 0.00023
F7 0.00854 0.17369 0.07968
F8 -0.00167 0.00106 -0.00298
F9 -0.00013 0.00013 -0.00023
F10 -0.00002 0.00011 -0.00004
F11 0.00012 0.00004 -0.00038
F12 -0.00008 0.00008 0.00017
F13 0.02004 -0.01836 0.01514
F14 0.00000 -0.00009 -0.00191
F15 -0.00028 0.00017 -0.00002
F16 -0.01059 -0.00233 -0.01512
F17 0.00004 -0.00008 0.00006
F18 -0.00024 -0.00212 -0.00354
F19 -0.00204 0.00108 -0.00182
F20 -0.00035 -0.00004 -0.00034
F21 0.00176 0.00149 -0.00265
F22 -0.00006 -0.00009 -0.00006
F23 0.00011 -0.00016 -0.00032
F24 0.00051 0.00009 -0.00021
F25 0.00038 -0.00212 -0.00280
F26 -0.03112 -0.03979 0.01032
F27 0.00102 0.00452 0.00446
F28 0.00023 -0.00010 -0.00011
Fe1 0.00037 0.00006 0.00046
Fe2 -0.00078 -0.00034 -0.00037
Fe3 0.00101 -0.00005 0.00815
Fe4 0.00737 -0.03470 -0.04732
Fe5 0.00014 0.00000 0.00070
Fe6 0.00409 -0.00510 0.00653
Fe7 -0.00075 0.00127 0.00818
Fe8 -0.00012 -0.00003 -0.00021
Fe9 -0.00002 0.00002 0.00025
Fe10 -0.00265 -0.06924 -0.03572
Pd1 -0.00030 0.00017 0.00021
Pd2 -0.00026 -0.00056 0.00044
Pd3 0.00010 -0.00064 0.00034
Pd4 -0.00059 0.00038 0.00029
Pd5 0.00027 0.00012 0.00045
Pd6 0.00025 0.00002 -0.00059
Pd7 0.00018 0.00031 0.00028
Pd8 -0.00023 0.00010 0.00093

F7 moved by 0.00146 0.00088 0.01490; energy -125638.224124
O1 0.00070 0.00034 -0.00087
O2 0.00017 0.00006 -0.00091
O3 0.00338 0.00205 0.00913
O4 0.00082 -0.00042 0.00703
F1 0.00006 0.00016 0.00016
F2 -0.01094 0.00661 0.00728
F3 0.00063 0.00168 -0.00028
F4 -0.00328 -0.00185 0.00466
F5 -0.00004 -0.00014 0.00013
F6 -0.00018 -0.00009 0.00045
F7 0.02240 -0.11159 -0.13375
F8 0.00291 -0.00159 0.00477
F9 0.00001 0.00005 0.00003
F10 -0.00018 0.00001 0.00022
F11 -0.00003 -0.00005 -0.00015
F12 -0.00011 0.00022 0.00045
F13 -0.00800 0.00099 -0.01297
F14 -0.00071 -0.00083 0.00349
F15 -0.00019 0.00006 0.00018
F16 0.01234 0.00812 0.01496
F17 0.00019 -0.00016 0.00034
F18 0.00029 0.00271 0.00507
F19 0.00178 -0.00167 0.00563
F20 -0.00054 -0.00014 0.00051
F21 -0.00250 -0.00165 0.00443
F22 -0.00007 0.00008 0.00020
F23 0.00007 -0.00003 -0.00009
F24 0.00025 -0.00003 0.00046
F25 -0.00061 0.00329 0.00538
F26 0.01513 0.01396 -0.01473
F27 -0.01415 -0.00042 0.01417
F28 0.00032 -0.00021 0.00010
Fe1 0.00099 0.00047 0.00025
Fe2 -0.00014 0.00011 -0.00049
Fe3 -0.00060 0.00126 -0.01399
Fe4 -0.01954 0.05694 0.08860
Fe5 0.00011 0.00006 -0.00006
Fe6 -0.00182 0.00461 -0.01135
Fe7 0.00066 -0.00098 -0.01532
Fe8 -0.00016 0.00001 -0.00103
Fe9 0.00004 -0.00004 -0.00055
Fe10 -0.00009 0.01730 0.03591
Pd1 0.00088 -0.00053 -0.00044
Pd2 0.00007 0.00104 -0.00080
Pd3 -0.00014 0.00083 -0.00059
Pd4 0.00060 -0.00028 -0.00037
Pd5 -0.00040 -0.00040 -0.00083
Pd6 0.00007 0.00005 -0.00220
Pd7 -0.00059 -0.00033 -0.00053
Pd8 0.00012 0.00033 -0.00172

F7 moved by -0.00146 -0.00088 -0.01490; energy -125638.224103
O1 -0.00024 -0.00013 0.00086
O2 -0.00063 -0.00027 0.00089
O3 -0.00304 -0.00181 -0.00925
O4 -0.00122 0.00011 -0.00700
F1 0.00007 -0.00009 -0.00023
F2 0.01083 -0.00663 -0.00715
F3 -0.00072 -0.00146 0.00053
F4 0.00337 0.00196 -0.00525
F5 0.00017 -0.00002 -0.00022
F6 0.00005 0.00006 0.00013
F7 -0.02452 0.11664 0.13815
F8 -0.00306 0.00188 -0.00530
F9 -0.00017 0.00015 -0.00035
F10 0.00006 0.00015 -0.00015
F11 0.00015 0.00007 -0.00046
F12 -0.00007 0.00001 0.00005
F13 0.00834 -0.00144 0.01372
F14 0.00023 0.00014 -0.00352
F15 -0.00030 0.00020 -0.00012
F16 -0.01188 -0.00773 -0.01460
F17 -0.00003 -0.00004 -0.00005
F18 -0.00018 -0.00299 -0.00537
F19 -0.00194 0.00161 -0.00556
F20 -0.00029 0.00004 -0.00057
F21 0.00245 0.00185 -0.00452
F22 -0.00006 -0.00015 -0.00016
F23 0.00011 -0.00021 -0.00044
F24 0.00058 0.00013 -0.00043
F25 0.00061 -0.00386 -0.00528
F26 -0.01531 -0.01416 0.01548
F27 0.01503 0.00114 -0.01436
F28 0.00018 -0.00005 -0.00021
Fe1 0.00013 -0.00011 0.00056
Fe2 -0.00098 -0.00046 -0.00022
Fe3 0.00144 -0.00046 0.01470
Fe4 0.02031 -0.06350 -0.09428
Fe5 0.00016 -0.00001 0.00102
Fe6 0.00178 -0.00455 0.01143
Fe7 -0.00050 0.00120 0.01625
Fe8 -0.00011 -0.00006 0.00015
Fe9 -0.00004 0.00004 0.00058
Fe10 -0.00015 -0.01650 -0.03689
Pd1 -0.00065 0.00038 0.00043
Pd2 -0.00009 -0.00079 0.00077
Pd3 0.00017 -0.00109 0.00063
Pd4 -0.00084 0.00043 0.00041
Pd5 0.00047 0.00028 0.00085
Pd6 0.00015 -0.00041 0.00221
Pd7 0.00052 0.00046 0.00053
Pd8 -0.00034 0.00003 0.00173

F8 moved by 0.01500 0.00014 0.00019; energy -125638.224067
O1 0.00010 0.00000 -0.00066
O2 0.00003 0.00003 -0.00049
O3 0.00078 0.00001 0.00393
O4 0.00472 0.00016 0.00723
F1 0.00006 0.00010 0.00007
F2 -0.00191 -0.00139 0.00301
F3 0.00010 0.00217 0.00332
F4 0.04809 0.00824 -0.01286
F5 0.00001 -0.00011 0.00005
F6 -0.00012 -0.00005 0.00039
F7 -0.00037 0.00230 0.00293
F8 -0.14596 0.08011 -0.07352
F9 -0.00003 0.00007 -0.00005
F10 -0.00012 0.00005 0.00013
F11 0.00001 -0.00002 -0.00021
F12 -0.00010 0.00016 0.00033
F13 0.00176 -0.00112 0.00313
F14 -0.00453 -0.00543 -0.00008
F15 -0.00022 0.00010 0.00012
F16 0.00198 -0.00093 0.00278
F17 0.00013 -0.00013 0.00025
F18 0.00089 0.00932 0.00843
F19 0.00558 -0.00338 0.00522
F20 -0.00051 -0.00009 0.00023
F21 -0.00503 -0.00070 0.00031
F22 -0.00007 0.00002 0.00013
F23 0.00008 -0.00007 -0.00016
F24 0.00031 0.00007 0.00033
F25 0.00515 -0.02583 -0.00737
F26 -0.00192 -0.00110 0.00305
F27 -0.00002 0.00007 0.00199
F28 0.00028 -0.00017 0.00003
Fe1 0.00080 0.00034 0.00034
Fe2 -0.00032 -0.00013 -0.00048
Fe3 0.06658 -0.05866 0.03394
Fe4 -0.00103 0.00010 -0.00846
Fe5 0.00012 0.00004 0.00016
Fe6 -0.00187 0.00006 -0.00771
Fe7 0.02549 -0.00366 0.04064
Fe8 -0.00015 0.00000 -0.00074
Fe9 0.00002 -0.00002 -0.00029
Fe10 0.00058 -0.00092 -0.00895
Pd1 0.00087 -0.00015 0.00108
Pd2 -0.00010 0.00067 -0.00036
Pd3 0.00010 0.00049 -0.00010
Pd4 0.00032 -0.00018 -0.00022
Pd5 -0.00033 -0.00016 0.00027
Pd6 0.00024 -0.00010 -0.00097
Pd7 -0.00028 -0.00013 -0.00047
Pd8 -0.00019 -0.00003 0.00028

F8 moved by -0.01500 -0.00014 -0.00019; energy -125638.224085
O1 0.00038 0.00022 0.00062
O2 -0.00050 -0.00024 0.00052
O3 -0.00037 0.00031 -0.00397
O4 -0.00499 -0.00049 -0.00696
F1 0.00007 -0.00002 -0.00013
F2 0.00198 0.00120 -0.00292
F3 -0.00021 -0.00192 -0.00301
F4 -0.04794 -0.00816 0.01199
F5 0.00012 -0.00005 -0.00014
F6 0.00000 0.00002 0.00020
F7 0.00037 -0.00174 -0.00303
F8 0.14269 -0.07555 0.07465
F9 -0.00013 0.00013 -0.00025
F10 -0.00001 0.00011 -0.00005
F11 0.00011 0.00005 -0.00038
F12 -0.00009 0.00007 0.00018
F13 -0.00162 0.00084 -0.00260
F14 0.00390 0.00487 -0.00004
F15 -0.00028 0.00017 -0.00003
F16 -0.00184 0.00100 -0.00283
F17 0.00003 -0.00007 0.00005
F18 -0.00069 -0.00962 -0.00871
F19 -0.00577 0.00334 -0.00521
F20 -0.00033 -0.00001 -0.00026
F21 0.00494 0.00082 -0.00023
F22 -0.00006 -0.00010 -0.00007
F23 0.00010 -0.00016 -0.00036
F24 0.00053 0.00003 -0.00030
F25 -0.00506 0.02533 0.00739
F26 0.00184 0.00100 -0.00246
F27 0.00051 0.00062 -0.00196
F28 0.00021 -0.00009 -0.00013
Fe1 0.00033 0.00002 0.00044
Fe2 -0.00081 -0.00023 -0.00030
Fe3 -0.06089 0.05421 -0.03131
Fe4 0.00017 -0.00091 0.00768
Fe5 0.00014 0.00001 0.00075
Fe6 0.00194 -0.00005 0.00767
Fe7 -0.02725 0.00478 -0.04311
Fe8 -0.00012 -0.00005 -0.00017
Fe9 -0.00002 0.00002 0.00029
Fe10 -0.00075 0.00071 0.00802
Pd1 -0.00064 -0.00001 -0.00113
Pd2 0.00007 -0.00041 0.00032
Pd3 -0.00007 -0.00072 0.00011
Pd4 -0.00054 0.00033 0.00026
Pd5 0.00039 0.00004 -0.00028
Pd6 -0.00002 -0.00027 0.00097
Pd7 0.00021 0.00025 0.00047
Pd8 -0.00003 0.00039 -0.00026

F8 moved by 0.00719 0.01316 0.00019; energy -125638.224795
O1 0.00025 0.00003 -0.00007
O2 -0.00024 -0.00011 0.00001
O3 0.00020 0.00016 -0.00006
O4 0.00014 -0.00100 -0.00078
F1 0.00006 0.00003 -0.00004
F2 -0.00018 -0.00017 0.00028
F3 0.00013 0.00023 0.00002
F4 0.01596 -0.00214 -0.00160
F5 0.00007 -0.00007 -0.00005
F6 -0.00004 0.00000 0.00027
F7 0.00000 0.00028 -0.00008
F8 -0.00162 -0.05463 0.00013
F9 -0.00009 0.00011 -0.00016
F10 -0.00005 0.00008 0.00003
F11 0.00007 0.00001 -0.00031
F12 -0.00007 0.00010 0.00027
F13 0.00006 -0.00014 0.00025
F14 -0.00256 0.01344 -0.00906
F15 -0.00025 0.00013 0.00004
F16 0.00040 0.00020 0.00013
F17 0.00008 -0.00010 0.00013
F18 0.00360 0.00631 0.01041
F19 0.00055 0.00007 0.00033
F20 -0.00043 -0.00006 -0.00003
F21 0.00068 0.00142 -0.00752
F22 -0.00006 -0.00004 0.00001
F23 0.00009 -0.00012 -0.00026
F24 0.00048 0.00003 -0.00005
F25 -0.00854 0.01153 -0.00290
F26 -0.00002 -0.00005 0.00027
F27 0.00025 0.00035 0.00000
F28 0.00023 -0.00011 -0.00007
Fe1 0.00056 0.00018 0.00042
Fe2 -0.00064 -0.00015 -0.00037
Fe3 -0.01897 0.02387 -0.00680
Fe4 -0.00042 -0.00040 -0.00030
Fe5 0.00014 0.00002 0.00050
Fe6 -0.00157 -0.00374 -0.00046
Fe7 0.01245 0.00451 0.01633
Fe8 -0.00013 -0.00004 -0.00042
Fe9 0.00000 0.00000 0.00004
Fe10 -0.00004 0.00002 -0.00034
Pd1 -0.00007 -0.00013 0.00018
Pd2 -0.00001 0.00012 -0.00001
Pd3 0.00007 -0.00009 0.00002
Pd4 -0.00011 0.00008 0.00002
Pd5 -0.00001 -0.00008 0.00010
Pd6 0.00011 -0.00018 0.00001
Pd7 -0.00003 0.00006 0.00001
Pd8 -0.00042 0.00020 0.00153

F8 moved by -0.00719 -0.01316 -0.00019; energy -125638.224797
O1 0.00024 0.00019 0.00003
O2 -0.00024 -0.00010 0.00003
O3 0.00021 0.00016 0.00002
O4 -0.00057 0.00067 0.00079
F1 0.00006 0.00004 -0.00002
F2 0.00026 -0.00002 -0.00020
F3 -0.00023 0.00002 0.00028
F4 -0.01586 0.00222 0.00095
F5 0.00005 -0.00008 -0.00003
F6 -0.00007 -0.00002 0.00031
F7 0.00000 0.00027 -0.00003
F8 0.00114 0.05432 -0.00103
F9 -0.00007 0.00010 -0.00013
F10 -0.00007 0.00007 0.00005
F11 0.00005 0.00000 -0.00028
F12 -0.00011 0.00013 0.00024
F13 0.00008 -0.00014 0.00027
F14 0.00219 -0.01444 0.00928
F15 -0.00024 0.00012 0.00006
F16 -0.00028 -0.00013 -0.00018
F17 0.00009 -0.00011 0.00016
F18 -0.00355 -0.00662 -0.01095
F19 -0.00063 -0.00018 -0.00023
F20 -0.00043 -0.00006 0.00000
F21 -0.00082 -0.00130 0.00743
F22 -0.00006 -0.00003 0.00004
F23 0.00009 -0.00011 -0.00024
F24 0.00037 0.00009 0.00008
F25 0.00838 -0.01196 0.00291
F26 -0.00005 -0.00005 0.00032
F27 0.00024 0.00035 0.00004
F28 0.00026 -0.00015 -0.00003
Fe1 0.00057 0.00018 0.00035
Fe2 -0.00048 -0.00020 -0.00041
Fe3 0.01972 -0.02229 0.00753
Fe4 -0.00044 -0.00041 -0.00048
Fe5 0.00013 0.00003 0.00042
Fe6 0.00157 0.00378 0.00047
Fe7 -0.01173 -0.00412 -0.01478
Fe8 -0.00013 -0.00001 -0.00049
Fe9 0.00000 0.00000 -0.00004
Fe10 -0.00013 -0.00024 -0.00059
Pd1 0.00028 -0.00002 -0.00024
Pd2 -0.00002 0.00014 -0.00002
Pd3 -0.00005 -0.00017 0.00001
Pd4 -0.00010 0.00007 0.00001
Pd5 0.00008 -0.00004 -0.00011
Pd6 0.00011 -0.00018 -0.00002
Pd7 -0.00004 0.00006 -0.00001
Pd8 0.00020 0.00016 -0.00156

F8 moved by 0.00146 0.00088 0.01490; energy -125638.224194
O1 0.00079 0.00048 -0.00090
O2 0.00022 0.00013 -0.00077
O3 0.00119 -0.00010 0.00674
O4 0.00187 -0.00126 0.00150
F1 0.00006 0.00018 0.00021
F2 -0.00316 -0.00206 0.00490
F3 -0.00023 0.00351 0.00569
F4 0.01779 0.00613 -0.01505
F5 -0.00006 -0.00015 0.00018
F6 -0.00016 -0.00008 0.00047
F7 -0.00061 0.00373 0.00502
F8 -0.07938 0.04281 -0.12271
F9 0.00003 0.00004 0.00009
F10 -0.00020 0.00000 0.00027
F11 -0.00006 -0.00007 -0.00010
F12 -0.00008 0.00020 0.00055
F13 0.00297 -0.00181 0.00515
F14 0.00075 -0.01096 -0.00012
F15 -0.00017 0.00005 0.00024
F16 0.00326 -0.00199 0.00489
F17 0.00021 -0.00016 0.00039
F18 0.00514 0.01337 0.01222
F19 0.00495 -0.00351 0.00558
F20 -0.00058 -0.00012 0.00045
F21 -0.00807 -0.00909 0.01801
F22 -0.00007 0.00010 0.00026
F23 0.00007 0.00000 -0.00003
F24 0.00029 0.00007 0.00034
F25 0.00391 -0.02012 -0.01315
F26 -0.00326 -0.00185 0.00500
F27 -0.00021 -0.00013 0.00339
F28 0.00031 -0.00019 0.00014
Fe1 0.00096 0.00043 0.00011
Fe2 -0.00017 0.00011 -0.00056
Fe3 0.01052 -0.01214 0.03488
Fe4 -0.00145 0.00046 -0.01413
Fe5 0.00011 0.00006 -0.00023
Fe6 0.00105 0.00285 -0.01352
Fe7 0.03989 -0.00741 0.08325
Fe8 -0.00018 -0.00001 -0.00118
Fe9 0.00005 -0.00005 -0.00069
Fe10 0.00102 -0.00164 -0.01503
Pd1 0.00096 -0.00032 0.00206
Pd2 -0.00016 0.00106 -0.00058
Pd3 0.00006 0.00043 0.00015
Pd4 0.00063 -0.00037 -0.00038
Pd5 -0.00065 -0.00044 -0.00005
Pd6 0.00034 -0.00004 -0.00166
Pd7 -0.00046 -0.00027 -0.00079
Pd8 -0.00004 0.00014 -0.00050

F8 moved by -0.00146 -0.00088 -0.01490; energy -125638.224168
O1 -0.00033 -0.00027 0.00094
O2 -0.00068 -0.00034 0.00076
O3 -0.00079 0.00041 -0.00676
O4 -0.00223 0.00091 -0.00162
F1 0.00007 -0.00011 -0.00026
F2 0.00326 0.00189 -0.00485
F3 0.00012 -0.00329 -0.00544
F4 -0.01803 -0.00610 0.01468
F5 0.00020 0.00000 -0.00026
F6 0.00003 0.00006 0.00013
F7 0.00061 -0.00319 -0.00515
F8 0.08459 -0.04417 0.12899
F9 -0.00020 0.00016 -0.00038
F10 0.00007 0.00016 -0.00018
F11 0.00019 0.00009 -0.00049
F12 -0.00010 0.00004 -0.00003
F13 -0.00284 0.00153 -0.00465
F14 -0.00123 0.01025 -0.00008
F15 -0.00033 0.00022 -0.00014
F16 -0.00316 0.00208 -0.00497
F17 -0.00004 -0.00004 -0.00009
F18 -0.00518 -0.01398 -0.01279
F19 -0.00514 0.00347 -0.00560
F20 -0.00024 0.00003 -0.00048
F21 0.00823 0.00954 -0.01864
F22 -0.00006 -0.00018 -0.00020
F23 0.00011 -0.00024 -0.00048
F24 0.00053 0.00003 -0.00030
F25 -0.00391 0.01974 0.01343
F26 0.00320 0.00175 -0.00444
F27 0.00068 0.00081 -0.00338
F28 0.00018 -0.00007 -0.00023
Fe1 0.00015 -0.00009 0.00063
Fe2 -0.00094 -0.00046 -0.00022
Fe3 -0.00942 0.01281 -0.03428
Fe4 0.00061 -0.00127 0.01350
Fe5 0.00017 -0.00002 0.00114
Fe6 -0.00107 -0.00290 0.01357
Fe7 -0.04503 0.00948 -0.08841
Fe8 -0.00010 -0.00003 0.00025
Fe9 -0.00005 0.00005 0.00068
Fe10 -0.00121 0.00143 0.01421
Pd1 -0.00074 0.00017 -0.00206
Pd2 0.00014 -0.00081 0.00057
Pd3 -0.00003 -0.00069 -0.00012
Pd4 -0.00086 0.00052 0.00043
Pd5 0.00071 0.00031 0.00006
Pd6 -0.00012 -0.00033 0.00168
Pd7 0.00039 0.00040 0.00081
Pd8 -0.00018 0.00023 0.00052

F14 moved by 0.01500 0.00014 0.00019; energy -125638.224385
O1 0.00018 -0.00002 -0.00064
O2 -0.00028 -0.00015 -0.00008
O3 0.00011 0.00017 -0.00056
O4 0.01938 0.00982 0.01973
F1 0.00007 -0.00004 -0.00017
F2 0.00020 0.00005 -0.00029
F3 -0.00006 -0.00010 -0.00026
F4 0.00347 0.00371 -0.00163
F5 0.00014 -0.00003 -0.00017
F6 -0.00002 0.00005 0.00021
F7 0.00005 -0.00001 -0.00048
F8 -0.00435 -0.00029 0.00112
F9 -0.00016 0.00014 -0.00029
F10 0.00001 0.00013 -0.00009
F11 0.00014 0.00006 -0.00042
F12 -0.00009 0.00008 0.00021
F13 -0.00017 0.00000 -0.00014
F14 -0.10343 -0.07705 0.04037
F15 -0.00032 0.00019 -0.00009
F16 -0.00004 0.00017 -0.00047
F17 0.00002 -0.00007 0.00000
F18 0.00023 -0.00093 0.00045
F19 -0.00073 0.00008 -0.00076
F20 -0.00039 -0.00004 -0.00013
F21 0.00076 0.00005 -0.00050
F22 -0.00006 -0.00012 -0.00011
F23 0.00010 -0.00020 -0.00039
F24 -0.00138 0.00040 -0.00084
F25 0.00675 -0.00484 -0.01499
F26 0.00023 0.00011 -0.00010
F27 0.00029 0.00039 -0.00028
F28 0.00021 -0.00006 -0.00019
Fe1 0.00053 0.00019 0.00074
Fe2 -0.00113 -0.00036 -0.00024
Fe3 0.07329 0.06422 -0.04727
Fe4 -0.00036 -0.00048 0.00075
Fe5 0.00015 -0.00001 0.00087
Fe6 0.00007 -0.00063 0.00055
Fe7 -0.00082 0.00568 0.00081
Fe8 -0.00011 -0.00010 -0.00006
Fe9 -0.00002 0.00003 0.00042
Fe10 -0.00012 -0.00002 0.00081
Pd1 0.00151 0.00057 -0.00012
Pd2 0.00000 0.00003 0.00004
Pd3 0.00213 0.00134 0.00094
Pd4 -0.00019 0.00012 0.00007
Pd5 -0.00174 -0.00162 -0.00133
Pd6 0.00009 -0.00020 0.00018
Pd7 0.00001 0.00009 0.00009
Pd8 0.00589 -0.00048 0.00474

F14 moved by -0.01500 -0.00014 -0.00019; energy -125638.224413
O1 0.00028 0.00021 0.00060
O2 -0.00020 -0.00006 0.00010
O3 0.00029 0.00014 0.00051
O4 -0.01945 -0.00982 -0.01926
F1 0.00006 0.00012 0.00011
F2 -0.00012 -0.00024 0.00036
F3 -0.00004 0.00034 0.00055
F4 -0.00334 -0.00356 0.00105
F5 -0.00001 -0.00013 0.00009
F6 -0.00010 -0.00007 0.00038
F7 -0.00005 0.00056 0.00037
F8 0.00420 0.00044 -0.00156
F9 -0.00001 0.00006 -0.00001
F10 -0.00013 0.00003 0.00016
F11 -0.00002 -0.00004 -0.00017
F12 -0.00009 0.00015 0.00029
F13 0.00030 -0.00028 0.00066
F14 0.09897 0.07124 -0.03723
F15 -0.00018 0.00007 0.00018
F16 0.00017 -0.00009 0.00041
F17 0.00014 -0.00013 0.00029
F18 -0.00013 0.00068 -0.00075
F19 0.00060 -0.00015 0.00081
F20 -0.00045 -0.00006 0.00010
F21 -0.00083 0.00014 0.00041
F22 -0.00007 0.00005 0.00017
F23 0.00009 -0.00003 -0.00013
F24 0.00225 -0.00029 0.00092
F25 -0.00671 0.00421 0.01480
F26 -0.00030 -0.00020 0.00069
F27 0.00020 0.00030 0.00030
F28 0.00029 -0.00020 0.00010
Fe1 0.00060 0.00017 0.00005
Fe2 0.00000 0.00000 -0.00053
Fe3 -0.06885 -0.05842 0.04500
Fe4 -0.00050 -0.00033 -0.00150
Fe5 0.00012 0.00006 0.00005
Fe6 -0.00007 0.00062 -0.00053
Fe7 0.00099 -0.00545 0.00008
Fe8 -0.00015 0.00006 -0.00084
Fe9 0.00002 -0.00003 -0.00041
Fe10 -0.00006 -0.00019 -0.00171
Pd1 -0.00124 -0.00075 0.00003
Pd2 -0.00003 0.00022 -0.00007
Pd3 -0.00205 -0.00153 -0.00090
Pd4 -0.00003 0.00003 -0.00003
Pd5 0.00178 0.00147 0.00129
Pd6 0.00013 -0.00017 -0.00017
Pd7 -0.00008 0.00003 -0.00009
Pd8 -0.00622 0.00082 -0.00500

F14 moved by 0.00719 0.01316 0.00019; energy -125638.223944
O1 -0.00006 0.00041 -0.00086
O2 -0.00030 -0.00016 -0.00006
O3 0.00008 0.00018 -0.00080
O4 0.02136 0.00815 0.02237
F1 0.00007 -0.00006 -0.00019
F2 0.00036 0.00012 -0.00050
F3 -0.00005 -0.00024 -0.00048
F4 0.00437 0.00862 0.00035
F5 0.00015 -0.00002 -0.00019
F6 0.00001 0.00005 0.00019
F7 0.00007 -0.00014 -0.00066
F8 -0.00677 0.01656 -0.00957
F9 -0.00017 0.00015 -0.00031
F10 0.00002 0.00013 -0.00011
F11 0.00016 0.00007 -0.00044
F12 -0.00004 -0.00004 0.00014
F13 -0.00028 0.00006 -0.00032
F14 -0.11717 -0.12281 0.04991
F15 -0.00033 0.00020 -0.00011
F16 -0.00022 0.00025 -0.00063
F17 0.00001 -0.00006 -0.00003
F18 -0.00003 -0.00123 -0.00032
F19 -0.00084 0.00027 -0.00086
F20 -0.00039 -0.00004 -0.00016
F21 0.00090 0.00044 -0.00104
F22 -0.00006 -0.00014 -0.00013
F23 0.00010 -0.00022 -0.00041
F24 -0.00027 -0.00161 -0.00052
F25 0.00265 -0.00639 -0.00738
F26 0.00035 0.00017 -0.00027
F27 0.00031 0.00041 -0.00040
F28 0.00018 -0.00008 -0.00017
Fe1 0.00051 0.00018 0.00078
Fe2 -0.00104 -0.00043 -0.00002
Fe3 0.08981 0.08987 -0.06223
Fe4 -0.00032 -0.00051 0.00124
Fe5 0.00015 -0.00002 0.00093
Fe6 -0.00003 -0.00051 0.00123
Fe7 0.00377 0.00145 0.00178
Fe8 -0.00013 -0.00007 0.00001
Fe9 -0.00003 0.00003 0.00049
Fe10 -0.00019 0.00005 0.00131
Pd1 0.00252 0.00164 0.00172
Pd2 0.00000 0.00000 0.00007
Pd3 0.00130 0.00123 0.00004
Pd4 -0.00021 0.00014 0.00008
Pd5 -0.00244 -0.00090 -0.00132
Pd6 0.00008 -0.00020 0.00024
Pd7 0.00003 0.00010 0.00012
Pd8 0.00203 0.00491 0.00751

F14 moved by -0.00719 -0.01316 -0.00019; energy -125638.224010
O1 0.00051 -0.00022 0.00082
O2 -0.00018 -0.00005 0.00009
O3 0.00033 0.00014 0.00074
O4 -0.02126 -0.00838 -0.02178
F1 0.00006 0.00013 0.00013
F2 -0.00027 -0.00030 0.00057
F3 -0.00005 0.00048 0.00075
F4 -0.00417 -0.00853 -0.00110
F5 -0.00003 -0.00013 0.00011
F6 -0.00013 -0.00008 0.00040
F7 -0.00007 0.00068 0.00054
F8 0.00638 -0.01592 0.00880
F9 0.00000 0.00006 0.00001
F10 -0.00015 0.00003 0.00019
F11 -0.00003 -0.00005 -0.00015
F12 -0.00014 0.00027 0.00037
F13 0.00041 -0.00034 0.00082
F14 0.10806 0.11484 -0.04441
F15 -0.00017 0.00007 0.00020
F16 0.00034 -0.00017 0.00056
F17 0.00016 -0.00014 0.00032
F18 0.00014 0.00095 0.00002
F19 0.00070 -0.00033 0.00089
F20 -0.00045 -0.00007 0.00012
F21 -0.00096 -0.00024 0.00093
F22 -0.00007 0.00006 0.00019
F23 0.00009 -0.00002 -0.00011
F24 0.00113 0.00176 0.00060
F25 -0.00275 0.00571 0.00751
F26 -0.00041 -0.00026 0.00085
F27 0.00019 0.00029 0.00041
F28 0.00031 -0.00019 0.00008
Fe1 0.00062 0.00018 0.00000
Fe2 -0.00009 0.00007 -0.00075
Fe3 -0.08055 -0.08198 0.05749
Fe4 -0.00053 -0.00030 -0.00196
Fe5 0.00011 0.00006 -0.00001
Fe6 0.00003 0.00049 -0.00118
Fe7 -0.00362 -0.00127 -0.00081
Fe8 -0.00014 0.00002 -0.00091
Fe9 0.00003 -0.00003 -0.00048
Fe10 0.00001 -0.00026 -0.00218
Pd1 -0.00222 -0.00177 -0.00171
Pd2 -0.00003 0.00026 -0.00010
Pd3 -0.00128 -0.00141 -0.00007
Pd4 -0.00001 0.00001 -0.00005
Pd5 0.00246 0.00077 0.00127
Pd6 0.00014 -0.00016 -0.00024
Pd7 -0.00010 0.00002 -0.00012
Pd8 -0.00235 -0.00473 -0.00769

F14 moved by 0.00146 0.00088 0.01490; energy -125638.224416
O1 0.00119 0.00076 0.00214
O2 0.00008 0.00010 -0.00014
O3 0.00086 0.00000 0.00435
O4 -0.00175 0.00151 -0.02009
F1 0.00005 0.00032 0.00043
F2 -0.00189 -0.00122 0.00323
F3 -0.00007 0.00211 0.00345
F4 0.00072 0.00430 -0.00020
F5 -0.00019 -0.00023 0.00038
F6 -0.00037 -0.00020 0.00068
F7 -0.00039 0.00255 0.00328
F8 -0.00072 -0.00919 -0.00012
F9 0.00015 -0.00002 0.00029
F10 -0.00032 -0.00008 0.00046
F11 -0.00020 -0.00016 0.00010
F12 -0.00016 0.00051 0.00055
F13 0.00195 -0.00124 0.00345
F14 0.02529 0.02033 -0.10459
F15 -0.00003 -0.00005 0.00046
F16 0.00184 -0.00102 0.00341
F17 0.00032 -0.00023 0.00059
F18 0.00037 0.00073 0.00356
F19 0.00145 -0.00065 0.00295
F20 -0.00055 -0.00010 0.00047
F21 -0.00167 -0.00047 0.00270
F22 -0.00008 0.00023 0.00047
F23 0.00007 0.00015 0.00017
F24 -0.00026 -0.00072 -0.00248
F25 -0.01294 0.00138 0.01388
F26 -0.00214 -0.00125 0.00339
F27 -0.00007 0.00003 0.00223
F28 0.00056 -0.00038 0.00047
Fe1 0.00083 0.00027 -0.00058
Fe2 -0.00038 -0.00026 -0.00128
Fe3 -0.00644 -0.01139 0.03988
Fe4 -0.00104 0.00017 -0.00932
Fe5 0.00008 0.00013 -0.00084
Fe6 -0.00036 0.00041 -0.01030
Fe7 0.00067 -0.00388 -0.00631
Fe8 -0.00022 0.00015 -0.00173
Fe9 0.00009 -0.00010 -0.00131
Fe10 0.00049 -0.00085 -0.01022
Pd1 -0.00139 0.00316 0.00366
Pd2 -0.00011 0.00079 -0.00042
Pd3 0.00183 -0.00328 0.00400
Pd4 0.00041 -0.00025 -0.00029
Pd5 0.00079 0.00046 0.00333
Pd6 0.00027 -0.00008 -0.00118
Pd7 -0.00034 -0.00017 -0.00057
Pd8 -0.00628 -0.00308 0.06360

F14 moved by -0.00146 -0.00088 -0.01490; energy -125638.224438
O1 -0.00072 -0.00055 -0.00197
O2 -0.00054 -0.00031 0.00010
O3 -0.00047 0.00030 -0.00434
O4 0.00131 -0.00184 0.01982
F1 0.00008 -0.00023 -0.00047
F2 0.00198 0.00104 -0.00317
F3 -0.00003 -0.00188 -0.00316
F4 -0.00063 -0.00426 -0.00040
F5 0.00031 0.00007 -0.00046
F6 0.00022 0.00017 -0.00007
F7 0.00039 -0.00200 -0.00339
F8 0.00056 0.00954 -0.00027
F9 -0.00031 0.00022 -0.00059
F10 0.00018 0.00024 -0.00037
F11 0.00032 0.00018 -0.00070
F12 -0.00002 -0.00026 -0.00003
F13 -0.00182 0.00096 -0.00294
F14 -0.02558 -0.02065 0.09940
F15 -0.00046 0.00031 -0.00038
F16 -0.00173 0.00110 -0.00349
F17 -0.00014 0.00003 -0.00028
F18 -0.00027 -0.00098 -0.00390
F19 -0.00158 0.00058 -0.00291
F20 -0.00027 0.00001 -0.00052
F21 0.00161 0.00066 -0.00279
F22 -0.00005 -0.00031 -0.00042
F23 0.00011 -0.00039 -0.00069
F24 0.00111 0.00081 0.00231
F25 0.01335 -0.00201 -0.01409
F26 0.00207 0.00115 -0.00281
F27 0.00054 0.00066 -0.00220
F28 -0.00005 0.00011 -0.00054
Fe1 0.00028 0.00008 0.00132
Fe2 -0.00077 -0.00012 0.00051
Fe3 0.00759 0.01242 -0.03894
Fe4 0.00021 -0.00098 0.00862
Fe5 0.00019 -0.00008 0.00173
Fe6 0.00036 -0.00040 0.01036
Fe7 -0.00050 0.00414 0.00719
Fe8 -0.00006 -0.00020 0.00081
Fe9 -0.00009 0.00010 0.00130
Fe10 -0.00067 0.00064 0.00935
Pd1 0.00161 -0.00325 -0.00364
Pd2 0.00009 -0.00052 0.00040
Pd3 -0.00175 0.00299 -0.00392
Pd4 -0.00064 0.00040 0.00033
Pd5 -0.00072 -0.00058 -0.00330
Pd6 -0.00005 -0.00028 0.00120
Pd7 0.00027 0.00029 0.00059
Pd8 0.00519 0.00290 -0.05810

Fe1 moved by 0.01500 0.00014 0.00019; energy -125638.223112
O1 0.00028 0.00014 0.00004
O2 0.02929 0.02369 0.04227
O3 0.00061 -0.00002 -0.00036
O4 -0.00012 -0.00017 0.00053
F1 0.00018 0.00023 -0.00033
F2 -0.00019 -0.00023 0.00042
F3 -0.00005 0.00036 0.00056
F4 -0.00022 -0.00010 0.00008
F5 -0.00213 0.00234 0.00076
F6 -0.00009 -0.00006 0.00037
F7 -0.00008 0.00054 0.00038
F8 0.00016 0.00001 0.00013
F9 0.00213 -0.00560 0.00002
F10 -0.00029 0.00005 0.00007
F11 0.04949 0.00724 -0.02762
F12 -0.00008 0.00017 0.00035
F13 0.00031 -0.00037 0.00064
F14 -0.00028 -0.00039 0.00026
F15 0.02536 -0.02527 0.04243
F16 0.00028 -0.00009 0.00039
F17 0.00026 -0.00017 0.00044
F18 0.00005 0.00012 0.00026
F19 0.00015 -0.00017 0.00044
F20 0.10983 0.03473 -0.02439
F21 -0.00027 -0.00005 0.00035
F22 -0.00428 0.00112 0.00241
F23 0.01100 -0.02715 -0.00552
F24 0.00040 0.00005 0.00011
F25 -0.00005 0.00000 0.00046
F26 -0.00028 -0.00016 0.00062
F27 -0.00031 0.00012 0.00026
F28 0.00026 -0.00017 0.00005
Fe1 -0.27249 -0.01699 -0.00790
Fe2 -0.00054 -0.00018 -0.00065
Fe3 0.00036 0.00048 -0.00071
Fe4 0.00036 0.00003 -0.00137
Fe5 0.04716 0.00652 -0.00739
Fe6 -0.00004 0.00012 -0.00121
Fe7 0.00016 0.00001 -0.00073
Fe8 -0.00037 0.00019 -0.00057
Fe9 0.00210 -0.00179 0.00032
Fe10 -0.00001 -0.00022 -0.00166
Pd1 0.00018 -0.00012 -0.00006
Pd2 0.00049 -0.00391 0.00502
Pd3 0.00000 -0.00004 -0.00004
Pd4 -0.00518 0.00201 0.00035
Pd5 -0.00001 -0.00009 -0.00008
Pd6 0.00521 0.00199 -0.02191
Pd7 0.00141 0.00105 0.00188
Pd8 -0.00009 0.00020 -0.00016

Fe1 moved by -0.01500 -0.00014 -0.00019; energy -125638.223058
O1 0.00020 0.00008 -0.00006
O2 -0.03030 -0.02354 -0.04142
O3 -0.00023 0.00034 0.00034
O4 -0.00029 -0.00015 -0.00050
F1 -0.00004 -0.00016 0.00028
F2 0.00027 0.00004 -0.00034
F3 -0.00005 -0.00012 -0.00027
F4 0.00029 0.00019 -0.00067
F5 0.00232 -0.00243 -0.00089
F6 -0.00003 0.00004 0.00023
F7 0.00008 0.00001 -0.00049
F8 -0.00030 0.00027 -0.00065
F9 -0.00236 0.00582 -0.00026
F10 0.00016 0.00010 0.00002
F11 -0.04381 -0.00504 0.02327
F12 -0.00010 0.00006 0.00017
F13 -0.00017 0.00009 -0.00012
F14 -0.00021 -0.00031 -0.00029
F15 -0.02671 0.02721 -0.04495
F16 -0.00016 0.00017 -0.00044
F17 -0.00009 -0.00003 -0.00014
F18 0.00005 -0.00037 -0.00056
F19 -0.00028 0.00009 -0.00039
F20 -0.12115 -0.03893 0.02954
F21 0.00020 0.00023 -0.00043
F22 0.00413 -0.00124 -0.00236
F23 -0.01142 0.02711 0.00502
F24 0.00045 0.00006 -0.00008
F25 0.00005 -0.00055 -0.00035
F26 0.00021 0.00006 -0.00004
F27 0.00083 0.00059 -0.00024
F28 0.00023 -0.00010 -0.00013
Fe1 0.28036 0.01657 0.00918
Fe2 -0.00059 -0.00018 -0.00014
Fe3 0.00050 0.00033 0.00148
Fe4 -0.00122 -0.00085 0.00061
Fe5 -0.04657 -0.00602 0.00816
Fe6 0.00004 -0.00012 0.00121
Fe7 0.00002 0.00020 0.00165
Fe8 0.00010 -0.00024 -0.00037
Fe9 -0.00213 0.00178 -0.00039
Fe10 -0.00016 0.00000 0.00074
Pd1 0.00004 -0.00003 0.00002
Pd2 -0.00057 0.00425 -0.00512
Pd3 0.00003 -0.00022 0.00007
Pd4 0.00506 -0.00192 -0.00039
Pd5 0.00008 -0.00003 0.00008
Pd6 -0.00507 -0.00240 0.02210
Pd7 -0.00153 -0.00092 -0.00186
Pd8 -0.00013 0.00017 0.00016

Fe1 moved by 0.00719 0.01316 0.00019; energy -125638.223108
O1 0.00022 -0.00011 -0.00171
O2 0.03550 0.05109 0.07129
O3 0.00019 0.00073 -0.00075
O4 -0.00021 -0.00025 0.00085
F1 0.00012 -0.00125 -0.00126
F2 -0.00020 -0.00024 0.00045
F3 -0.00005 0.00037 0.00059
F4 -0.00024 -0.00011 0.00011
F5 0.00273 0.00005 -0.00429
F6 0.00068 0.00047 -0.00081
F7 -0.00007 0.00053 0.00040
F8 0.00018 0.00000 0.00015
F9 -0.00372 -0.00456 -0.00490
F10 0.00073 0.00077 -0.00134
F11 0.03552 0.00877 -0.02158
F12 -0.00006 -0.00069 -0.00092
F13 0.00022 -0.00025 0.00069
F14 -0.00025 -0.00037 0.00020
F15 -0.00655 0.01425 -0.01827
F16 0.00029 -0.00010 0.00041
F17 -0.00062 0.00049 -0.00124
F18 0.00005 0.00014 0.00028
F19 0.00017 -0.00018 0.00047
F20 0.08159 0.03414 -0.01558
F21 -0.00029 -0.00005 0.00037
F22 -0.00114 -0.00049 0.00157
F23 -0.01884 0.07983 0.00623
F24 0.00056 0.00009 -0.00075
F25 -0.00005 0.00003 0.00050
F26 -0.00023 -0.00015 0.00059
F27 -0.00018 0.00008 0.00007
F28 -0.00043 0.00040 -0.00123
Fe1 -0.14461 -0.23184 -0.02840
Fe2 -0.00060 0.00018 0.00287
Fe3 0.00023 0.00043 -0.00086
Fe4 0.00030 0.00009 -0.00121
Fe5 0.01734 0.04916 0.01673
Fe6 -0.00004 0.00012 -0.00127
Fe7 0.00017 0.00000 -0.00080
Fe8 -0.00002 -0.00062 0.00291
Fe9 0.00028 -0.00179 0.00472
Fe10 -0.00004 -0.00022 -0.00176
Pd1 0.00000 0.00002 0.00008
Pd2 0.00014 -0.00777 0.00513
Pd3 0.00001 -0.00025 0.00006
Pd4 -0.00503 0.00524 0.00651
Pd5 0.00011 -0.00004 0.00012
Pd6 0.00422 0.00127 -0.01833
Pd7 0.00206 0.00243 0.00268
Pd8 -0.00014 0.00016 0.00024

Fe1 moved by -0.00719 -0.01316 -0.00019; energy -125638.223063
O1 0.00025 0.00032 0.00163
O2 -0.03505 -0.05032 -0.06704
O3 0.00015 -0.00042 0.00072
O4 -0.00020 -0.00007 -0.00080
F1 0.00001 0.00131 0.00117
F2 0.00028 0.00005 -0.00036
F3 -0.00005 -0.00013 -0.00029
F4 0.00031 0.00020 -0.00069
F5 -0.00257 -0.00015 0.00419
F6 -0.00078 -0.00048 0.00137
F7 0.00007 0.00002 -0.00050
F8 -0.00032 0.00028 -0.00066
F9 0.00353 0.00480 0.00475
F10 -0.00084 -0.00061 0.00140
F11 -0.03205 -0.00811 0.01889
F12 -0.00012 0.00090 0.00140
F13 -0.00009 -0.00003 -0.00017
F14 -0.00024 -0.00033 -0.00022
F15 0.00601 -0.01456 0.01875
F16 -0.00017 0.00017 -0.00046
F17 0.00077 -0.00069 0.00150
F18 0.00005 -0.00038 -0.00058
F19 -0.00029 0.00010 -0.00040
F20 -0.08857 -0.03534 0.01860
F21 0.00021 0.00024 -0.00045
F22 0.00099 0.00035 -0.00159
F23 0.02146 -0.08695 -0.00867
F24 0.00029 0.00002 0.00076
F25 0.00005 -0.00057 -0.00038
F26 0.00017 0.00005 0.00000
F27 0.00068 0.00062 -0.00007
F28 0.00090 -0.00064 0.00110
Fe1 0.14479 0.23949 0.02578
Fe2 -0.00053 -0.00054 -0.00358
Fe3 0.00062 0.00038 0.00162
Fe4 -0.00117 -0.00091 0.00043
Fe5 -0.01649 -0.04953 -0.01602
Fe6 0.00004 -0.00012 0.00127
Fe7 0.00001 0.00021 0.00170
Fe8 -0.00024 0.00057 -0.00373
Fe9 -0.00036 0.00185 -0.00471
Fe10 -0.00013 0.00001 0.00083
Pd1 0.00021 -0.00017 -0.00011
Pd2 -0.00018 0.00809 -0.00525
Pd3 0.00002 -0.00002 -0.00003
Pd4 0.00490 -0.00516 -0.00646
Pd5 -0.00004 -0.00008 -0.00011
Pd6 -0.00403 -0.00161 0.01833
Pd7 -0.00218 -0.00235 -0.00263
Pd8 -0.00008 0.00020 -0.00023

Fe1 moved by 0.00146 0.00088 0.01490; energy -125638.222289
O1 -0.00041 -0.00262 -0.01868
O2 0.06402 0.08351 0.15197
O3 -0.00110 -0.00076 0.00128
O4 -0.00125 -0.00097 0.00278
F1 0.00060 -0.00807 -0.01468
F2 0.00016 -0.00003 -0.00014
F3 -0.00006 0.00000 -0.00004
F4 0.00011 0.00008 -0.00042
F5 0.00661 0.00317 -0.01121
F6 0.00858 0.00542 -0.01278
F7 0.00005 0.00018 -0.00017
F8 -0.00008 0.00019 -0.00046
F9 -0.00594 0.00128 -0.01118
F10 0.00758 0.00471 -0.01319
F11 -0.03136 -0.00882 0.03246
F12 0.00026 -0.00908 -0.01317
F13 -0.00001 -0.00008 0.00014
F14 0.00011 -0.00008 -0.00101
F15 0.04335 -0.04601 0.08885
F16 -0.00004 0.00010 -0.00022
F17 -0.00704 0.00385 -0.01360
F18 0.00005 -0.00022 -0.00034
F19 -0.00016 0.00002 -0.00015
F20 -0.04726 -0.01561 0.04346
F21 0.00006 0.00016 -0.00022
F22 -0.00096 -0.00651 -0.01183
F23 -0.00834 0.04407 0.03308
F24 0.00215 0.00054 -0.00923
F25 0.00005 -0.00028 -0.00003
F26 0.00010 0.00003 0.00015
F27 0.00033 0.00066 -0.00090
F28 -0.00746 0.00583 -0.01410
Fe1 -0.03170 -0.04577 -0.38163
Fe2 -0.00133 0.00338 0.03755
Fe3 -0.00083 -0.00016 -0.00016
Fe4 -0.00112 -0.00103 -0.00084
Fe5 0.01480 -0.01012 0.01538
Fe6 0.00001 -0.00005 0.00055
Fe7 0.00011 0.00013 0.00101
Fe8 0.00149 -0.00349 0.04101
Fe9 -0.00257 0.00217 0.04019
Fe10 -0.00009 -0.00004 0.00009
Pd1 -0.00189 0.00147 0.00159
Pd2 0.00431 -0.00876 0.01696
Pd3 0.00011 -0.00243 0.00112
Pd4 -0.00593 0.00836 0.01221
Pd5 0.00136 0.00051 0.00218
Pd6 -0.00175 -0.00120 -0.00187
Pd7 0.00305 0.00253 0.00383
Pd8 -0.00073 -0.00017 0.00448

Fe1 moved by -0.00146 -0.00088 -0.01490; energy -125638.222315
O1 0.00083 0.00277 0.01842
O2 -0.05871 -0.07605 -0.13979
O3 0.00146 0.00109 -0.00128
O4 0.00088 0.00067 -0.00272
F1 -0.00047 0.00805 0.01453
F2 -0.00007 -0.00016 0.00022
F3 -0.00005 0.00023 0.00033
F4 -0.00003 0.00002 -0.00018
F5 -0.00638 -0.00320 0.01095
F6 -0.00863 -0.00539 0.01325
F7 -0.00004 0.00035 0.00006
F8 -0.00006 0.00010 -0.00007
F9 0.00565 -0.00092 0.01072
F10 -0.00762 -0.00451 0.01316
F11 0.03271 0.00939 -0.03303
F12 -0.00044 0.00926 0.01355
F13 0.00013 -0.00019 0.00037
F14 -0.00057 -0.00059 0.00094
F15 -0.04853 0.05085 -0.09390
F16 0.00016 -0.00002 0.00015
F17 0.00714 -0.00402 0.01377
F18 0.00006 -0.00002 0.00003
F19 0.00003 -0.00009 0.00020
F20 0.04573 0.01530 -0.04354
F21 -0.00014 0.00003 0.00013
F22 0.00085 0.00630 0.01169
F23 0.00866 -0.04477 -0.03300
F24 -0.00128 -0.00043 0.00916
F25 -0.00005 -0.00028 0.00012
F26 -0.00015 -0.00011 0.00043
F27 0.00014 0.00003 0.00092
F28 0.00788 -0.00604 0.01390
Fe1 0.03126 0.03396 0.37441
Fe2 0.00019 -0.00371 -0.03788
Fe3 0.00166 0.00095 0.00090
Fe4 0.00028 0.00021 0.00013
Fe5 -0.01454 0.01010 -0.01372
Fe6 -0.00001 0.00005 -0.00053
Fe7 0.00007 0.00009 -0.00008
Fe8 -0.00174 0.00340 -0.04157
Fe9 0.00251 -0.00211 -0.03983
Fe10 -0.00010 -0.00017 -0.00097
Pd1 0.00208 -0.00158 -0.00156
Pd2 -0.00428 0.00896 -0.01663
Pd3 -0.00010 0.00213 -0.00108
Pd4 0.00571 -0.00818 -0.01216
Pd5 -0.00126 -0.00064 -0.00214
Pd6 0.00199 0.00085 0.00151
Pd7 -0.00332 -0.00247 -0.00390
Pd8 0.00051 0.00052 -0.00440

Fe5 moved by 0.01500 0.00014 0.00019; energy -125638.223064
O1 0.00020 -0.00006 -0.00109
O2 -0.00316 -0.00058 0.00163
O3 0.00023 0.00020 0.00027
O4 -0.00027 -0.00020 0.00010
F1 -0.00528 -0.00188 -0.00233
F2 0.00006 -0.00008 0.00001
F3 -0.00005 0.00011 0.00012
F4 0.00006 0.00007 -0.00033
F5 0.02252 0.03110 -0.02240
F6 0.00060 0.00027 -0.00056
F7 0.00001 0.00026 -0.00008
F8 -0.00009 0.00015 -0.00030
F9 0.04642 -0.02768 0.00358
F10 0.00237 0.00260 -0.00453
F11 0.03258 0.03868 -0.02797
F12 0.00006 -0.00053 -0.00073
F13 0.00005 -0.00013 0.00022
F14 -0.00021 -0.00032 -0.00010
F15 0.06954 -0.02662 0.01194
F16 0.00005 0.00005 -0.00006
F17 -0.00163 -0.00094 0.00140
F18 0.00005 -0.00015 -0.00019
F19 -0.00009 -0.00002 -0.00002
F20 0.00257 0.00346 -0.00390
F21 -0.00001 0.00011 -0.00008
F22 0.00617 0.00007 -0.00092
F23 0.00949 0.00509 0.01232
F24 0.00052 0.00008 -0.00050
F25 0.00000 -0.00030 0.00001
F26 -0.00002 -0.00004 0.00027
F27 0.00026 0.00033 -0.00008
F28 -0.00047 0.00049 -0.00090
Fe1 0.04748 -0.00578 0.01114
Fe2 -0.00082 0.00011 0.00176
Fe3 0.00035 0.00036 0.00042
Fe4 -0.00052 -0.00043 -0.00030
Fe5 -0.27977 -0.01527 0.00617
Fe6 0.00000 -0.00001 0.00011
Fe7 0.00008 0.00012 0.00059
Fe8 -0.00159 -0.00001 0.00191
Fe9 0.05258 -0.00229 0.01341
Fe10 -0.00009 -0.00011 -0.00036
Pd1 -0.00001 0.00002 0.00008
Pd2 -0.00021 0.00035 -0.00030
Pd3 0.00002 -0.00027 0.00009
Pd4 0.00008 -0.00035 -0.00006
Pd5 0.00012 -0.00002 0.00013
Pd6 0.00004 -0.00010 0.00056
Pd7 -0.00014 -0.00005 -0.00041
Pd8 -0.00015 0.00016 0.00027

Fe5 moved by -0.01500 -0.00014 -0.00019; energy -125638.223064
O1 0.00026 0.00027 0.00113
O2 0.00270 0.00040 -0.00168
O3 0.00017 0.00011 -0.00022
O4 -0.00013 -0.00010 -0.00015
F1 0.00543 0.00193 0.00242
F2 0.00001 -0.00011 0.00008
F3 -0.00005 0.00015 0.00019
F4 0.00002 0.00004 -0.00027
F5 -0.02089 -0.02885 0.02035
F6 -0.00073 -0.00029 0.00116
F7 -0.00001 0.00030 -0.00001
F8 -0.00006 0.00013 -0.00023
F9 -0.05209 0.03222 -0.00606
F10 -0.00245 -0.00246 0.00463
F11 -0.03474 -0.04203 0.03007
F12 -0.00025 0.00076 0.00124
F13 0.00009 -0.00015 0.00032
F14 -0.00026 -0.00036 0.00006
F15 -0.06254 0.02269 -0.00892
F16 0.00009 0.00002 0.00002
F17 0.00174 0.00074 -0.00116
F18 0.00005 -0.00010 -0.00012
F19 -0.00005 -0.00005 0.00006
F20 -0.00342 -0.00352 0.00378
F21 -0.00006 0.00008 -0.00001
F22 -0.00630 0.00040 0.00174
F23 -0.00965 -0.00569 -0.01342
F24 0.00029 0.00001 0.00053
F25 -0.00001 -0.00026 0.00008
F26 -0.00006 -0.00006 0.00033
F27 0.00021 0.00034 0.00011
F28 0.00097 -0.00074 0.00081
Fe1 -0.04601 0.00553 -0.01004
Fe2 -0.00029 -0.00045 -0.00249
Fe3 0.00049 0.00044 0.00032
Fe4 -0.00032 -0.00037 -0.00044
Fe5 0.27906 0.01592 -0.00699
Fe6 -0.00001 0.00001 -0.00011
Fe7 0.00009 0.00010 0.00035
Fe8 0.00134 -0.00011 -0.00289
Fe9 -0.05281 0.00295 -0.01367
Fe10 -0.00009 -0.00012 -0.00058
Pd1 0.00023 -0.00017 -0.00011
Pd2 0.00019 -0.00009 0.00026
Pd3 0.00001 0.00001 -0.00005
Pd4 -0.00030 0.00050 0.00010
Pd5 -0.00004 -0.00010 -0.00013
Pd6 0.00018 -0.00027 -0.00054
Pd7 0.00007 0.00017 0.00041
Pd8 -0.00007 0.00020 -0.00027

Fe5 moved by 0.00719 0.01316 0.00019; energy -125638.222902
O1 0.00027 0.00025 0.00094
O2 -0.00231 0.00069 0.00701
O3 0.00028 0.00032 0.00007
O4 -0.00015 -0.00012 -0.00012
F1 -0.00364 0.00443 0.00212
F2 0.00003 -0.00010 0.00006
F3 -0.00005 0.00013 0.00017
F4 0.00003 0.00005 -0.00028
F5 0.03075 0.05300 -0.03457
F6 -0.00070 -0.00048 0.00093
F7 -0.00001 0.00030 -0.00003
F8 -0.00007 0.00013 -0.00024
F9 -0.00515 0.01208 -0.00273
F10 0.00141 -0.00293 0.00091
F11 0.04297 0.05980 -0.03912
F12 -0.00006 0.00073 0.00113
F13 0.00008 -0.00016 0.00025
F14 -0.00026 -0.00036 0.00004
F15 0.00297 0.00612 -0.00012
F16 0.00007 0.00003 0.00000
F17 -0.00113 -0.00463 0.00306
F18 0.00005 -0.00012 -0.00013
F19 -0.00006 -0.00004 0.00005
F20 0.00329 -0.00309 0.00024
F21 -0.00004 0.00009 -0.00002
F22 0.00333 0.02534 0.03806
F23 0.01172 0.02454 0.04257
F24 0.00033 0.00007 0.00047
F25 -0.00001 -0.00027 0.00007
F26 -0.00006 -0.00006 0.00033
F27 0.00018 0.00034 0.00013
F28 0.00098 -0.00041 0.00027
Fe1 0.02790 0.04411 -0.00641
Fe2 -0.00046 -0.00070 -0.00208
Fe3 0.00048 0.00043 0.00036
Fe4 -0.00039 -0.00035 -0.00039
Fe5 -0.14444 -0.26404 0.00237
Fe6 0.00000 0.00000 -0.00005
Fe7 0.00009 0.00011 0.00041
Fe8 -0.00077 0.00218 -0.00262
Fe9 0.03242 0.04310 -0.01001
Fe10 -0.00007 -0.00012 -0.00051
Pd1 0.00021 -0.00015 -0.00007
Pd2 -0.00029 0.00068 -0.00076
Pd3 0.00001 -0.00001 -0.00001
Pd4 0.00048 -0.00069 -0.00049
Pd5 -0.00003 -0.00009 -0.00009
Pd6 0.00024 -0.00012 -0.00054
Pd7 -0.00038 -0.00022 -0.00050
Pd8 -0.00008 0.00020 -0.00021

Fe5 moved by -0.00719 -0.01316 -0.00019; energy -125638.222890
O1 0.00020 -0.00002 -0.00088
O2 0.00189 -0.00089 -0.00710
O3 0.00012 -0.00001 -0.00005
O4 -0.00025 -0.00019 0.00011
F1 0.00375 -0.00439 -0.00216
F2 0.00004 -0.00009 0.00003
F3 -0.00005 0.00012 0.00014
F4 0.00004 0.00005 -0.00030
F5 -0.02594 -0.04823 0.02978
F6 0.00056 0.00045 -0.00034
F7 0.00001 0.00026 -0.00007
F8 -0.00007 0.00014 -0.00027
F9 0.00538 -0.01241 0.00258
F10 -0.00146 0.00311 -0.00087
F11 -0.04901 -0.06569 0.04409
F12 -0.00012 -0.00048 -0.00062
F13 0.00006 -0.00012 0.00028
F14 -0.00020 -0.00032 -0.00006
F15 -0.00420 -0.00559 -0.00003
F16 0.00006 0.00004 -0.00004
F17 0.00125 0.00441 -0.00278
F18 0.00005 -0.00013 -0.00016
F19 -0.00007 -0.00003 0.00001
F20 -0.00419 0.00296 -0.00028
F21 -0.00003 0.00010 -0.00005
F22 -0.00304 -0.02755 -0.04119
F23 -0.01144 -0.02282 -0.03976
F24 0.00048 0.00002 -0.00044
F25 0.00000 -0.00028 0.00005
F26 -0.00002 -0.00004 0.00027
F27 0.00028 0.00034 -0.00009
F28 -0.00048 0.00014 -0.00036
Fe1 -0.02719 -0.04364 0.00744
Fe2 -0.00066 0.00035 0.00133
Fe3 0.00036 0.00037 0.00036
Fe4 -0.00045 -0.00045 -0.00038
Fe5 0.14597 0.26538 -0.00240
Fe6 0.00000 0.00000 0.00004
Fe7 0.00009 0.00011 0.00050
Fe8 0.00048 -0.00223 0.00168
Fe9 -0.03191 -0.04307 0.00984
Fe10 -0.00010 -0.00010 -0.00043
Pd1 0.00001 0.00000 0.00006
Pd2 0.00026 -0.00043 0.00068
Pd3 0.00002 -0.00025 0.00007
Pd4 -0.00071 0.00085 0.00049
Pd5 0.00010 -0.00003 0.00011
Pd6 -0.00002 -0.00024 0.00051
Pd7 0.00031 0.00035 0.00047
Pd8 -0.00014 0.00016 0.00023

Fe5 moved by 0.00146 0.00088 0.01490; energy -125638.222671
O1 -0.00052 -0.00283 -0.01995
O2 -0.00029 -0.00185 -0.01684
O3 -0.00116 -0.00077 0.00237
O4 -0.00142 -0.00100 0.00234
F1 -0.00019 -0.00723 -0.01109
F2 0.00042 0.00014 -0.00060
F3 -0.00005 -0.00028 -0.00053
F4 0.00042 0.00026 -0.00088
F5 -0.02702 -0.03340 0.04261
F6 0.00867 0.00556 -0.01355
F7 0.00010 -0.00004 -0.00061
F8 -0.00036 0.00035 -0.00093
F9 0.03324 -0.02118 0.03454
F10 0.00726 0.00447 -0.01205
F11 -0.03680 -0.04002 0.04667
F12 0.00031 -0.00947 -0.01384
F13 -0.00021 0.00006 -0.00044
F14 0.00019 -0.00001 -0.00139
F15 0.04092 -0.01828 0.03437
F16 -0.00029 0.00025 -0.00070
F17 -0.00714 0.00242 -0.01329
F18 0.00005 -0.00053 -0.00084
F19 -0.00042 0.00018 -0.00066
F20 0.00139 -0.00026 -0.00709
F21 0.00035 0.00033 -0.00069
F22 0.00166 0.04432 0.08049
F23 0.01599 0.04321 0.08850
F24 0.00228 0.00061 -0.00997
F25 0.00011 -0.00061 -0.00051
F26 0.00034 0.00015 -0.00027
F27 0.00063 0.00065 -0.00130
F28 -0.00730 0.00607 -0.01545
Fe1 -0.00258 0.02553 0.01434
Fe2 -0.00123 0.00334 0.04078
Fe3 -0.00083 -0.00028 0.00110
Fe4 -0.00171 -0.00106 0.00033
Fe5 -0.01789 -0.01701 -0.33163
Fe6 0.00006 -0.00019 0.00199
Fe7 0.00002 0.00024 0.00246
Fe8 0.00162 -0.00397 0.04172
Fe9 -0.00598 0.02337 0.01826
Fe10 -0.00014 0.00002 0.00155
Pd1 -0.00210 0.00162 0.00174
Pd2 0.00007 -0.00239 0.00120
Pd3 0.00013 -0.00268 0.00126
Pd4 -0.00213 0.00166 0.00165
Pd5 0.00149 0.00058 0.00242
Pd6 -0.00052 -0.00057 0.00461
Pd7 0.00134 0.00071 0.00283
Pd8 -0.00080 -0.00021 0.00496

Fe5 moved by -0.00146 -0.00088 -0.01490; energy -125638.222661
O1 0.00093 0.00301 0.01984
O2 -0.00011 0.00171 0.01701
O3 0.00153 0.00104 -0.00243
O4 0.00106 0.00071 -0.00229
F1 0.00036 0.00721 0.01097
F2 -0.00035 -0.00033 0.00069
F3 -0.00005 0.00053 0.00084
F4 -0.00035 -0.00016 0.00028
F5 0.02831 0.03445 -0.04285
F6 -0.00877 -0.00556 0.01413
F7 -0.00010 0.00060 0.00051
F8 0.00022 -0.00007 0.00041
F9 -0.03390 0.02180 -0.03448
F10 -0.00731 -0.00432 0.01208
F11 0.03571 0.03884 -0.04730
F12 -0.00050 0.00972 0.01432
F13 0.00035 -0.00034 0.00096
F14 -0.00064 -0.00065 0.00134
F15 -0.04059 0.01804 -0.03460
F16 0.00042 -0.00018 0.00066
F17 0.00726 -0.00259 0.01352
F18 0.00005 0.00028 0.00053
F19 0.00029 -0.00025 0.00070
F20 -0.00226 0.00016 0.00711
F21 -0.00042 -0.00014 0.00060
F22 -0.00152 -0.05030 -0.08599
F23 -0.01487 -0.03767 -0.08272
F24 -0.00143 -0.00052 0.00997
F25 -0.00011 0.00006 0.00061
F26 -0.00041 -0.00025 0.00087
F27 -0.00018 0.00002 0.00135
F28 0.00777 -0.00632 0.01538
Fe1 0.00385 -0.02497 -0.01411
Fe2 0.00009 -0.00368 -0.04142
Fe3 0.00166 0.00108 -0.00038
Fe4 0.00087 0.00026 -0.00106
Fe5 0.01656 0.01716 0.33198
Fe6 -0.00006 0.00019 -0.00199
Fe7 0.00015 -0.00003 -0.00154
Fe8 -0.00188 0.00389 -0.04260
Fe9 0.00589 -0.02347 -0.01781
Fe10 -0.00004 -0.00024 -0.00247
Pd1 0.00231 -0.00174 -0.00172
Pd2 -0.00007 0.00266 -0.00123
Pd3 -0.00012 0.00240 -0.00122
Pd4 0.00191 -0.00153 -0.00167
Pd5 -0.00140 -0.00072 -0.00239
Pd6 0.00074 0.00021 -0.00463
Pd7 -0.00143 -0.00057 -0.00285
Pd8 0.00058 0.00056 -0.00492

Fe6 moved by 0.01500 0.00014 0.00019; energy -125638.223108
O1 0.00017 0.00007 0.00010
O2 -0.00030 -0.00014 0.00008
O3 0.00006 0.00029 -0.00114
O4 -0.00035 -0.00002 -0.00117
F1 0.00006 0.00003 -0.00006
F2 0.02814 0.03729 -0.02495
F3 0.00756 0.00252 0.00452
F4 0.00277 0.00288 -0.00486
F5 0.00008 -0.00007 -0.00008
F6 -0.00005 0.00000 0.00027
F7 -0.00562 -0.00139 -0.00123
F8 -0.00205 -0.00062 0.00094
F9 -0.00010 0.00011 -0.00018
F10 -0.00005 0.00008 0.00001
F11 0.00008 0.00002 -0.00033
F12 -0.00009 0.00010 0.00022
F13 -0.00196 -0.00090 0.00140
F14 -0.00016 -0.00040 -0.00051
F15 -0.00026 0.00014 0.00001
F16 0.05247 -0.02723 0.00628
F17 0.00008 -0.00010 0.00012
F18 0.00751 0.00180 0.00353
F19 0.05849 -0.03170 0.00884
F20 -0.00039 -0.00004 -0.00009
F21 0.02635 0.03465 -0.02283
F22 -0.00006 -0.00005 -0.00001
F23 0.00009 -0.00013 -0.00029
F24 0.00044 0.00006 -0.00005
F25 -0.00562 -0.00192 -0.00127
F26 0.00275 0.00276 -0.00424
F27 0.00030 0.00029 -0.00047
F28 0.00024 -0.00012 -0.00008
Fe1 0.00051 0.00014 0.00043
Fe2 -0.00062 -0.00021 -0.00033
Fe3 -0.00100 0.00056 0.00168
Fe4 -0.00181 -0.00031 0.00087
Fe5 0.00014 0.00002 0.00056
Fe6 -0.27352 -0.01282 0.00756
Fe7 0.05319 -0.00298 0.01360
Fe8 -0.00013 -0.00003 -0.00036
Fe9 0.00000 0.00000 0.00010
Fe10 0.05275 -0.00255 0.01239
Pd1 0.00001 0.00000 0.00006
Pd2 0.00002 -0.00002 0.00008
Pd3 0.00005 -0.00028 0.00011
Pd4 -0.00022 0.00015 0.00010
Pd5 0.00011 -0.00001 0.00012
Pd6 0.00007 -0.00020 0.00026
Pd7 0.00003 0.00011 0.00012
Pd8 -0.00015 0.00016 0.00025

Fe6 moved by 0.00719 0.01316 0.00019; energy -125638.222913
O1 0.00031 0.00014 -0.00012
O2 -0.00015 -0.00007 -0.00016
O3 0.00051 0.00003 0.00132
O4 0.00010 -0.00028 0.00128
F1 0.00006 0.00006 0.00001
F2 0.03986 0.06182 -0.03905
F3 0.00608 0.02098 0.03398
F4 0.00172 -0.00308 0.00057
F5 0.00004 -0.00009 -0.00001
F6 -0.00008 -0.00002 0.00033
F7 -0.00375 0.00502 0.00307
F8 -0.00101 -0.00400 0.00297
F9 -0.00007 0.00009 -0.00012
F10 -0.00009 0.00006 0.00008
F11 0.00004 0.00000 -0.00026
F12 -0.00009 0.00014 0.00029
F13 -0.00092 -0.00429 0.00347
F14 -0.00075 -0.00056 0.00009
F15 -0.00023 0.00012 0.00008
F16 -0.00225 0.00910 -0.00202
F17 0.00011 -0.00011 0.00019
F18 0.00599 0.02280 0.03674
F19 -0.00297 0.00950 -0.00219
F20 -0.00043 -0.00006 0.00006
F21 0.03436 0.05631 -0.03394
F22 -0.00007 -0.00001 0.00006
F23 0.00009 -0.00010 -0.00022
F24 0.00039 0.00004 0.00010
F25 -0.00372 0.00451 0.00316
F26 0.00174 -0.00314 0.00112
F27 -0.00028 0.00012 0.00013
F28 0.00026 -0.00014 -0.00002
Fe1 0.00062 0.00022 0.00034
Fe2 -0.00049 -0.00013 -0.00041
Fe3 0.00080 0.00263 -0.00181
Fe4 -0.00006 0.00182 -0.00259
Fe5 0.00013 0.00003 0.00036
Fe6 -0.14013 -0.26512 0.01706
Fe7 0.03202 0.04290 -0.01064
Fe8 -0.00014 -0.00001 -0.00058
Fe9 0.00001 -0.00001 -0.00011
Fe10 0.03235 0.04267 -0.01177
Pd1 0.00024 -0.00015 -0.00008
Pd2 -0.00004 0.00031 -0.00011
Pd3 -0.00001 0.00005 -0.00007
Pd4 0.00002 0.00000 -0.00005
Pd5 -0.00004 -0.00012 -0.00013
Pd6 0.00011 -0.00018 -0.00013
Pd7 -0.00011 0.00001 -0.00014
Pd8 -0.00010 0.00019 -0.00012

Fe6 moved by 0.00146 0.00088 0.01490; energy -125638.222784
O1 -0.00113 -0.00060 0.00233
O2 -0.00156 -0.00080 0.00236
O3 -0.00259 0.00082 -0.01988
O4 -0.00292 0.00053 -0.01966
F1 0.00009 -0.00037 -0.00070
F2 -0.03084 -0.03702 0.04420
F3 0.00622 0.03655 0.07455
F4 0.00828 0.00451 -0.01211
F5 0.00046 0.00016 -0.00069
F6 0.00029 0.00022 -0.00028
F7 0.00162 -0.00803 -0.01105
F8 -0.00773 0.00357 -0.01293
F9 -0.00045 0.00029 -0.00083
F10 0.00032 0.00030 -0.00060
F11 0.00044 0.00026 -0.00088
F12 -0.00004 -0.00022 -0.00041
F13 -0.00765 0.00331 -0.01250
F14 0.00036 0.00077 -0.01047
F15 -0.00050 0.00039 -0.00052
F16 0.03618 -0.02132 0.03422
F17 -0.00026 0.00008 -0.00053
F18 0.00649 0.04178 0.07966
F19 0.03671 -0.02190 0.03393
F20 0.00008 0.00017 -0.00140
F21 -0.03202 -0.03801 0.04412
F22 -0.00004 -0.00046 -0.00066
F23 0.00015 -0.00048 -0.00093
F24 0.00090 0.00027 -0.00134
F25 0.00161 -0.00847 -0.01086
F26 0.00832 0.00443 -0.01159
F27 0.00089 0.00150 -0.01044
F28 0.00002 0.00011 -0.00060
Fe1 -0.00064 -0.00061 0.00110
Fe2 -0.00175 -0.00097 0.00032
Fe3 0.00456 -0.00188 0.03990
Fe4 0.00369 -0.00274 0.03931
Fe5 0.00023 -0.00010 0.00248
Fe6 -0.01585 -0.00088 -0.31705
Fe7 -0.00453 0.02348 0.01811
Fe8 -0.00005 -0.00014 0.00152
Fe9 -0.00014 0.00014 0.00200
Fe10 -0.00482 0.02313 0.01770
Pd1 -0.00206 0.00124 0.00129
Pd2 0.00045 -0.00262 0.00173
Pd3 0.00045 -0.00284 0.00179
Pd4 -0.00232 0.00139 0.00124
Pd5 0.00129 0.00090 0.00246
Pd6 -0.00061 -0.00063 0.00515
Pd7 0.00123 0.00106 0.00240
Pd8 -0.00081 -0.00027 0.00518

Pd1 moved by 0.01500 0.00014 0.00019; energy -125638.223031
O1 0.06370 -0.02114 -0.04495
O2 -0.00015 0.00006 0.00086
O3 0.00041 0.00017 0.00080
O4 0.06220 -0.02303 -0.04679
F1 0.00002 0.00051 0.00077
F2 -0.00039 -0.00035 0.00075
F3 -0.00006 0.00057 0.00090
F4 -0.00036 -0.00041 0.00073
F5 -0.00036 -0.00033 0.00066
F6 -0.00102 -0.00046 0.00190
F7 -0.00009 0.00078 0.00069
F8 0.00069 -0.00048 0.00060
F9 0.00031 -0.00011 0.00060
F10 -0.00051 -0.00021 0.00076
F11 -0.00039 -0.00028 0.00039
F12 -0.00005 0.00075 0.00074
F13 0.00048 -0.00038 0.00098
F14 0.00111 0.00167 -0.00164
F15 0.00015 -0.00018 0.00079
F16 0.00046 -0.00020 0.00072
F17 0.00048 -0.00037 0.00087
F18 0.00001 0.00034 0.00059
F19 0.00033 -0.00030 0.00080
F20 -0.00053 -0.00009 0.00052
F21 -0.00046 -0.00016 0.00065
F22 -0.00009 0.00042 0.00078
F23 0.00007 0.00037 0.00046
F24 0.00225 0.00169 -0.00216
F25 0.00036 0.00003 0.00070
F26 -0.00050 -0.00031 0.00099
F27 0.00016 0.00027 0.00055
F28 0.00097 -0.00062 0.00076
Fe1 0.00066 0.00004 -0.00158
Fe2 -0.00565 -0.00293 -0.00539
Fe3 -0.00623 0.00046 -0.00450
Fe4 -0.00051 -0.00025 -0.00233
Fe5 0.00004 0.00022 -0.00174
Fe6 -0.00008 0.00022 -0.00218
Fe7 0.00046 0.00004 -0.00176
Fe8 0.00008 0.00057 -0.00250
Fe9 0.00017 -0.00019 -0.00218
Fe10 0.00004 -0.00028 -0.00262
Pd1 -0.28517 0.04290 0.09284
Pd2 -0.00004 0.00038 -0.00016
Pd3 0.02358 -0.04694 -0.00242
Pd4 0.00010 -0.00007 -0.00012
Pd5 0.12375 0.00164 0.00804
Pd6 0.00017 -0.00014 -0.00047
Pd7 -0.00016 -0.00002 -0.00023
Pd8 0.01959 0.04616 0.00355

Pd1 moved by -0.01500 -0.00014 -0.00019; energy -125638.223030
O1 -0.06597 0.02386 0.04875
O2 -0.00034 -0.00028 -0.00082
O3 0.00001 0.00015 -0.00084
O4 -0.06040 0.02059 0.04314
F1 0.00011 -0.00044 -0.00082
F2 0.00046 0.00016 -0.00066
F3 -0.00005 -0.00032 -0.00060
F4 0.00044 0.00052 -0.00134
F5 0.00049 0.00018 -0.00075
F6 0.00089 0.00043 -0.00128
F7 0.00009 -0.00022 -0.00079
F8 -0.00084 0.00078 -0.00109
F9 -0.00048 0.00032 -0.00090
F10 0.00038 0.00036 -0.00067
F11 0.00052 0.00030 -0.00099
F12 -0.00014 -0.00049 -0.00023
F13 -0.00035 0.00010 -0.00045
F14 -0.00165 -0.00235 0.00173
F15 -0.00065 0.00045 -0.00070
F16 -0.00033 0.00028 -0.00078
F17 -0.00031 0.00016 -0.00057
F18 0.00009 -0.00059 -0.00089
F19 -0.00046 0.00022 -0.00075
F20 -0.00031 -0.00002 -0.00055
F21 0.00039 0.00035 -0.00074
F22 -0.00004 -0.00050 -0.00072
F23 0.00011 -0.00060 -0.00097
F24 -0.00132 -0.00160 0.00209
F25 -0.00036 -0.00062 -0.00062
F26 0.00043 0.00022 -0.00039
F27 0.00033 0.00043 -0.00052
F28 -0.00046 0.00035 -0.00084
Fe1 0.00047 0.00032 0.00235
Fe2 0.00436 0.00247 0.00455
Fe3 0.00728 0.00037 0.00525
Fe4 -0.00035 -0.00056 0.00157
Fe5 0.00023 -0.00017 0.00263
Fe6 0.00008 -0.00022 0.00219
Fe7 -0.00030 0.00019 0.00267
Fe8 -0.00034 -0.00060 0.00160
Fe9 -0.00017 0.00019 0.00218
Fe10 -0.00022 0.00007 0.00171
Pd1 0.28564 -0.04338 -0.09286
Pd2 0.00001 -0.00012 0.00012
Pd3 -0.02358 0.04673 0.00243
Pd4 -0.00032 0.00022 0.00016
Pd5 -0.12339 -0.00175 -0.00813
Pd6 0.00005 -0.00022 0.00047
Pd7 0.00009 0.00014 0.00023
Pd8 -0.01983 -0.04583 -0.00356

Pd1 moved by 0.00719 0.01316 0.00019; energy -125638.223630
O1 0.01082 0.02015 0.00392
O2 -0.00025 -0.00014 -0.00015
O3 0.00019 0.00016 -0.00007
O4 0.00998 0.02098 0.00267
F1 0.00010 -0.00004 -0.00019
F2 0.00007 -0.00008 0.00000
F3 -0.00005 0.00009 0.00010
F4 0.00003 0.00043 -0.00086
F5 0.00014 -0.00003 -0.00018
F6 0.00018 0.00000 -0.00067
F7 0.00001 0.00024 -0.00010
F8 0.00024 -0.00018 -0.00005
F9 -0.00015 0.00014 -0.00029
F10 0.00001 0.00010 -0.00007
F11 0.00014 0.00006 -0.00043
F12 -0.00003 0.00020 0.00031
F13 0.00004 -0.00012 0.00021
F14 0.00090 0.00195 0.00192
F15 -0.00032 0.00019 -0.00010
F16 0.00003 0.00006 -0.00008
F17 0.00002 -0.00003 0.00001
F18 0.00007 -0.00015 -0.00020
F19 -0.00008 -0.00001 -0.00003
F20 -0.00040 -0.00005 -0.00011
F21 -0.00002 0.00011 -0.00008
F22 -0.00006 -0.00012 -0.00011
F23 0.00009 -0.00020 -0.00039
F24 0.00176 0.00179 0.00158
F25 0.00004 -0.00036 0.00006
F26 0.00000 -0.00003 0.00025
F27 0.00025 0.00035 -0.00003
F28 0.00051 -0.00048 0.00005
Fe1 0.00056 0.00021 0.00076
Fe2 -0.00151 0.00269 0.00408
Fe3 0.00066 0.00096 0.00487
Fe4 -0.00044 -0.00042 -0.00025
Fe5 0.00015 -0.00001 0.00085
Fe6 0.00001 -0.00002 0.00016
Fe7 -0.00020 0.00003 0.00058
Fe8 -0.00042 -0.00031 0.00002
Fe9 -0.00003 0.00005 0.00041
Fe10 -0.00009 -0.00009 -0.00030
Pd1 -0.09583 -0.17923 -0.01908
Pd2 -0.00001 0.00010 0.00000
Pd3 -0.04138 0.04882 -0.00076
Pd4 -0.00013 0.00009 0.00004
Pd5 0.06213 -0.00944 0.00095
Pd6 0.00010 -0.00019 0.00006
Pd7 -0.00002 0.00007 0.00003
Pd8 0.05218 0.09172 0.00071

Pd1 moved by -0.00719 -0.01316 -0.00019; energy -125638.223638
O1 -0.01046 -0.01971 -0.00353
O2 -0.00024 -0.00008 0.00023
O3 0.00023 0.00017 -0.00001
O4 -0.01026 -0.02136 -0.00317
F1 0.00003 0.00014 0.00016
F2 0.00002 -0.00011 0.00007
F3 -0.00005 0.00014 0.00018
F4 0.00006 -0.00031 0.00024
F5 -0.00003 -0.00013 0.00011
F6 -0.00034 -0.00005 0.00133
F7 0.00000 0.00030 -0.00002
F8 -0.00040 0.00048 -0.00047
F9 0.00000 0.00005 0.00001
F10 -0.00015 0.00004 0.00017
F11 -0.00004 -0.00005 -0.00015
F12 -0.00015 0.00006 0.00022
F13 0.00009 -0.00015 0.00030
F14 -0.00149 -0.00274 -0.00187
F15 -0.00016 0.00006 0.00021
F16 0.00008 0.00003 0.00000
F17 0.00017 -0.00018 0.00031
F18 0.00003 -0.00012 -0.00012
F19 -0.00007 -0.00005 0.00007
F20 -0.00044 -0.00006 0.00009
F21 -0.00004 0.00009 -0.00003
F22 -0.00007 0.00006 0.00019
F23 0.00009 -0.00001 -0.00010
F24 -0.00078 -0.00160 -0.00162
F25 -0.00006 -0.00022 0.00001
F26 -0.00006 -0.00006 0.00033
F27 0.00024 0.00034 0.00005
F28 0.00001 0.00020 -0.00011
Fe1 0.00058 0.00014 -0.00004
Fe2 0.00011 -0.00322 -0.00504
Fe3 0.00048 -0.00008 -0.00394
Fe4 -0.00042 -0.00039 -0.00046
Fe5 0.00011 0.00006 -0.00002
Fe6 -0.00001 0.00001 -0.00009
Fe7 0.00036 0.00019 0.00040
Fe8 0.00016 0.00029 -0.00099
Fe9 0.00003 -0.00006 -0.00048
Fe10 -0.00008 -0.00012 -0.00056
Pd1 0.09599 0.17898 0.01926
Pd2 -0.00002 0.00016 -0.00003
Pd3 0.04141 -0.04910 0.00077
Pd4 -0.00008 0.00005 0.00000
Pd5 -0.06203 0.00931 -0.00095
Pd6 0.00012 -0.00018 -0.00006
Pd7 -0.00005 0.00005 -0.00003
Pd8 -0.05242 -0.09131 -0.00079

Pd1 moved by 0.00146 0.00088 0.01490; energy -125638.223903
O1 -0.04695 0.03176 0.07674
O2 -0.00030 -0.00023 -0.00068
O3 0.00008 0.00015 -0.00044
O4 -0.04241 0.02826 0.07161
F1 0.00009 -0.00027 -0.00058
F2 0.00027 0.00004 -0.00034
F3 -0.00005 -0.00012 -0.00025
F4 0.00044 0.00029 -0.00150
F5 0.00037 0.00011 -0.00056
F6 0.00026 0.00003 -0.00061
F7 0.00005 -0.00001 -0.00045
F8 0.00103 -0.00028 0.00173
F9 -0.00037 0.00025 -0.00069
F10 0.00020 0.00025 -0.00044
F11 0.00040 0.00023 -0.00080
F12 -0.00008 0.00007 0.00047
F13 -0.00017 0.00000 -0.00012
F14 -0.00025 0.00182 0.00354
F15 -0.00055 0.00037 -0.00050
F16 -0.00015 0.00017 -0.00044
F17 -0.00014 0.00008 -0.00041
F18 0.00011 -0.00032 -0.00055
F19 -0.00024 0.00009 -0.00038
F20 -0.00033 -0.00003 -0.00040
F21 0.00016 0.00020 -0.00039
F22 -0.00005 -0.00036 -0.00053
F23 0.00011 -0.00048 -0.00077
F24 0.00066 0.00132 0.00388
F25 -0.00007 -0.00052 -0.00029
F26 0.00023 0.00010 -0.00008
F27 0.00029 0.00039 -0.00027
F28 -0.00011 -0.00020 -0.00069
Fe1 0.00050 0.00030 0.00182
Fe2 -0.00088 0.00691 0.01130
Fe3 0.00494 0.00326 0.01634
Fe4 -0.00039 -0.00049 0.00068
Fe5 0.00020 -0.00012 0.00204
Fe6 0.00006 -0.00012 0.00118
Fe7 -0.00061 0.00015 0.00163
Fe8 -0.00024 -0.00049 0.00109
Fe9 -0.00010 0.00012 0.00158
Fe10 -0.00016 -0.00001 0.00073
Pd1 0.06999 -0.08006 -0.17006
Pd2 0.00000 -0.00003 0.00003
Pd3 -0.00191 -0.00228 0.00002
Pd4 -0.00025 0.00017 0.00006
Pd5 0.01081 -0.00213 -0.00833
Pd6 0.00007 -0.00021 0.00026
Pd7 0.00005 0.00011 0.00010
Pd8 0.00535 0.01178 -0.00538

Pd1 moved by -0.00146 -0.00088 -0.01490; energy -125638.223909
O1 0.04373 -0.02924 -0.07426
O2 -0.00018 0.00001 0.00064
O3 0.00032 0.00017 0.00039
O4 0.04593 -0.03095 -0.07433
F1 0.00004 0.00038 0.00055
F2 -0.00016 -0.00021 0.00039
F3 -0.00005 0.00033 0.00051
F4 -0.00035 -0.00017 0.00091
F5 -0.00026 -0.00028 0.00049
F6 -0.00043 -0.00010 0.00124
F7 -0.00004 0.00052 0.00032
F8 -0.00128 0.00061 -0.00239
F9 0.00022 -0.00006 0.00041
F10 -0.00036 -0.00011 0.00055
F11 -0.00028 -0.00021 0.00022
F12 -0.00010 0.00022 0.00007
F13 0.00027 -0.00026 0.00061
F14 -0.00030 -0.00268 -0.00356
F15 0.00005 -0.00011 0.00060
F16 0.00025 -0.00007 0.00035
F17 0.00034 -0.00030 0.00073
F18 -0.00001 0.00004 0.00021
F19 0.00008 -0.00015 0.00040
F20 -0.00049 -0.00007 0.00037
F21 -0.00021 0.00000 0.00027
F22 -0.00008 0.00031 0.00060
F23 0.00008 0.00025 0.00028
F24 0.00026 -0.00110 -0.00385
F25 0.00007 -0.00008 0.00034
F26 -0.00026 -0.00018 0.00064
F27 0.00019 0.00030 0.00030
F28 0.00064 -0.00009 0.00065
Fe1 0.00062 0.00006 -0.00110
Fe2 -0.00041 -0.00728 -0.01206
Fe3 -0.00402 -0.00245 -0.01582
Fe4 -0.00045 -0.00032 -0.00133
Fe5 0.00007 0.00017 -0.00118
Fe6 -0.00005 0.00010 -0.00107
Fe7 0.00079 0.00008 -0.00064
Fe8 -0.00004 0.00047 -0.00208
Fe9 0.00011 -0.00013 -0.00166
Fe10 -0.00003 -0.00019 -0.00153
Pd1 -0.06975 0.07996 0.17067
Pd2 -0.00003 0.00028 -0.00010
Pd3 0.00193 0.00211 0.00004
Pd4 0.00002 -0.00002 -0.00007
Pd5 -0.01082 0.00199 0.00839
Pd6 0.00015 -0.00016 -0.00029
Pd7 -0.00012 0.00002 -0.00014
Pd8 -0.00557 -0.01142 0.00540

Pd5 moved by 0.01500 0.00014 0.00019; energy -125638.223441
O1 0.03384 0.01301 0.03084
O2 -0.00030 -0.00022 -0.00057
O3 0.00008 0.00015 -0.00050
O4 0.02989 0.01229 0.02874
F1 0.00009 -0.00028 -0.00056
F2 0.00030 0.00006 -0.00039
F3 -0.00005 -0.00015 -0.00030
F4 0.00037 0.00033 -0.00117
F5 0.00036 0.00010 -0.00052
F6 0.00043 0.00012 -0.00055
F7 0.00005 -0.00002 -0.00050
F8 -0.00044 0.00031 -0.00092
F9 -0.00035 0.00025 -0.00066
F10 0.00023 0.00026 -0.00043
F11 0.00037 0.00021 -0.00077
F12 -0.00013 -0.00013 -0.00039
F13 -0.00018 0.00000 -0.00017
F14 -0.00206 -0.00221 0.00109
F15 -0.00052 0.00035 -0.00046
F16 -0.00017 0.00018 -0.00048
F17 -0.00017 0.00007 -0.00036
F18 0.00009 -0.00041 -0.00060
F19 -0.00030 0.00012 -0.00046
F20 -0.00036 -0.00004 -0.00038
F21 0.00023 0.00025 -0.00046
F22 -0.00005 -0.00035 -0.00048
F23 0.00011 -0.00045 -0.00074
F24 -0.00147 -0.00143 0.00114
F25 -0.00020 -0.00043 -0.00050
F26 0.00024 0.00011 -0.00012
F27 0.00031 0.00040 -0.00031
F28 -0.00005 -0.00013 -0.00063
Fe1 0.00050 0.00028 0.00172
Fe2 0.00088 0.00147 0.00268
Fe3 0.00355 0.00046 0.00383
Fe4 -0.00038 -0.00050 0.00080
Fe5 0.00020 -0.00011 0.00193
Fe6 0.00006 -0.00014 0.00133
Fe7 -0.00035 0.00016 0.00177
Fe8 -0.00027 -0.00038 0.00101
Fe9 -0.00010 0.00013 0.00149
Fe10 -0.00017 0.00000 0.00086
Pd1 0.12362 0.00306 -0.00151
Pd2 0.00000 -0.00003 0.00008
Pd3 0.02105 0.05774 -0.00216
Pd4 -0.00024 0.00017 0.00011
Pd5 -0.22774 -0.04059 -0.05881
Pd6 0.00007 -0.00021 0.00030
Pd7 0.00005 0.00011 0.00015
Pd8 0.01912 -0.04394 -0.00300

Pd5 moved by -0.01500 -0.00014 -0.00019; energy -125638.223442
O1 -0.03152 -0.01128 -0.02850
O2 -0.00018 0.00001 0.00061
O3 0.00033 0.00017 0.00046
O4 -0.03224 -0.01408 -0.03111
F1 0.00004 0.00036 0.00052
F2 -0.00021 -0.00025 0.00046
F3 -0.00005 0.00039 0.00059
F4 -0.00028 -0.00021 0.00057
F5 -0.00023 -0.00026 0.00045
F6 -0.00058 -0.00016 0.00115
F7 -0.00005 0.00057 0.00038
F8 0.00027 0.00000 0.00041
F9 0.00019 -0.00005 0.00037
F10 -0.00036 -0.00011 0.00052
F11 -0.00026 -0.00019 0.00018
F12 -0.00006 0.00040 0.00089
F13 0.00031 -0.00028 0.00068
F14 0.00152 0.00151 -0.00108
F15 0.00003 -0.00009 0.00056
F16 0.00030 -0.00010 0.00042
F17 0.00034 -0.00028 0.00066
F18 0.00001 0.00015 0.00029
F19 0.00017 -0.00020 0.00050
F20 -0.00049 -0.00008 0.00035
F21 -0.00030 -0.00006 0.00037
F22 -0.00008 0.00029 0.00055
F23 0.00008 0.00022 0.00024
F24 0.00237 0.00154 -0.00115
F25 0.00021 -0.00015 0.00059
F26 -0.00031 -0.00020 0.00071
F27 0.00019 0.00030 0.00034
F28 0.00058 -0.00016 0.00055
Fe1 0.00063 0.00008 -0.00098
Fe2 -0.00202 -0.00183 -0.00340
Fe3 -0.00266 0.00033 -0.00315
Fe4 -0.00047 -0.00031 -0.00154
Fe5 0.00007 0.00016 -0.00106
Fe6 -0.00006 0.00014 -0.00130
Fe7 0.00053 0.00007 -0.00085
Fe8 -0.00001 0.00033 -0.00193
Fe9 0.00011 -0.00013 -0.00152
Fe10 -0.00001 -0.00021 -0.00175
Pd1 -0.12373 -0.00321 0.00158
Pd2 -0.00003 0.00029 -0.00011
Pd3 -0.02102 -0.05795 0.00218
Pd4 0.00003 -0.00002 -0.00007
Pd5 0.22824 0.04040 0.05879
Pd6 0.00015 -0.00016 -0.00030
Pd7 -0.00012 0.00001 -0.00015
Pd8 -0.01934 0.04427 0.00300

Pd5 moved by 0.00146 0.00088 0.01490; energy -125638.224489
O1 0.02827 0.01667 0.04725
O2 -0.00034 -0.00030 -0.00097
O3 -0.00003 0.00015 -0.00095
O4 0.02478 0.01511 0.04512
F1 0.00013 -0.00051 -0.00095
F2 0.00054 0.00021 -0.00080
F3 -0.00005 -0.00040 -0.00073
F4 0.00011 0.00024 -0.00169
F5 0.00057 0.00022 -0.00089
F6 0.00015 -0.00004 -0.00113
F7 0.00011 -0.00031 -0.00093
F8 0.00015 0.00014 -0.00041
F9 -0.00055 0.00036 -0.00104
F10 0.00045 0.00036 -0.00081
F11 0.00059 0.00034 -0.00112
F12 0.00000 0.00032 0.00010
F13 -0.00042 0.00015 -0.00058
F14 -0.00185 -0.00133 0.00361
F15 -0.00071 0.00049 -0.00083
F16 -0.00040 0.00032 -0.00092
F17 -0.00038 0.00020 -0.00078
F18 0.00010 -0.00066 -0.00106
F19 -0.00050 0.00027 -0.00088
F20 -0.00029 -0.00001 -0.00066
F21 0.00043 0.00041 -0.00088
F22 -0.00004 -0.00058 -0.00087
F23 0.00011 -0.00067 -0.00110
F24 -0.00117 -0.00090 0.00367
F25 -0.00008 -0.00058 -0.00052
F26 0.00051 0.00026 -0.00052
F27 0.00034 0.00044 -0.00061
F28 -0.00007 -0.00005 -0.00062
Fe1 0.00045 0.00034 0.00269
Fe2 0.00146 0.00211 0.00366
Fe3 0.00332 0.00107 0.00434
Fe4 -0.00033 -0.00058 0.00193
Fe5 0.00024 -0.00021 0.00304
Fe6 0.00009 -0.00026 0.00259
Fe7 -0.00045 -0.00011 0.00352
Fe8 -0.00060 -0.00041 0.00267
Fe9 -0.00018 0.00021 0.00263
Fe10 -0.00024 0.00010 0.00211
Pd1 0.02046 -0.00369 -0.00928
Pd2 0.00002 -0.00016 0.00019
Pd3 0.00639 0.01949 -0.00922
Pd4 -0.00035 0.00024 0.00023
Pd5 -0.08150 -0.04896 -0.07913
Pd6 0.00003 -0.00023 0.00059
Pd7 0.00011 0.00015 0.00031
Pd8 0.00059 0.00061 -0.00937

Pd6 moved by 0.01500 0.00014 0.00019; energy -125638.223941
O1 0.00027 0.00016 0.00023
O2 -0.00045 -0.00013 -0.00201
O3 -0.00009 0.00022 -0.00186
O4 -0.00016 -0.00016 0.00025
F1 0.00006 0.00017 0.00020
F2 -0.00005 -0.00016 0.00021
F3 -0.00003 0.00019 0.00040
F4 -0.00010 -0.00003 -0.00011
F5 -0.00003 -0.00014 0.00015
F6 -0.00019 -0.00010 0.00051
F7 -0.00004 0.00014 -0.00011
F8 0.00005 0.00007 -0.00007
F9 -0.00001 0.00008 0.00010
F10 -0.00019 0.00000 0.00026
F11 0.00011 -0.00006 -0.00024
F12 -0.00010 0.00025 0.00047
F13 -0.00002 -0.00043 0.00035
F14 -0.00027 -0.00037 0.00013
F15 -0.00047 0.00003 0.00023
F16 0.00015 -0.00002 0.00016
F17 0.00020 -0.00016 0.00037
F18 0.00005 0.00000 0.00005
F19 0.00005 -0.00010 0.00024
F20 0.00507 -0.00021 -0.00520
F21 -0.00016 0.00003 0.00015
F22 -0.00006 0.00007 0.00023
F23 -0.00001 -0.00030 -0.00024
F24 0.00039 0.00004 0.00017
F25 -0.00003 -0.00013 0.00025
F26 -0.00011 0.00002 0.00043
F27 0.00641 -0.00034 -0.00552
F28 0.00036 -0.00022 0.00018
Fe1 0.00539 0.00197 -0.00219
Fe2 -0.00054 -0.00023 -0.00097
Fe3 0.00042 0.00045 -0.00015
Fe4 0.00265 0.00271 -0.00264
Fe5 0.00008 0.00020 -0.00015
Fe6 -0.00003 0.00003 -0.00064
Fe7 0.00012 0.00006 -0.00015
Fe8 -0.00016 0.00003 -0.00110
Fe9 0.00002 -0.00004 -0.00069
Fe10 0.00003 -0.00011 -0.00103
Pd1 0.00017 -0.00011 -0.00006
Pd2 0.10535 -0.00061 0.00255
Pd3 0.00001 -0.00006 -0.00002
Pd4 0.01959 0.04985 0.00068
Pd5 0.00000 -0.00008 -0.00006
Pd6 -0.16273 -0.00857 0.01507
Pd7 0.01914 -0.04409 0.00131
Pd8 -0.00009 0.00019 -0.00013

Pd6 moved by -0.01500 -0.00014 -0.00019; energy -125638.223937
O1 0.00022 0.00006 -0.00025
O2 0.00004 -0.00014 0.00217
O3 0.00041 0.00017 0.00170
O4 -0.00027 -0.00017 -0.00022
F1 0.00007 -0.00009 -0.00024
F2 0.00013 -0.00003 -0.00014
F3 -0.00007 0.00005 -0.00010
F4 0.00017 0.00012 -0.00050
F5 0.00016 -0.00002 -0.00022
F6 0.00007 0.00007 0.00010
F7 0.00002 0.00041 0.00001
F8 -0.00019 0.00021 -0.00047
F9 -0.00015 0.00012 -0.00040
F10 0.00006 0.00015 -0.00016
F11 0.00000 0.00009 -0.00034
F12 -0.00009 -0.00002 0.00005
F13 0.00015 0.00014 0.00017
F14 -0.00023 -0.00032 -0.00017
F15 -0.00001 0.00024 -0.00014
F16 -0.00002 0.00010 -0.00023
F17 -0.00003 -0.00004 -0.00006
F18 0.00005 -0.00025 -0.00037
F19 -0.00018 0.00003 -0.00019
F20 -0.00581 0.00012 0.00507
F21 0.00009 0.00017 -0.00025
F22 -0.00007 -0.00014 -0.00017
F23 0.00021 0.00008 -0.00026
F24 0.00046 0.00007 -0.00013
F25 0.00003 -0.00042 -0.00016
F26 0.00004 -0.00011 0.00015
F27 -0.00596 0.00095 0.00565
F28 0.00013 -0.00004 -0.00026
Fe1 -0.00442 -0.00165 0.00283
Fe2 -0.00059 -0.00014 0.00017
Fe3 0.00046 0.00036 0.00095
Fe4 -0.00336 -0.00344 0.00197
Fe5 0.00019 -0.00016 0.00103
Fe6 0.00003 -0.00003 0.00066
Fe7 0.00005 0.00016 0.00109
Fe8 -0.00011 -0.00008 0.00016
Fe9 -0.00001 0.00004 0.00066
Fe10 -0.00020 -0.00011 0.00015
Pd1 0.00005 -0.00003 0.00002
Pd2 -0.10541 0.00092 -0.00249
Pd3 0.00002 -0.00020 0.00005
Pd4 -0.01983 -0.04972 -0.00067
Pd5 0.00007 -0.00004 0.00006
Pd6 0.16296 0.00823 -0.01510
Pd7 -0.01921 0.04418 -0.00131
Pd8 -0.00013 0.00017 0.00013

Pd6 moved by 0.00146 0.00088 0.01490; energy -125638.224238
O1 0.00002 -0.00028 -0.00187
O2 0.00313 0.00255 0.01290
O3 0.00418 0.00191 0.01301
O4 -0.00065 -0.00017 -0.00189
F1 0.00011 -0.00100 -0.00173
F2 0.00086 0.00035 -0.00142
F3 -0.00011 -0.00055 -0.00169
F4 0.00110 0.00065 -0.00184
F5 0.00083 0.00043 -0.00151
F6 0.00096 0.00063 -0.00124
F7 0.00145 0.00017 -0.00237
F8 -0.00102 0.00070 -0.00186
F9 -0.00070 0.00036 -0.00198
F10 0.00089 0.00066 -0.00155
F11 -0.00054 0.00061 -0.00080
F12 -0.00005 -0.00097 -0.00134
F13 0.00034 0.00145 -0.00035
F14 -0.00005 -0.00016 -0.00121
F15 0.00031 0.00146 -0.00228
F16 -0.00072 0.00046 -0.00158
F17 -0.00079 0.00038 -0.00151
F18 0.00006 -0.00113 -0.00181
F19 -0.00096 0.00050 -0.00168
F20 0.00731 0.00150 0.05652
F21 0.00093 0.00067 -0.00164
F22 -0.00006 -0.00092 -0.00153
F23 0.00160 -0.00065 -0.00087
F24 0.00066 0.00013 -0.00117
F25 0.00020 -0.00142 -0.00161
F26 0.00019 -0.00090 -0.00019
F27 0.00435 0.00585 0.06215
F28 -0.00065 0.00058 -0.00170
Fe1 -0.02047 -0.00842 0.00100
Fe2 -0.00077 0.00015 0.00400
Fe3 0.00060 0.00005 0.00475
Fe4 -0.01812 -0.01508 0.00028
Fe5 0.00064 -0.00087 0.00497
Fe6 0.00019 -0.00032 0.00507
Fe7 -0.00020 0.00050 0.00534
Fe8 0.00007 -0.00046 0.00441
Fe9 -0.00019 0.00031 0.00505
Fe10 -0.00064 0.00075 0.00407
Pd1 -0.00036 0.00024 0.00027
Pd2 0.01122 0.00336 -0.00549
Pd3 0.00007 -0.00069 0.00030
Pd4 0.00803 0.00844 -0.00542
Pd5 0.00032 0.00011 0.00048
Pd6 0.00030 0.00002 -0.12380
Pd7 -0.00359 -0.00206 -0.00876
Pd8 -0.00025 0.00010 0.00102
```

The force constants are Φ(iα, jβ) = −ΔF(jβ)/Δu(iα), with the forces at rest taken off. In the first cell the force on O1 changes by -0.15132 eV/Å along its shift, so its spring that way is 0.15132/0.015 = 10.088 eV/Å² from this one sense. The two senses are averaged, and symmetry supplies the other atoms.

An exact Φ is symmetric, and each row sums to zero over the atoms, since moving the whole crystal costs nothing. The raw one is asymmetric by 0.00087 eV/Å² in root mean square and 0.018 at most, and its sums miss zero by up to 0.0081. Both faults were taken out. That repair, weighted by the masses and applied to a mode's eigenvector, measures the mode's noise, which is taken as no less than the root-mean-square asymmetry divided by the mode's mean mass, weighted by the squared displacements. For the lowest mode its size is 5.18e-05 eV/Å²/amu, which is worth 521.47 × √5.18e-05 = 3.8 cm⁻¹. A mode whose frequency is under its own noise can't be told from zero.

Each site's own block of Φ gives the springs that hold it when all other atoms stand still, and the frequencies at which it would rattle alone:

| Site | Atoms | Principal springs (eV/Å²) | Lone frequencies (cm⁻¹) |
| --- | --- | --- | --- |
| O1 | 4 | 9.02 10.20 24.13 | 392 416 640 |
| F1 | 4 | 2.70 4.16 17.01 | 197 244 493 |
| F2 | 4 | 2.59 4.13 17.74 | 192 243 504 |
| F3 | 4 | 2.83 4.34 15.61 | 201 249 473 |
| F4 | 4 | 2.55 3.22 17.27 | 191 215 497 |
| F7 | 4 | 2.08 4.49 18.85 | 173 253 519 |
| F8 | 4 | 2.71 4.91 17.15 | 197 265 495 |
| F14 | 4 | 1.63 5.31 13.41 | 153 276 438 |
| Fe1 | 4 | 16.65 18.82 25.57 | 285 303 353 |
| Fe5 | 4 | 18.06 20.06 22.50 | 297 313 331 |
| Fe6 | 2 | 17.95 19.22 22.29 | 296 306 329 |
| Pd1 | 4 | 7.06 13.65 25.43 | 134 187 255 |
| Pd5 | 2 | 3.30 10.87 18.16 | 92 167 215 |
| Pd6 | 2 | 7.94 10.09 11.67 | 142 161 173 |

### The modes

Dividing Φ by the square roots of the two masses gives the dynamical matrix, whose eigenvalues are the squared frequencies. Three are the crystal's rigid translations, which leaves 147 optical modes. The matrix was first split by the point group's representations, so that each mode has a label however close two frequencies lie. By symmetry the optical modes are 35Ag + 37Bg, allowed in Raman spectra alone; 37Au + 38Bu, allowed in infrared spectra alone.

For the highest mode the eigenvalue is 1.8744 eV/Å²/amu, and 521.47 × √1.8744 = 713.9 cm⁻¹. The number of atoms that take part is the inverse of the sum of the squares of their shares of the kinetic energy.

| Mode | cm⁻¹ | THz | Symmetry | Allowed in | Atoms taking part | Kinetic energy and motion |
| --- | --- | --- | --- | --- | --- | --- |
| 1 | 20.5 | 0.61 | Bg | Raman | 10.7 | Pd 84% |
| 2 | 23.4 | 0.70 | Bu | infrared | 32.6 | F 47%, Fe 46% |
| 3 | 25.2 | 0.76 | Ag | Raman | 10.3 | Pd 88% |
| 4 | 27.7 | 0.83 | Bg | Raman | 17.7 | Pd 63%, F 18% |
| 5 | 29.3 | 0.88 | Bu | infrared | 18.7 | Pd 54%, F 28%, Fe 16% |
| 6 | 34.4 | 1.03 | Au | infrared | 32.4 | Pd 35%, F 32%, Fe 32% |
| 7 | 36.2 | 1.09 | Au | infrared | 32.1 | F 50%, Fe 44% |
| 8 | 54.4 | 1.63 | Au | infrared | 23.5 | F 49%, Fe 40% |
| 9 | 55.6 | 1.67 | Bg | Raman | 17.5 | Pd 42%, F 35%, Fe 22% |
| 10 | 64.4 | 1.93 | Bu | infrared | 27.5 | F 46%, Fe 28%, Pd 25% |
| 11 | 71.3 | 2.14 | Bg | Raman | 27.9 | F 60%, Fe 39% |
| 12 | 72.7 | 2.18 | Ag | Raman | 31.4 | F 57%, Fe 39% |
| 13 | 77.4 | 2.32 | Ag | Raman | 27.1 | F 59%, Fe 37% |
| 14 | 80.3 | 2.41 | Bu | infrared | 20.2 | F 47%, Pd 40% |
| 15 | 84.7 | 2.54 | Bg | Raman | 6.6 | Pd 81%, F 17% |
| 16 | 85.5 | 2.56 | Bu | infrared | 7.1 | Pd 85% |
| 17 | 94.9 | 2.84 | Bg | Raman | 25.8 | F 83% |
| 18 | 96.1 | 2.88 | Au | infrared | 27.9 | F 75%, Fe 16% |
| 19 | 96.7 | 2.90 | Ag | Raman | 21.5 | F 95% |
| 20 | 104.3 | 3.13 | Bu | infrared | 25.9 | F 71%, Pd 22% |
| 21 | 105.7 | 3.17 | Bg | Raman | 19.4 | Pd 44%, F 41% |
| 22 | 106.4 | 3.19 | Au | infrared | 23.1 | F 88% |
| 23 | 108.2 | 3.24 | Ag | Raman | 31.9 | F 62%, Fe 26% |
| 24 | 114.8 | 3.44 | Bu | infrared | 34.4 | F 65%, Pd 24% |
| 25 | 115.5 | 3.46 | Bg | Raman | 25.5 | F 87% |
| 26 | 118.2 | 3.54 | Au | infrared | 24.1 | F 60%, Pd 31% |
| 27 | 119.2 | 3.57 | Ag | Raman | 24.4 | F 73%, Pd 17% |
| 28 | 120.1 | 3.60 | Au | infrared | 17.5 | Pd 51%, F 35% |
| 29 | 121.0 | 3.63 | Ag | Raman | 15.7 | Pd 63%, F 27% |
| 30 | 123.5 | 3.70 | Bu | infrared | 24.8 | F 83% |
| 31 | 131.3 | 3.94 | Bg | Raman | 32.6 | F 76% |
| 32 | 134.6 | 4.03 | Au | infrared | 8.1 | Pd 85% |
| 33 | 134.8 | 4.04 | Ag | Raman | 11.0 | Pd 72%, F 26% |
| 34 | 135.2 | 4.05 | Bg | Raman | 19.8 | F 73% |
| 35 | 136.6 | 4.09 | Bu | infrared | 29.4 | F 78%, Fe 15% |
| 36 | 138.8 | 4.16 | Ag | Raman | 18.3 | Pd 51%, F 40% |
| 37 | 140.6 | 4.21 | Au | infrared | 19.1 | Pd 51%, F 37% |
| 38 | 146.5 | 4.39 | Au | infrared | 17.0 | Pd 50%, F 42% |
| 39 | 147.2 | 4.41 | Ag | Raman | 12.1 | Pd 62%, F 31% |
| 40 | 150.1 | 4.50 | Bg | Raman | 6.6 | Pd 89% |
| 41 | 150.3 | 4.50 | Bu | infrared | 6.6 | Pd 89% |
| 42 | 163.3 | 4.90 | Ag | Raman | 24.3 | F 83% |
| 43 | 164.5 | 4.93 | Au | infrared | 23.4 | F 58%, Fe 31% |
| 44 | 164.5 | 4.93 | Bg | Raman | 18.7 | F 91% |
| 45 | 170.6 | 5.11 | Ag | Raman | 17.5 | F 70%, Fe 24% |
| 46 | 173.8 | 5.21 | Bu | infrared | 22.3 | F 85% |
| 47 | 174.9 | 5.24 | Au | infrared | 26.4 | F 84% |
| 48 | 178.9 | 5.36 | Bu | infrared | 17.4 | F 88% |
| 49 | 179.3 | 5.38 | Au | infrared | 19.5 | F 88% |
| 50 | 184.9 | 5.54 | Bg | Raman | 21.2 | F 78%, Fe 21% |
| 51 | 185.8 | 5.57 | Ag | Raman | 19.2 | F 78%, Fe 21% |
| 52 | 191.6 | 5.75 | Bu | infrared | 29.8 | F 60%, Fe 29% |
| 53 | 193.5 | 5.80 | Bg | Raman | 33.7 | F 64%, Fe 22% |
| 54 | 195.2 | 5.85 | Bu | infrared | 32.5 | F 63%, Fe 32% |
| 55 | 195.2 | 5.85 | Au | infrared | 24.9 | F 70%, Fe 28% |
| 56 | 199.2 | 5.97 | Ag | Raman | 29.8 | F 80%, Fe 19% |
| 57 | 199.3 | 5.98 | Bg | Raman | 32.2 | F 61%, Fe 33% |
| 58 | 208.7 | 6.26 | Bu | infrared | 25.8 | F 58%, Fe 38% |
| 59 | 209.0 | 6.26 | Ag | Raman | 23.9 | F 68%, Fe 32% |
| 60 | 210.3 | 6.31 | Au | infrared | 26.0 | F 62%, Fe 37% |
| 61 | 210.4 | 6.31 | Bg | Raman | 24.9 | F 67%, Fe 27% |
| 62 | 213.1 | 6.39 | Au | infrared | 29.7 | F 58%, Fe 42% |
| 63 | 213.3 | 6.39 | Bu | infrared | 31.3 | F 57%, Fe 39% |
| 64 | 220.6 | 6.61 | Au | infrared | 27.6 | F 68%, Fe 30% |
| 65 | 222.7 | 6.68 | Bu | infrared | 25.1 | F 63%, Fe 32% |
| 66 | 234.0 | 7.01 | Bg | Raman | 20.5 | F 84%, Fe 16% |
| 67 | 234.1 | 7.02 | Ag | Raman | 21.0 | F 82%, Fe 16% |
| 68 | 234.3 | 7.02 | Bu | infrared | 17.6 | F 76%, Fe 22% |
| 69 | 234.9 | 7.04 | Au | infrared | 18.0 | F 72%, Fe 28% |
| 70 | 240.3 | 7.20 | Au | infrared | 23.6 | F 72%, Fe 19% |
| 71 | 241.0 | 7.22 | Au | infrared | 9.2 | Pd 90% |
| 72 | 241.0 | 7.22 | Ag | Raman | 7.9 | Pd 97% |
| 73 | 241.7 | 7.25 | Bu | infrared | 21.4 | F 67%, Fe 23% |
| 74 | 249.6 | 7.48 | Bg | Raman | 10.7 | Pd 74%, F 17% |
| 75 | 252.0 | 7.55 | Bu | infrared | 8.3 | Pd 96% |
| 76 | 255.1 | 7.65 | Bg | Raman | 13.1 | Pd 69%, F 18% |
| 77 | 258.8 | 7.76 | Ag | Raman | 29.1 | F 68%, Fe 30% |
| 78 | 264.2 | 7.92 | Bg | Raman | 23.6 | F 87% |
| 79 | 264.6 | 7.93 | Ag | Raman | 22.4 | F 77%, Fe 21% |
| 80 | 265.8 | 7.97 | Bu | infrared | 11.0 | Pd 73% |
| 81 | 274.9 | 8.24 | Bg | Raman | 25.5 | Pd 33%, Fe 31%, F 31% |
| 82 | 282.6 | 8.47 | Au | infrared | 31.3 | F 77%, Fe 21% |
| 83 | 285.5 | 8.56 | Bu | infrared | 27.1 | F 78%, Fe 20% |
| 84 | 290.4 | 8.71 | Ag | Raman | 24.5 | F 88% |
| 85 | 292.2 | 8.76 | Bg | Raman | 25.0 | F 88% |
| 86 | 294.3 | 8.82 | Au | infrared | 19.2 | F 69%, Fe 31% |
| 87 | 296.4 | 8.89 | Ag | Raman | 20.5 | F 86% |
| 88 | 298.1 | 8.94 | Au | infrared | 20.0 | F 63%, Fe 34% |
| 89 | 298.3 | 8.94 | Bu | infrared | 15.5 | Fe 49%, F 44% |
| 90 | 300.2 | 9.00 | Bg | Raman | 24.3 | F 83% |
| 91 | 300.7 | 9.01 | Ag | Raman | 26.5 | F 82% |
| 92 | 311.5 | 9.34 | Ag | Raman | 19.4 | F 58%, Fe 40% |
| 93 | 312.9 | 9.38 | Bg | Raman | 18.6 | F 58%, Fe 41% |
| 94 | 321.2 | 9.63 | Au | infrared | 25.2 | F 69%, Fe 30% |
| 95 | 322.3 | 9.66 | Bu | infrared | 13.3 | F 65%, Fe 23% |
| 96 | 324.2 | 9.72 | Bu | infrared | 25.9 | F 71%, Fe 25% |
| 97 | 328.0 | 9.83 | Bg | Raman | 9.3 | F 73% |
| 98 | 330.1 | 9.89 | Ag | Raman | 16.8 | Fe 54%, F 42% |
| 99 | 335.7 | 10.07 | Bg | Raman | 18.1 | Fe 58%, F 34% |
| 100 | 348.3 | 10.44 | Au | infrared | 12.4 | Fe 64%, F 33% |
| 101 | 350.6 | 10.51 | Bu | infrared | 12.0 | Fe 64%, F 34% |
| 102 | 354.0 | 10.61 | Au | infrared | 12.3 | Fe 66%, F 33%; stretches Fe–F |
| 103 | 355.0 | 10.64 | Bu | infrared | 13.3 | Fe 68%, F 30%; stretches Fe–F |
| 104 | 363.8 | 10.91 | Bg | Raman | 22.7 | F 57%, Fe 38% |
| 105 | 364.8 | 10.94 | Ag | Raman | 21.0 | F 60%, Fe 40%; stretches Fe–F |
| 106 | 380.0 | 11.39 | Bu | infrared | 13.0 | O 46%, Fe 40% |
| 107 | 382.9 | 11.48 | Au | infrared | 13.2 | Fe 74%, F 23%; stretches Fe–F |
| 108 | 384.2 | 11.52 | Bg | Raman | 4.7 | O 92% |
| 109 | 386.8 | 11.60 | Bu | infrared | 12.5 | O 50%, Fe 36% |
| 110 | 405.7 | 12.16 | Au | infrared | 6.2 | O 80% |
| 111 | 409.1 | 12.27 | Ag | Raman | 5.4 | O 86% |
| 112 | 425.9 | 12.77 | Ag | Raman | 15.8 | F 96%; stretches Fe–F |
| 113 | 426.9 | 12.80 | Bg | Raman | 14.9 | F 96%; stretches Fe–F |
| 114 | 444.9 | 13.34 | Au | infrared | 6.9 | O 74%, Pd 18% |
| 115 | 446.2 | 13.38 | Ag | Raman | 6.9 | O 74%, Pd 18% |
| 116 | 451.1 | 13.52 | Ag | Raman | 22.6 | F 77%, Fe 17%; stretches Fe–F |
| 117 | 451.3 | 13.53 | Bg | Raman | 20.1 | F 83%, Fe 16%; stretches Fe–F |
| 118 | 452.8 | 13.57 | Au | infrared | 27.8 | F 71%, Fe 20%; stretches Fe–F |
| 119 | 454.9 | 13.64 | Bu | infrared | 27.0 | F 75%, Fe 21%; stretches Fe–F |
| 120 | 469.5 | 14.08 | Bu | infrared | 24.1 | F 49%, O 28%, Fe 17%; stretches Fe–F |
| 121 | 472.3 | 14.16 | Bg | Raman | 21.9 | F 46%, O 29%, Fe 20%; stretches Fe–F |
| 122 | 473.4 | 14.19 | Ag | Raman | 23.1 | F 73%, Fe 23%; stretches Fe–F |
| 123 | 477.9 | 14.33 | Au | infrared | 12.6 | F 81%, Fe 18%; stretches Fe–F |
| 124 | 479.5 | 14.38 | Bu | infrared | 20.3 | F 65%, O 17%; stretches Fe–F |
| 125 | 481.0 | 14.42 | Bg | Raman | 16.8 | O 44%, F 36%; stretches Fe–F |
| 126 | 487.0 | 14.60 | Au | infrared | 20.8 | F 79%, Fe 19%; stretches Fe–F |
| 127 | 489.0 | 14.66 | Bu | infrared | 22.1 | F 56%, O 27%; stretches Fe–F |
| 128 | 503.2 | 15.09 | Ag | Raman | 19.5 | F 80%, Fe 18%; stretches Fe–F |
| 129 | 504.9 | 15.14 | Bg | Raman | 19.3 | F 77%, Fe 17%; stretches Fe–F |
| 130 | 509.9 | 15.28 | Au | infrared | 26.4 | F 83%, Fe 17%; stretches Fe–F |
| 131 | 510.9 | 15.32 | Bu | infrared | 28.2 | F 81%, Fe 16%; stretches Fe–F |
| 132 | 513.4 | 15.39 | Ag | Raman | 16.0 | F 84%, Fe 16%; stretches Fe–F |
| 133 | 513.9 | 15.41 | Bg | Raman | 17.2 | F 82%, Fe 16%; stretches Fe–F |
| 134 | 516.3 | 15.48 | Bu | infrared | 23.4 | F 83%, Fe 15%; stretches Fe–F |
| 135 | 516.5 | 15.48 | Au | infrared | 21.0 | F 84%, Fe 16%; stretches Fe–F |
| 136 | 530.5 | 15.90 | Au | infrared | 24.6 | F 72%, Fe 17%; stretches Fe–F |
| 137 | 533.5 | 15.99 | Bu | infrared | 26.0 | F 79%, Fe 16%; stretches Fe–F |
| 138 | 630.5 | 18.90 | Ag | Raman | 13.5 | F 92%; stretches Fe–F |
| 139 | 630.5 | 18.90 | Bg | Raman | 13.4 | F 93%; stretches Fe–F |
| 140 | 635.5 | 19.05 | Au | infrared | 25.5 | F 90%; stretches Fe–F |
| 141 | 636.1 | 19.07 | Bu | infrared | 25.8 | F 90%; stretches Fe–F |
| 142 | 638.6 | 19.14 | Ag | Raman | 16.9 | F 83%; stretches Fe–F |
| 143 | 641.1 | 19.22 | Bg | Raman | 15.7 | F 86%; stretches Fe–F |
| 144 | 663.1 | 19.88 | Au | infrared | 7.5 | O 72%, F 15%; stretches Fe–O |
| 145 | 678.0 | 20.33 | Ag | Raman | 7.0 | O 74%, Fe 17%; stretches Fe–O |
| 146 | 702.5 | 21.06 | Bu | infrared | 5.8 | O 82%; stretches Fe–O |
| 147 | 713.9 | 21.40 | Bg | Raman | 5.6 | O 83%; stretches Fe–O |

The eigenvectors of the lowest and highest modes follow, weighted by mass and of unit length, with one partner of any degenerate set:

| Atom | 20 cm⁻¹ (Bg) | 23 cm⁻¹ (Bu) | 25 cm⁻¹ (Ag) | 702 cm⁻¹ (Bu) | 714 cm⁻¹ (Bg) |
| --- | --- | --- | --- | --- | --- |
| O1 | 0.090 0.054 -0.012 | -0.015 -0.006 0.027 | 0.060 -0.102 0.001 | 0.079 0.143 0.424 | 0.081 0.143 0.426 |
| O2 | -0.090 -0.054 0.012 | -0.015 -0.006 0.027 | -0.060 0.102 -0.001 | 0.079 0.143 0.424 | -0.081 -0.143 -0.426 |
| O3 | -0.090 -0.054 0.012 | -0.013 -0.011 0.027 | -0.062 0.101 0.001 | 0.163 0.002 0.424 | -0.164 -0.004 -0.426 |
| O4 | 0.090 0.054 -0.012 | -0.013 -0.011 0.027 | 0.062 -0.101 -0.001 | 0.163 0.002 0.424 | 0.164 0.004 0.426 |
| F1 | 0.032 0.002 0.006 | -0.048 0.124 -0.013 | 0.007 0.003 -0.019 | -0.001 -0.034 -0.034 | -0.001 0.001 0.002 |
| F2 | -0.016 0.003 -0.012 | 0.087 -0.096 -0.013 | 0.002 0.008 0.009 | 0.036 0.022 -0.035 | -0.001 0.001 0.000 |
| F3 | 0.012 -0.012 0.009 | 0.095 -0.100 -0.014 | 0.006 0.011 -0.004 | -0.001 -0.031 -0.030 | 0.000 -0.001 -0.003 |
| F4 | -0.002 0.035 -0.010 | 0.095 -0.119 -0.009 | 0.019 -0.012 0.025 | 0.038 0.026 -0.041 | -0.003 0.003 -0.006 |
| F5 | -0.005 -0.015 -0.012 | -0.044 0.122 -0.013 | -0.008 0.002 -0.009 | 0.036 0.022 -0.035 | 0.001 -0.001 0.000 |
| F6 | 0.030 -0.018 -0.010 | -0.060 0.139 -0.009 | 0.002 -0.022 -0.025 | 0.041 0.022 -0.041 | 0.002 -0.004 -0.006 |
| F7 | -0.028 -0.006 -0.028 | 0.076 -0.103 -0.001 | -0.030 0.016 -0.002 | 0.000 -0.021 -0.014 | 0.006 -0.025 -0.026 |
| F8 | 0.003 -0.027 0.006 | 0.087 -0.080 -0.015 | 0.021 -0.041 0.000 | -0.014 0.008 -0.008 | 0.020 -0.013 0.026 |
| F9 | -0.005 0.016 0.009 | -0.043 0.131 -0.014 | -0.012 0.000 0.004 | -0.028 0.014 -0.030 | -0.001 0.001 -0.003 |
| F10 | 0.005 0.015 0.012 | -0.044 0.122 -0.013 | 0.008 -0.002 0.009 | 0.036 0.022 -0.035 | -0.001 0.001 0.000 |
| F11 | -0.030 0.018 0.010 | -0.060 0.139 -0.009 | -0.002 0.022 0.025 | 0.041 0.022 -0.041 | -0.002 0.004 0.006 |
| F12 | -0.022 0.016 0.006 | -0.030 0.114 -0.015 | 0.026 -0.038 0.000 | 0.000 -0.016 -0.008 | -0.002 0.024 0.026 |
| F13 | -0.003 0.027 -0.006 | 0.087 -0.080 -0.015 | -0.021 0.041 0.000 | -0.014 0.008 -0.008 | -0.020 0.013 -0.026 |
| F14 | 0.089 0.009 0.082 | 0.045 -0.078 -0.025 | 0.045 -0.055 0.004 | -0.044 -0.036 0.040 | -0.044 -0.036 0.049 |
| F15 | -0.018 -0.022 -0.028 | -0.055 0.116 -0.001 | 0.001 0.034 0.002 | -0.018 0.009 -0.014 | -0.019 0.017 -0.026 |
| F16 | -0.017 -0.027 -0.006 | 0.087 -0.100 -0.013 | 0.006 0.005 -0.019 | -0.030 0.015 -0.034 | -0.001 0.002 -0.002 |
| F17 | 0.005 -0.016 -0.009 | -0.043 0.131 -0.014 | 0.012 0.000 -0.004 | -0.028 0.014 -0.030 | 0.001 -0.001 0.003 |
| F18 | -0.012 0.012 -0.009 | 0.095 -0.100 -0.014 | -0.006 -0.011 0.004 | -0.001 -0.031 -0.030 | 0.000 0.001 0.003 |
| F19 | 0.017 0.027 0.006 | 0.087 -0.100 -0.013 | -0.006 -0.005 0.019 | -0.030 0.015 -0.034 | 0.001 -0.002 0.002 |
| F20 | -0.050 -0.074 -0.082 | -0.048 0.077 -0.025 | -0.028 0.065 0.004 | -0.053 -0.021 0.040 | 0.053 0.022 -0.049 |
| F21 | 0.016 -0.003 0.012 | 0.087 -0.096 -0.013 | -0.002 -0.008 -0.009 | 0.036 0.022 -0.035 | 0.001 -0.001 0.000 |
| F22 | -0.032 -0.002 -0.006 | -0.048 0.124 -0.013 | -0.007 -0.003 0.019 | -0.001 -0.034 -0.034 | 0.001 -0.001 -0.002 |
| F23 | 0.022 -0.016 -0.006 | -0.030 0.114 -0.015 | -0.026 0.038 0.000 | 0.000 -0.016 -0.008 | 0.002 -0.024 -0.026 |
| F24 | 0.050 0.074 0.082 | -0.048 0.077 -0.025 | 0.028 -0.065 -0.004 | -0.053 -0.021 0.040 | -0.053 -0.022 0.049 |
| F25 | 0.028 0.006 0.028 | 0.076 -0.103 -0.001 | 0.030 -0.016 0.002 | 0.000 -0.021 -0.014 | -0.006 0.025 0.026 |
| F26 | 0.002 -0.035 0.010 | 0.095 -0.119 -0.009 | -0.019 0.012 -0.025 | 0.038 0.026 -0.041 | 0.003 -0.003 0.006 |
| F27 | -0.089 -0.009 -0.082 | 0.045 -0.078 -0.025 | -0.045 0.055 -0.004 | -0.044 -0.036 0.040 | 0.044 0.036 -0.049 |
| F28 | 0.018 0.022 0.028 | -0.055 0.116 -0.001 | -0.001 -0.034 -0.002 | -0.018 0.009 -0.014 | 0.019 -0.017 0.026 |
| Fe1 | -0.064 -0.048 -0.038 | -0.085 0.176 -0.019 | -0.025 0.070 0.023 | -0.025 -0.046 -0.116 | 0.023 0.046 0.154 |
| Fe2 | 0.064 0.048 0.038 | -0.085 0.176 -0.019 | 0.025 -0.070 -0.023 | -0.025 -0.046 -0.116 | -0.023 -0.046 -0.154 |
| Fe3 | 0.073 0.034 0.038 | 0.115 -0.158 -0.019 | 0.050 -0.055 0.023 | -0.053 0.000 -0.116 | -0.052 0.001 -0.154 |
| Fe4 | -0.073 -0.034 -0.038 | 0.115 -0.158 -0.019 | -0.050 0.055 -0.023 | -0.053 0.000 -0.116 | 0.052 -0.001 0.154 |
| Fe5 | -0.028 -0.010 -0.010 | -0.081 0.210 -0.027 | -0.013 0.027 0.013 | -0.003 -0.011 0.049 | 0.003 0.004 0.014 |
| Fe6 | 0.000 0.000 0.000 | 0.151 -0.169 -0.026 | 0.000 0.000 0.000 | -0.001 -0.010 0.058 | 0.000 0.000 0.000 |
| Fe7 | 0.022 0.020 0.010 | 0.147 -0.171 -0.027 | 0.017 -0.024 0.013 | -0.011 0.003 0.049 | -0.004 -0.001 -0.014 |
| Fe8 | 0.028 0.010 0.010 | -0.081 0.210 -0.027 | 0.013 -0.027 -0.013 | -0.003 -0.011 0.049 | -0.003 -0.004 -0.014 |
| Fe9 | 0.000 0.000 0.000 | -0.078 0.213 -0.026 | 0.000 0.000 0.000 | -0.009 0.004 0.058 | 0.000 0.000 0.000 |
| Fe10 | -0.022 -0.020 -0.010 | 0.147 -0.171 -0.027 | -0.017 0.024 -0.013 | -0.011 0.003 0.049 | 0.004 0.001 0.014 |
| Pd1 | 0.258 0.154 -0.015 | -0.048 -0.028 0.062 | 0.178 -0.283 0.030 | 0.032 -0.026 -0.056 | 0.032 -0.025 -0.054 |
| Pd2 | -0.257 -0.155 0.015 | -0.047 -0.029 0.062 | -0.166 0.290 0.030 | -0.007 0.041 -0.056 | 0.007 -0.040 0.054 |
| Pd3 | 0.257 0.155 -0.015 | -0.047 -0.029 0.062 | 0.166 -0.290 -0.030 | -0.007 0.041 -0.056 | -0.007 0.040 -0.054 |
| Pd4 | -0.258 -0.154 0.015 | -0.048 -0.028 0.062 | -0.178 0.283 -0.030 | 0.032 -0.026 -0.056 | -0.032 0.025 0.054 |
| Pd5 | 0.262 0.157 -0.071 | -0.049 -0.029 0.091 | 0.171 -0.284 0.000 | -0.036 -0.022 -0.041 | -0.036 -0.021 -0.041 |
| Pd6 | -0.253 -0.151 -0.231 | -0.044 -0.027 -0.074 | -0.165 0.275 0.000 | 0.003 0.002 -0.016 | -0.003 -0.002 0.019 |
| Pd7 | -0.262 -0.157 0.071 | -0.049 -0.029 0.091 | -0.171 0.284 0.000 | -0.036 -0.022 -0.041 | 0.036 0.021 0.041 |
| Pd8 | 0.253 0.151 0.231 | -0.044 -0.027 -0.074 | 0.165 -0.275 0.000 | 0.003 0.002 -0.016 | 0.003 0.002 -0.019 |

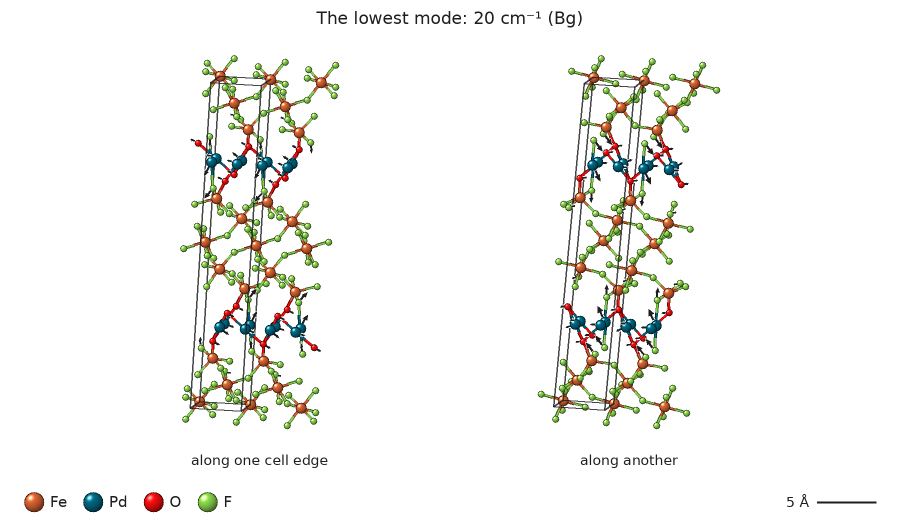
The lowest mode of polymorph S1 of Fe5Pd4O2F14, at 20 cm⁻¹ (Bg). Its kinetic energy and motion: Pd 84%. The arrows give the atoms' displacements, much enlarged and seen along two edges of the cell. Those under 15% of the largest are left out.

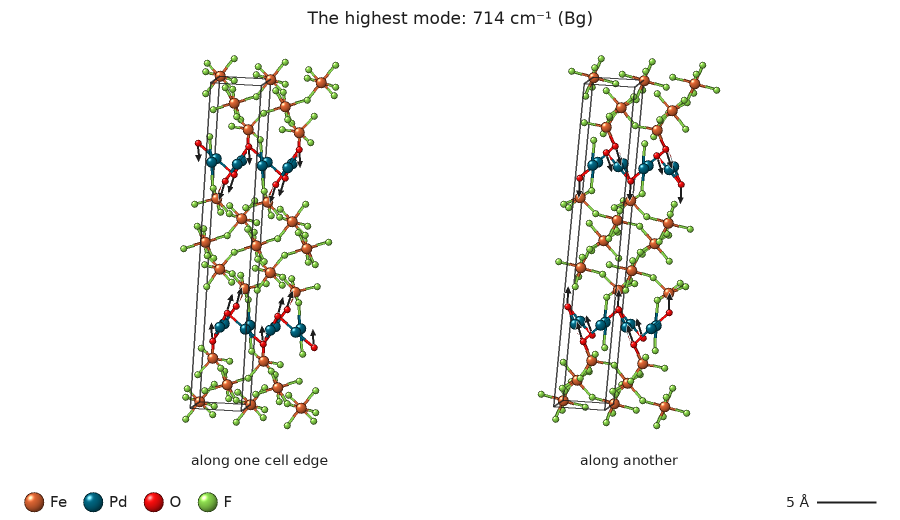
The highest mode of polymorph S1 of Fe5Pd4O2F14, at 714 cm⁻¹ (Bg). Its kinetic energy and motion: O 83%; stretches Fe–O. The arrows give the atoms' displacements, much enlarged and seen along two edges of the cell. Those under 15% of the largest are left out.

### Convergence and error bars

To test the settings, a mode was frozen in, by 0.03 Å for the atom that moves most, in both senses. The table has its normal coordinate Q in Å √amu, and the returned forces projected on it, in eV/(Å √amu). The frequency is 521.47 times the root of (F₋ − F₊)/2Q.

| Mode | k-mesh | Cutoff (eV) | Q | F₊ | F₋ | cm⁻¹ |
| --- | --- | --- | --- | --- | --- | --- |
| 20 cm⁻¹ (Bg) | 8×8×2 | 500 | 0.82631 | -0.001278 | 0.001278 | 20.51 |
| 20 cm⁻¹ (Bg) | 11×11×2 | 500 | 0.82631 | -0.001232 | 0.001231 | 20.13 |
| 20 cm⁻¹ (Bg) | 8×8×2 | 650 | 0.82631 | -0.001283 | 0.001297 | 20.60 |
| 714 cm⁻¹ (Bg) | 8×8×2 | 500 | 0.26272 | -0.493452 | 0.493453 | 714.67 |
| 714 cm⁻¹ (Bg) | 11×11×2 | 500 | 0.26272 | -0.494091 | 0.494092 | 715.14 |
| 714 cm⁻¹ (Bg) | 8×8×2 | 650 | 0.26272 | -0.493364 | 0.493365 | 714.61 |

So the mode at 20 cm⁻¹ (Bg) moves by 0.37 for the finer mesh, 0.10 for the higher cutoff, 0.01 for freezing the mode in place of single atoms and 0.34 for the noise in the force constants, which add in quadrature to ±0.6 cm⁻¹.

So the mode at 714 cm⁻¹ (Bg) moves by 0.46 for the finer mesh, 0.06 for the higher cutoff, 0.73 for freezing the mode in place of single atoms and 0.06 for the noise in the force constants, which add in quadrature to ±0.9 cm⁻¹.

The error bars are numerical, and rounded up. They leave out the functional's own error, which is usually the larger, and all effects of temperature.

### Against the learned potential

The search for structures calculated the same modes in its learned interatomic potential, which is neither PET-MAD nor PET-OMat, and returned the frequencies in the last column.

| Place | DFT (cm⁻¹) | Potential (cm⁻¹) |
| --- | --- | --- |
| 1 | 20 | 24 |
| 2 | 23 | 25 |
| 3 | 25 | 26 |
| 4 | 28 | 29 |
| 5 | 29 | 35 |
| 6 | 34 | 44 |
| 7 | 36 | 49 |
| 8 | 54 | 58 |
| 9 | 56 | 65 |
| 10 | 64 | 66 |
| 11 | 71 | 67 |
| 12 | 73 | 69 |
| 13 | 77 | 73 |
| 14 | 80 | 83 |
| 15 | 85 | 83 |
| 16 | 86 | 89 |
| 17 | 95 | 90 |
| 18 | 96 | 97 |
| 19 | 97 | 98 |
| 20 | 104 | 100 |
| 21 | 106 | 102 |
| 22 | 106 | 110 |
| 23 | 108 | 110 |
| 24 | 115 | 112 |
| 25 | 116 | 113 |
| 26 | 118 | 116 |
| 27 | 119 | 120 |
| 28 | 120 | 120 |
| 29 | 121 | 121 |
| 30 | 123 | 121 |
| 31 | 131 | 122 |
| 32 | 135 | 126 |
| 33 | 135 | 133 |
| 34 | 135 | 137 |
| 35 | 137 | 138 |
| 36 | 139 | 142 |
| 37 | 141 | 149 |
| 38 | 147 | 153 |
| 39 | 147 | 155 |
| 40 | 150 | 160 |
| 41 | 150 | 164 |
| 42 | 163 | 168 |
| 43 | 165 | 170 |
| 44 | 165 | 170 |
| 45 | 171 | 170 |
| 46 | 174 | 171 |
| 47 | 175 | 172 |
| 48 | 179 | 173 |
| 49 | 179 | 183 |
| 50 | 185 | 185 |
| 51 | 186 | 190 |
| 52 | 192 | 192 |
| 53 | 194 | 194 |
| 54 | 195 | 197 |
| 55 | 195 | 198 |
| 56 | 199 | 200 |
| 57 | 199 | 208 |
| 58 | 209 | 209 |
| 59 | 209 | 210 |
| 60 | 210 | 210 |
| 61 | 210 | 212 |
| 62 | 213 | 216 |
| 63 | 213 | 218 |
| 64 | 221 | 222 |
| 65 | 223 | 225 |
| 66 | 234 | 229 |
| 67 | 234 | 229 |
| 68 | 234 | 232 |
| 69 | 235 | 233 |
| 70 | 240 | 238 |
| 71 | 241 | 239 |
| 72 | 241 | 245 |
| 73 | 242 | 249 |
| 74 | 250 | 249 |
| 75 | 252 | 254 |
| 76 | 255 | 256 |
| 77 | 259 | 259 |
| 78 | 264 | 259 |
| 79 | 265 | 264 |
| 80 | 266 | 270 |
| 81 | 275 | 276 |
| 82 | 283 | 281 |
| 83 | 285 | 285 |
| 84 | 290 | 286 |
| 85 | 292 | 286 |
| 86 | 294 | 287 |
| 87 | 296 | 289 |
| 88 | 298 | 289 |
| 89 | 298 | 295 |
| 90 | 300 | 299 |
| 91 | 301 | 301 |
| 92 | 312 | 311 |
| 93 | 313 | 312 |
| 94 | 321 | 315 |
| 95 | 322 | 320 |
| 96 | 324 | 325 |
| 97 | 328 | 339 |
| 98 | 330 | 344 |
| 99 | 336 | 345 |
| 100 | 348 | 347 |
| 101 | 351 | 349 |
| 102 | 354 | 352 |
| 103 | 355 | 365 |
| 104 | 364 | 368 |
| 105 | 365 | 369 |
| 106 | 380 | 369 |
| 107 | 383 | 376 |
| 108 | 384 | 429 |
| 109 | 387 | 431 |
| 110 | 406 | 440 |
| 111 | 409 | 442 |
| 112 | 426 | 447 |
| 113 | 427 | 447 |
| 114 | 445 | 448 |
| 115 | 446 | 450 |
| 116 | 451 | 459 |
| 117 | 451 | 460 |
| 118 | 453 | 465 |
| 119 | 455 | 467 |
| 120 | 470 | 483 |
| 121 | 472 | 487 |
| 122 | 473 | 488 |
| 123 | 478 | 495 |
| 124 | 480 | 497 |
| 125 | 481 | 502 |
| 126 | 487 | 503 |
| 127 | 489 | 507 |
| 128 | 503 | 509 |
| 129 | 505 | 512 |
| 130 | 510 | 523 |
| 131 | 511 | 523 |
| 132 | 513 | 526 |
| 133 | 514 | 527 |
| 134 | 516 | 529 |
| 135 | 516 | 530 |
| 136 | 531 | 533 |
| 137 | 533 | 535 |
| 138 | 630 | 588 |
| 139 | 631 | 593 |
| 140 | 635 | 623 |
| 141 | 636 | 626 |
| 142 | 639 | 631 |
| 143 | 641 | 635 |
| 144 | 663 | 636 |
| 145 | 678 | 638 |
| 146 | 702 | 665 |
| 147 | 714 | 665 |

Paired in order of frequency, the learned potential's 147 optical modes differ from DFT's by 13 cm⁻¹ in root mean square, and by 49 at most. Above 100 cm⁻¹ the potential is 0.4% higher at the median. Its lowest is 24 cm⁻¹ and its highest 665. Each method is on its own relaxed cell.

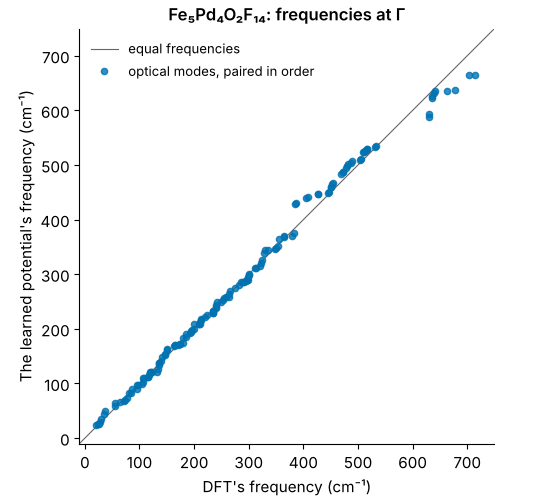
The optical frequencies at Γ of polymorph S1 of Fe5Pd4O2F14, in the learned potential against DFT, paired in order of frequency and not by symmetry. An imaginary frequency is drawn as negative.

```
Our DFT code, r²SCAN+rVV10+U with spin, the search for a lower electronic state: 50 atoms (C2/c at rest), 4×4×1 k-points, 500 eV, 90 s on one NVIDIA GB200 GPU
Our DFT code, r²SCAN+rVV10+U with spin, a relaxation of the cell and the atoms: 50 atoms (C2/c at rest), 8×8×2 k-points, 500 eV, 6.2 min on one NVIDIA GB200 GPU
Our DFT code, r²SCAN+rVV10+U with spin, the forces and stress at rest: 50 atoms (C2/c at rest), 8×8×2 k-points, 500 eV, 55 s on one NVIDIA GB200 GPU
Our DFT code, r²SCAN+rVV10+U with spin, the forces of a displaced cell: 50 atoms (C2/c at rest), 8×8×2 k-points, 500 eV, 80 s (median of 75 runs) on one NVIDIA GB200 GPU
Our DFT code, r²SCAN+rVV10+U with spin, the forces of a frozen mode: 50 atoms (C2/c at rest), 8×8×2 k-points, 500 eV, 57 s (median of 4 runs) on one NVIDIA GB200 GPU
Our DFT code, r²SCAN+rVV10+U with spin, the forces of a frozen mode: 50 atoms (C2/c at rest), 11×11×2 k-points, 500 eV, 111 s (median of 4 runs) on one NVIDIA GB200 GPU
Our DFT code, r²SCAN+rVV10+U with spin, the forces of a frozen mode: 50 atoms (C2/c at rest), 8×8×2 k-points, 650 eV, 3.8 min (median of 4 runs) on one NVIDIA GB200 GPU
```

### Limits

Only Γ was calculated, so these modes say nothing of distortions that enlarge the cell. They are harmonic, at 0 K.

## The vibrations under pressure: polymorph S1 of Fe5Pd4O2F14

The modes are from r²SCAN+rVV10 with a Hubbard U of 5.55 eV on Fe and 4.22 eV on Pd, in our DFT code. The log of the vibrations tells of the spins and the U.

Pressure shortens bonds and usually raises their frequencies, and a mode that falls instead may point to a coming distortion. The elastic constants and the atoms' shifts under strain, from strained cells, gave the cell and the atoms for a small pressure of each sign. Each of those cells then had its force constants calculated as the relaxed one had, by displacements of 0.015 Å in r²SCAN+rVV10 with a Hubbard U of 5.55 eV on Fe and 4.22 eV on Pd, in our DFT code.

The relaxed cell was strained in each of the six ways, in both senses, with the atoms held at their fractional places. The stress in GPa, positive in tension, and the forces in eV/Å are from r²SCAN+rVV10 with a Hubbard U of 5.55 eV on Fe and 4.22 eV on Pd on a mesh of 8×8×2 k-points. Shears are engineering strains, and tensors are listed as xx, yy, zz, yz, xz and xy. Our DFT code returned:

```
strain xx +1%
stress 2.0202 0.7649 0.8539 -0.2058 -0.0936 0.0595
O1 0.06211 -0.00694 -0.03223
O2 -0.06211 0.00694 0.03223
O3 0.09424 -0.01969 -0.00230
O4 -0.09424 0.01969 0.00230
F1 -0.00526 0.01284 -0.01311
F2 0.04935 -0.03887 -0.01355
F3 0.01204 -0.01220 0.01478
F4 0.07915 -0.01582 -0.03148
F5 0.06506 -0.02916 -0.02007
F6 0.02857 -0.03831 0.00453
F7 0.01298 0.01546 -0.01250
F8 0.03968 -0.05202 -0.04434
F9 0.04929 -0.03226 -0.03653
F10 -0.06506 0.02916 0.02007
F11 -0.02857 0.03831 -0.00453
F12 0.02542 -0.01160 0.01300
F13 -0.03968 0.05202 0.04434
F14 0.10164 0.07339 -0.01642
F15 -0.06001 0.01013 0.02548
F16 0.04958 -0.02580 -0.03354
F17 -0.04929 0.03226 0.03653
F18 -0.01204 0.01220 -0.01478
F19 -0.04958 0.02580 0.03354
F20 0.17591 0.04593 -0.02530
F21 -0.04935 0.03887 0.01355
F22 0.00526 -0.01284 0.01311
F23 -0.02542 0.01160 -0.01300
F24 -0.17591 -0.04593 0.02530
F25 -0.01298 -0.01546 0.01250
F26 -0.07915 0.01582 0.03148
F27 -0.10164 -0.07339 0.01642
F28 0.06001 -0.01013 -0.02548
Fe1 -0.08502 0.04286 -0.00864
Fe2 0.08502 -0.04286 0.00864
Fe3 -0.04642 0.06335 0.04600
Fe4 0.04642 -0.06335 -0.04600
Fe5 0.00909 -0.00516 0.01857
Fe6 0.00000 0.00000 0.00000
Fe7 -0.02792 -0.00163 0.00704
Fe8 -0.00909 0.00516 -0.01857
Fe9 0.00000 0.00000 0.00000
Fe10 0.02792 0.00163 -0.00704
Pd1 0.00350 0.00186 -0.00160
Pd2 0.00230 -0.00182 -0.00256
Pd3 -0.00230 0.00182 0.00256
Pd4 -0.00350 -0.00186 0.00160
Pd5 -0.00859 -0.00016 -0.00017
Pd6 0.00134 -0.00127 -0.00879
Pd7 0.00859 0.00016 0.00017
Pd8 -0.00134 0.00127 0.00879

strain xx -1%
stress -2.1756 -0.8213 -0.9255 0.2296 0.1141 -0.0592
O1 -0.06259 0.00916 0.03643
O2 0.06259 -0.00916 -0.03643
O3 -0.09498 0.02170 0.00409
O4 0.09498 -0.02170 -0.00409
F1 0.00536 -0.01267 0.01298
F2 -0.05675 0.03870 0.01783
F3 -0.01230 0.01236 -0.01441
F4 -0.08715 0.01473 0.03550
F5 -0.07349 0.02814 0.02492
F6 -0.03574 0.03836 -0.00145
F7 -0.01304 -0.01473 0.01242
F8 -0.04408 0.05700 0.04534
F9 -0.05572 0.03676 0.03630
F10 0.07349 -0.02814 -0.02492
F11 0.03574 -0.03836 0.00145
F12 -0.02621 0.01258 -0.01243
F13 0.04408 -0.05700 -0.04534
F14 -0.10604 -0.07873 0.01859
F15 0.06826 -0.01424 -0.02297
F16 -0.05650 0.03002 0.03285
F17 0.05572 -0.03676 -0.03630
F18 0.01230 -0.01236 0.01441
F19 0.05650 -0.03002 -0.03285
F20 -0.19147 -0.05148 0.03211
F21 0.05675 -0.03870 -0.01783
F22 -0.00536 0.01267 -0.01298
F23 0.02621 -0.01258 0.01243
F24 0.19147 0.05148 -0.03211
F25 0.01304 0.01473 -0.01242
F26 0.08715 -0.01473 -0.03550
F27 0.10604 0.07873 -0.01859
F28 -0.06826 0.01424 0.02297
Fe1 0.09324 -0.04094 0.00911
Fe2 -0.09324 0.04094 -0.00911
Fe3 0.05313 -0.06648 -0.04578
Fe4 -0.05313 0.06648 0.04578
Fe5 -0.01194 0.00633 -0.01994
Fe6 0.00000 0.00000 0.00000
Fe7 0.02954 0.00269 -0.00732
Fe8 0.01194 -0.00633 0.01994
Fe9 0.00000 0.00000 0.00000
Fe10 -0.02954 -0.00269 0.00732
Pd1 -0.00362 -0.00226 0.00156
Pd2 -0.00232 0.00209 0.00300
Pd3 0.00232 -0.00209 -0.00300
Pd4 0.00362 0.00226 -0.00156
Pd5 0.00970 0.00001 0.00005
Pd6 -0.00104 0.00083 0.00877
Pd7 -0.00970 -0.00001 -0.00005
Pd8 0.00104 -0.00083 -0.00877

strain yy +1%
stress 0.7648 1.9210 0.8323 0.1264 -0.0348 0.0364
O1 0.03263 0.08675 -0.05762
O2 -0.03263 -0.08675 0.05762
O3 0.02216 0.06326 -0.08781
O4 -0.02216 -0.06326 0.08781
F1 -0.00631 0.07495 -0.03775
F2 -0.00540 -0.06161 0.01813
F3 0.01222 -0.07839 0.03472
F4 -0.00599 -0.03883 0.00509
F5 -0.00052 -0.05900 0.01754
F6 -0.01824 -0.05367 0.02360
F7 0.00964 0.06841 -0.04826
F8 0.03411 -0.06291 -0.00196
F9 0.02155 -0.03391 -0.01254
F10 0.00052 0.05900 -0.01754
F11 0.01824 0.05367 -0.02360
F12 0.04022 -0.10329 0.03436
F13 -0.03411 0.06291 0.00196
F14 0.05916 0.08785 -0.01018
F15 -0.02653 0.01029 0.03559
F16 0.02465 -0.02759 -0.01704
F17 -0.02155 0.03391 0.01254
F18 -0.01222 0.07839 -0.03472
F19 -0.02465 0.02759 0.01704
F20 0.03972 0.01858 -0.00057
F21 0.00540 0.06161 -0.01813
F22 0.00631 -0.07495 0.03775
F23 -0.04022 0.10329 -0.03436
F24 -0.03972 -0.01858 0.00057
F25 -0.00964 -0.06841 0.04826
F26 0.00599 0.03883 -0.00509
F27 -0.05916 -0.08785 0.01018
F28 0.02653 -0.01029 -0.03559
Fe1 0.03118 -0.11565 -0.03364
Fe2 -0.03118 0.11565 0.03364
Fe3 -0.04802 -0.07389 -0.08862
Fe4 0.04802 0.07389 0.08862
Fe5 -0.00105 -0.01040 -0.01078
Fe6 0.00000 0.00000 0.00000
Fe7 0.01736 0.01747 0.00032
Fe8 0.00105 0.01040 0.01078
Fe9 0.00000 0.00000 0.00000
Fe10 -0.01736 -0.01747 -0.00032
Pd1 -0.00446 0.00532 0.00105
Pd2 0.00358 -0.00191 0.00201
Pd3 -0.00358 0.00191 -0.00201
Pd4 0.00446 -0.00532 -0.00105
Pd5 0.00630 0.00443 0.00017
Pd6 0.00100 -0.00280 0.00890
Pd7 -0.00630 -0.00443 -0.00017
Pd8 -0.00100 0.00280 -0.00890

strain yy -1%
stress -0.8209 -2.0716 -0.9005 -0.1373 0.0443 -0.0339
O1 -0.03194 -0.09145 0.06230
O2 0.03194 0.09145 -0.06230
O3 -0.02072 -0.06881 0.09438
O4 0.02072 0.06881 -0.09438
F1 0.00772 -0.09033 0.03593
F2 0.00747 0.06418 -0.02054
F3 -0.01446 0.09425 -0.03275
F4 0.00802 0.04107 -0.00679
F5 0.00239 0.06163 -0.01995
F6 0.02017 0.05595 -0.02534
F7 -0.01024 -0.08274 0.04697
F8 -0.03681 0.06577 0.00044
F9 -0.02308 0.03475 0.01147
F10 -0.00239 -0.06163 0.01995
F11 -0.02017 -0.05595 0.02534
F12 -0.04504 0.12139 -0.03211
F13 0.03681 -0.06577 -0.00044
F14 -0.06296 -0.09179 0.01293
F15 0.02653 -0.01018 -0.03620
F16 -0.02568 0.02804 0.01649
F17 0.02308 -0.03475 -0.01147
F18 0.01446 -0.09425 0.03275
F19 0.02568 -0.02804 -0.01649
F20 -0.04109 -0.01875 0.00026
F21 -0.00747 -0.06418 0.02054
F22 -0.00772 0.09033 -0.03593
F23 0.04504 -0.12139 0.03211
F24 0.04109 0.01875 -0.00026
F25 0.01024 0.08274 -0.04697
F26 -0.00802 -0.04107 0.00679
F27 0.06296 0.09179 -0.01293
F28 -0.02653 0.01018 0.03620
Fe1 -0.03435 0.13568 0.04033
Fe2 0.03435 -0.13568 -0.04033
Fe3 0.05291 0.07662 0.09476
Fe4 -0.05291 -0.07662 -0.09476
Fe5 0.00223 0.01044 0.01303
Fe6 0.00000 0.00000 0.00000
Fe7 -0.02002 -0.01758 -0.00003
Fe8 -0.00223 -0.01044 -0.01303
Fe9 0.00000 0.00000 0.00000
Fe10 0.02002 0.01758 0.00003
Pd1 0.00472 -0.00539 -0.00082
Pd2 -0.00391 0.00302 -0.00229
Pd3 0.00391 -0.00302 0.00229
Pd4 -0.00472 0.00539 0.00082
Pd5 -0.00652 -0.00484 -0.00005
Pd6 -0.00096 0.00232 -0.00867
Pd7 0.00652 0.00484 0.00005
Pd8 0.00096 -0.00232 0.00867

strain zz +1%
stress 0.8600 0.8371 1.6860 0.0180 0.0301 0.0214
O1 0.07228 0.10514 0.01993
O2 -0.07228 -0.10514 -0.01993
O3 0.12679 0.01422 0.01992
O4 -0.12679 -0.01422 -0.01992
F1 0.00144 -0.01239 -0.08334
F2 0.01410 -0.03216 -0.00141
F3 0.01010 0.00657 0.08517
F4 0.03176 -0.01554 -0.00921
F5 0.02172 -0.02760 0.00140
F6 -0.00126 -0.03534 0.00921
F7 0.03320 -0.01302 -0.06429
F8 -0.02528 -0.00993 -0.10206
F9 -0.01055 -0.00581 -0.08517
F10 -0.02172 0.02760 -0.00140
F11 0.00126 0.03534 -0.00921
F12 0.02068 0.01760 0.10206
F13 0.02528 0.00993 0.10206
F14 0.05707 0.04575 0.04237
F15 -0.00416 -0.03542 0.06428
F16 -0.01025 0.00712 -0.08334
F17 0.01055 0.00581 0.08517
F18 -0.01010 -0.00657 -0.08517
F19 0.01025 -0.00712 0.08334
F20 0.06725 0.02878 0.04237
F21 -0.01410 0.03216 0.00141
F22 -0.00144 0.01239 0.08334
F23 -0.02068 -0.01760 -0.10206
F24 -0.06725 -0.02878 -0.04237
F25 -0.03320 0.01302 0.06429
F26 -0.03176 0.01554 0.00921
F27 -0.05707 -0.04575 -0.04237
F28 0.00416 0.03542 -0.06428
Fe1 -0.02251 0.08219 0.11013
Fe2 0.02251 -0.08219 -0.11013
Fe3 0.06190 -0.05860 0.11011
Fe4 -0.06190 0.05860 -0.11011
Fe5 0.01360 -0.00150 0.00630
Fe6 0.00000 0.00000 0.00000
Fe7 0.00509 0.01271 0.00630
Fe8 -0.01360 0.00150 -0.00630
Fe9 0.00000 0.00000 0.00000
Fe10 -0.00509 -0.01271 -0.00630
Pd1 0.00099 -0.00073 -0.01240
Pd2 -0.00018 0.00122 -0.01239
Pd3 0.00018 -0.00122 0.01239
Pd4 -0.00099 0.00073 0.01240
Pd5 -0.00085 0.00142 0.00000
Pd6 -0.00011 0.00019 0.00000
Pd7 0.00085 -0.00142 0.00000
Pd8 0.00011 -0.00019 0.00000

strain zz -1%
stress -0.9193 -0.8958 -1.8041 -0.0210 -0.0351 -0.0220
O1 -0.07815 -0.11422 -0.02715
O2 0.07815 0.11422 0.02715
O3 -0.13758 -0.01511 -0.02716
O4 0.13758 0.01511 0.02716
F1 -0.00208 0.01769 0.08995
F2 -0.01423 0.03224 0.00177
F3 -0.01007 -0.01137 -0.09216
F4 -0.03249 0.01605 0.00851
F5 -0.02174 0.02774 -0.00177
F6 0.00115 0.03622 -0.00851
F7 -0.03555 0.01856 0.06894
F8 0.03034 0.00827 0.10936
F9 0.01478 0.00351 0.09216
F10 0.02174 -0.02774 0.00177
F11 -0.00115 -0.03622 0.00851
F12 -0.02159 -0.02286 -0.10937
F13 -0.03034 -0.00827 -0.10936
F14 -0.05743 -0.04627 -0.05407
F15 0.00038 0.04011 -0.06894
F16 0.01463 -0.01018 0.08995
F17 -0.01478 -0.00351 -0.09216
F18 0.01007 0.01137 0.09216
F19 -0.01463 0.01018 -0.08995
F20 -0.06788 -0.02885 -0.05407
F21 0.01423 -0.03224 -0.00177
F22 0.00208 -0.01769 -0.08995
F23 0.02159 0.02286 0.10937
F24 0.06788 0.02885 0.05407
F25 0.03555 -0.01856 -0.06894
F26 0.03249 -0.01605 -0.00851
F27 0.05743 0.04627 0.05407
F28 -0.00038 -0.04011 0.06894
Fe1 0.02227 -0.09326 -0.11786
Fe2 -0.02227 0.09326 0.11786
Fe3 -0.07177 0.06359 -0.11785
Fe4 0.07177 -0.06359 0.11785
Fe5 -0.01469 0.00128 -0.00638
Fe6 0.00000 0.00000 0.00000
Fe7 -0.00579 -0.01356 -0.00638
Fe8 0.01469 -0.00128 0.00638
Fe9 0.00000 0.00000 0.00000
Fe10 0.00579 0.01356 0.00638
Pd1 -0.00099 0.00097 0.01384
Pd2 0.00039 -0.00133 0.01384
Pd3 -0.00039 0.00133 -0.01384
Pd4 0.00099 -0.00097 -0.01384
Pd5 0.00093 -0.00155 0.00000
Pd6 0.00031 -0.00052 0.00000
Pd7 -0.00093 0.00155 0.00000
Pd8 -0.00031 0.00052 0.00000

strain yz +2%
stress -0.4588 0.2125 -0.0115 1.3631 0.0608 -0.1013
O1 0.10360 -0.11863 0.19076
O2 -0.10360 0.11863 -0.19076
O3 0.06674 -0.18588 0.06379
O4 -0.06674 0.18588 -0.06379
F1 -0.00980 -0.00964 -0.06214
F2 0.01547 0.05420 -0.04132
F3 0.02092 0.00243 0.05495
F4 -0.00455 0.02041 -0.01205
F5 0.00199 0.05139 -0.03646
F6 0.01947 0.06291 -0.04563
F7 0.03696 -0.02808 -0.05988
F8 -0.01335 0.01085 0.01551
F9 -0.01486 -0.00585 0.01800
F10 -0.00199 -0.05139 0.03646
F11 -0.01947 -0.06291 0.04563
F12 0.04292 0.02301 0.09080
F13 0.01335 -0.01085 -0.01551
F14 -0.05725 -0.07632 0.03109
F15 -0.02258 0.05763 -0.10249
F16 -0.00428 -0.01303 0.03994
F17 0.01486 0.00585 -0.01800
F18 -0.02092 -0.00243 -0.05495
F19 0.00428 0.01303 -0.03994
F20 -0.02430 -0.01440 0.01387
F21 -0.01547 -0.05420 0.04132
F22 0.00980 0.00964 0.06214
F23 -0.04292 -0.02301 -0.09080
F24 0.02430 0.01440 -0.01387
F25 -0.03696 0.02808 0.05988
F26 0.00455 -0.02041 0.01205
F27 0.05725 0.07632 -0.03109
F28 0.02258 -0.05763 0.10249
Fe1 0.14026 -0.12168 0.26738
Fe2 -0.14026 0.12168 -0.26738
Fe3 0.11299 -0.16850 -0.10369
Fe4 -0.11299 0.16850 0.10369
Fe5 0.02386 -0.01233 -0.00196
Fe6 0.00000 0.00000 0.00000
Fe7 0.04072 0.00116 0.02913
Fe8 -0.02386 0.01233 0.00196
Fe9 0.00000 0.00000 0.00000
Fe10 -0.04072 -0.00116 -0.02913
Pd1 -0.00528 -0.00394 0.01144
Pd2 0.00016 0.00184 -0.02440
Pd3 -0.00016 -0.00184 0.02440
Pd4 0.00528 0.00394 -0.01144
Pd5 -0.00026 -0.00290 0.00574
Pd6 0.00023 -0.00011 -0.00440
Pd7 0.00026 0.00290 -0.00574
Pd8 -0.00023 0.00011 0.00440

strain yz -2%
stress 0.4121 -0.3142 -0.0901 -1.3592 -0.0528 0.1071
O1 -0.10991 0.09001 -0.17698
O2 0.10991 -0.09001 0.17698
O3 -0.06639 0.16270 -0.03823
O4 0.06639 -0.16270 0.03823
F1 0.01020 0.01654 0.07701
F2 -0.01122 -0.04667 0.03673
F3 -0.02250 -0.00861 -0.06843
F4 0.00788 -0.01748 0.00772
F5 0.00206 -0.04392 0.03130
F6 -0.01507 -0.05636 0.04107
F7 -0.04084 0.03558 0.07474
F8 0.01323 -0.00776 -0.01381
F9 0.01521 0.00840 -0.01497
F10 -0.00206 0.04392 -0.03130
F11 0.01507 0.05636 -0.04107
F12 -0.04654 -0.03019 -0.10603
F13 -0.01323 0.00776 0.01381
F14 0.05183 0.07022 -0.02858
F15 0.01892 -0.05431 0.09391
F16 0.00535 0.01425 -0.03570
F17 -0.01521 -0.00840 0.01497
F18 0.02250 0.00861 0.06843
F19 -0.00535 -0.01425 0.03570
F20 0.02000 0.01253 -0.00998
F21 0.01122 0.04667 -0.03673
F22 -0.01020 -0.01654 -0.07701
F23 0.04654 0.03019 0.10603
F24 -0.02000 -0.01253 0.00998
F25 0.04084 -0.03558 -0.07474
F26 -0.00788 0.01748 -0.00772
F27 -0.05183 -0.07022 0.02858
F28 -0.01892 0.05431 -0.09391
Fe1 -0.13728 0.11844 -0.27333
Fe2 0.13728 -0.11844 0.27333
Fe3 -0.11280 0.18650 0.12388
Fe4 0.11280 -0.18650 -0.12388
Fe5 -0.02594 0.01372 0.00510
Fe6 0.00000 0.00000 0.00000
Fe7 -0.03946 -0.00392 -0.02615
Fe8 0.02594 -0.01372 -0.00510
Fe9 0.00000 0.00000 0.00000
Fe10 0.03946 0.00392 0.02615
Pd1 0.00549 0.00369 -0.01189
Pd2 -0.00046 -0.00070 0.02412
Pd3 0.00046 0.00070 -0.02412
Pd4 -0.00549 -0.00369 0.01189
Pd5 0.00061 0.00327 -0.00609
Pd6 0.00023 -0.00016 0.00373
Pd7 -0.00061 -0.00327 0.00609
Pd8 -0.00023 0.00016 -0.00373

strain xz +2%
stress -0.3684 -0.2039 -0.2350 -0.0435 1.2499 -0.4580
O1 -0.02162 0.10686 0.16544
O2 0.02162 -0.10686 -0.16544
O3 0.00305 0.13659 0.23857
O4 -0.00305 -0.13659 -0.23857
F1 -0.02102 -0.00437 0.00610
F2 -0.04566 0.05306 0.02114
F3 0.02630 0.01464 0.01551
F4 -0.10443 0.00189 0.06483
F5 -0.06233 0.04003 0.02751
F6 0.02454 0.06203 -0.02858
F7 -0.01730 0.00086 0.07094
F8 -0.03945 -0.03205 -0.12835
F9 -0.02231 -0.02389 -0.05719
F10 0.06233 -0.04003 -0.02751
F11 -0.02454 -0.06203 0.02858
F12 0.01893 0.01758 0.06679
F13 0.03945 0.03205 0.12835
F14 -0.02880 -0.03930 -0.10858
F15 0.02392 -0.04508 0.02451
F16 -0.01801 -0.01194 -0.05289
F17 0.02231 0.02389 0.05719
F18 -0.02630 -0.01464 -0.01551
F19 0.01801 0.01194 0.05289
F20 -0.09077 -0.00649 -0.09736
F21 0.04566 -0.05306 -0.02114
F22 0.02102 0.00437 -0.00610
F23 -0.01893 -0.01758 -0.06679
F24 0.09077 0.00649 0.09736
F25 0.01730 -0.00086 -0.07094
F26 0.10443 -0.00189 -0.06483
F27 0.02880 0.03930 0.10858
F28 -0.02392 0.04508 -0.02451
Fe1 -0.08760 0.09255 0.02226
Fe2 0.08760 -0.09255 -0.02226
Fe3 -0.05298 0.08666 0.24363
Fe4 0.05298 -0.08666 -0.24363
Fe5 0.03557 0.04510 0.03980
Fe6 0.00000 0.00000 0.00000
Fe7 0.03232 0.02497 0.02123
Fe8 -0.03557 -0.04510 -0.03980
Fe9 0.00000 0.00000 0.00000
Fe10 -0.03232 -0.02497 -0.02123
Pd1 -0.01088 0.00307 -0.03191
Pd2 -0.00564 -0.01443 -0.00787
Pd3 0.00564 0.01443 0.00787
Pd4 0.01088 -0.00307 0.03191
Pd5 -0.00627 0.00870 -0.00411
Pd6 0.00127 -0.00391 0.00278
Pd7 0.00627 -0.00870 0.00411
Pd8 -0.00127 0.00391 -0.00278

strain xz -2%
stress 0.1573 0.0530 -0.1175 -0.0531 -1.4153 0.4507
O1 0.07566 -0.09687 -0.14983
O2 -0.07566 0.09687 0.14983
O3 0.00010 -0.06158 -0.23550
O4 -0.00010 0.06158 0.23550
F1 0.02225 0.00397 -0.00537
F2 0.03579 -0.05134 -0.01499
F3 -0.02779 -0.01342 -0.01486
F4 0.06724 -0.02401 -0.04112
F5 0.05264 -0.03814 -0.02388
F6 0.00396 -0.04750 0.01363
F7 0.02365 -0.03349 -0.07480
F8 0.06186 0.02491 0.11118
F9 0.02789 0.02172 0.06695
F10 -0.05264 0.03814 0.02388
F11 -0.00396 0.04750 -0.01363
F12 -0.02269 -0.03210 -0.03657
F13 -0.06186 -0.02491 -0.11118
F14 0.05075 0.05124 -0.02733
F15 -0.00030 0.02826 -0.02746
F16 0.02341 0.00904 0.06432
F17 -0.02789 -0.02172 -0.06695
F18 0.02779 0.01342 0.01486
F19 -0.02341 -0.00904 -0.06432
F20 0.10818 0.02063 -0.03873
F21 -0.03579 0.05134 0.01499
F22 -0.02225 -0.00397 0.00537
F23 0.02269 0.03210 0.03657
F24 -0.10818 -0.02063 0.03873
F25 -0.02365 0.03349 0.07480
F26 -0.06724 0.02401 0.04112
F27 -0.05075 -0.05124 0.02733
F28 0.00030 -0.02826 0.02746
Fe1 0.04633 -0.14873 -0.01233
Fe2 -0.04633 0.14873 0.01233
Fe3 -0.01842 -0.10955 -0.25572
Fe4 0.01842 0.10955 0.25572
Fe5 -0.03739 -0.03152 -0.02960
Fe6 0.00000 0.00000 0.00000
Fe7 -0.02211 -0.03327 -0.01091
Fe8 0.03739 0.03152 0.02960
Fe9 0.00000 0.00000 0.00000
Fe10 0.02211 0.03327 0.01091
Pd1 0.00177 0.00208 0.02134
Pd2 0.00650 0.00264 -0.00033
Pd3 -0.00650 -0.00264 0.00033
Pd4 -0.00177 -0.00208 -0.02134
Pd5 -0.00333 0.00272 0.00373
Pd6 0.00001 -0.00025 -0.00211
Pd7 0.00333 -0.00272 -0.00373
Pd8 -0.00001 0.00025 0.00211

strain xy +2%
stress 0.0825 0.0132 0.0154 -0.0926 -0.4403 1.2987
O1 -0.03285 0.06335 0.12438
O2 0.03285 -0.06335 -0.12438
O3 -0.03930 0.03046 0.09162
O4 0.03930 -0.03046 -0.09162
F1 0.01671 -0.01723 -0.00393
F2 -0.03129 -0.03664 0.02399
F3 -0.01767 0.01774 0.01679
F4 0.01511 -0.02461 -0.00224
F5 -0.01018 -0.02436 0.01256
F6 -0.04018 -0.06659 0.03118
F7 0.02151 0.00113 0.03768
F8 -0.10066 0.08794 -0.00674
F9 -0.06311 0.04759 0.00542
F10 0.01018 0.02436 -0.01256
F11 0.04018 0.06659 -0.03118
F12 -0.02536 0.06673 0.03863
F13 0.10066 -0.08794 0.00674
F14 0.13434 0.11924 -0.03453
F15 0.04067 -0.03780 -0.05091
F16 -0.05949 0.04506 0.01689
F17 0.06311 -0.04759 -0.00542
F18 0.01767 -0.01774 -0.01679
F19 0.05949 -0.04506 -0.01689
F20 0.10097 0.07275 -0.02410
F21 0.03129 0.03664 -0.02399
F22 -0.01671 0.01723 0.00393
F23 0.02536 -0.06673 -0.03863
F24 -0.10097 -0.07275 0.02410
F25 -0.02151 -0.00113 -0.03768
F26 -0.01511 0.02461 0.00224
F27 -0.13434 -0.11924 0.03453
F28 -0.04067 0.03780 0.05091
Fe1 0.07111 0.03382 0.18639
Fe2 -0.07111 -0.03382 -0.18639
Fe3 0.12165 -0.13349 0.12871
Fe4 -0.12165 0.13349 -0.12871
Fe5 -0.03694 -0.03770 0.02934
Fe6 0.00000 0.00000 0.00000
Fe7 -0.01871 -0.00290 0.04308
Fe8 0.03694 0.03770 -0.02934
Fe9 0.00000 0.00000 0.00000
Fe10 0.01871 0.00290 -0.04308
Pd1 0.00597 -0.00402 -0.00695
Pd2 0.00054 0.01056 -0.00558
Pd3 -0.00054 -0.01056 0.00558
Pd4 -0.00597 0.00402 0.00695
Pd5 0.00331 0.00999 0.00012
Pd6 -0.00147 0.00182 0.00917
Pd7 -0.00331 -0.00999 -0.00012
Pd8 0.00147 -0.00182 -0.00917

strain xy -2%
stress -0.1555 -0.1250 -0.0715 0.1143 0.4611 -1.2748
O1 0.02656 -0.05944 -0.12215
O2 -0.02656 0.05944 0.12215
O3 0.03319 -0.02653 -0.08832
O4 -0.03319 0.02653 0.08832
F1 -0.01702 0.01683 0.00372
F2 0.03655 0.04541 -0.02848
F3 0.01776 -0.01679 -0.01623
F4 -0.01230 0.03272 -0.00120
F5 0.01387 0.03227 -0.01668
F6 0.04580 0.07483 -0.03504
F7 -0.02121 -0.00002 -0.03739
F8 0.08462 -0.07463 0.00210
F9 0.05225 -0.03844 -0.00804
F10 -0.01387 -0.03227 0.01668
F11 -0.04580 -0.07483 0.03504
F12 0.02525 -0.06461 -0.03864
F13 -0.08462 0.07463 -0.00210
F14 -0.14889 -0.13242 0.04148
F15 -0.03360 0.03438 0.04950
F16 0.04953 -0.03749 -0.01847
F17 -0.05225 0.03844 0.00804
F18 -0.01776 0.01679 0.01623
F19 -0.04953 0.03749 0.01847
F20 -0.10966 -0.07371 0.02787
F21 -0.03655 -0.04541 0.02848
F22 0.01702 -0.01683 -0.00372
F23 -0.02525 0.06461 0.03864
F24 0.10966 0.07371 -0.02787
F25 0.02121 0.00002 0.03739
F26 0.01230 -0.03272 0.00120
F27 0.14889 0.13242 -0.04148
F28 0.03360 -0.03438 -0.04950
Fe1 -0.06450 -0.03256 -0.18219
Fe2 0.06450 0.03256 0.18219
Fe3 -0.09737 0.12793 -0.12310
Fe4 0.09737 -0.12793 0.12310
Fe5 0.04220 0.03449 -0.02916
Fe6 0.00000 0.00000 0.00000
Fe7 0.02103 0.00309 -0.04115
Fe8 -0.04220 -0.03449 0.02916
Fe9 0.00000 0.00000 0.00000
Fe10 -0.02103 -0.00309 0.04115
Pd1 -0.00432 0.00387 0.00810
Pd2 0.00014 -0.01123 0.00668
Pd3 -0.00014 0.01123 -0.00668
Pd4 0.00432 -0.00387 -0.00810
Pd5 -0.00368 -0.01134 -0.00009
Pd6 0.00171 -0.00150 -0.00961
Pd7 0.00368 0.01134 0.00009
Pd8 -0.00171 0.00150 0.00961
```

### The squeezed cell

Its vectors, as rows in Å, are:

```
 5.4155   0.0588   0.0733
 2.6033   4.7490   0.0736
 2.7308   1.6357  27.3627
```

It returned this stress in GPa, positive in tension:

```
-0.2986  -0.0004   0.0086
-0.0004  -0.2982   0.0051
 0.0086   0.0051  -0.2947
```

So its pressure is +0.2938 GPa from the relaxed cell's 0.0034, at a volume -1.20% from it. The largest force left on an atom is 6.2 meV/Å. Its displaced cells returned these forces in eV/Å, with the shifts in Å:

```
at rest
O1 -0.00198 0.00211 0.00423
O2 0.00198 -0.00211 -0.00423
O3 0.00093 -0.00274 0.00423
O4 -0.00093 0.00274 -0.00423
F1 0.00028 0.00263 -0.00204
F2 0.00201 -0.00227 0.00010
F3 0.00036 -0.00188 0.00119
F4 0.00419 -0.00020 -0.00192
F5 0.00105 -0.00285 -0.00010
F6 -0.00180 -0.00379 0.00192
F7 -0.00058 0.00496 -0.00086
F8 0.00050 -0.00140 -0.00156
F9 0.00148 -0.00121 -0.00119
F10 -0.00105 0.00285 0.00010
F11 0.00180 0.00379 -0.00192
F12 0.00100 -0.00111 0.00156
F13 -0.00050 0.00140 0.00156
F14 0.00021 0.00150 0.00599
F15 -0.00410 0.00285 0.00086
F16 0.00246 -0.00099 -0.00203
F17 -0.00148 0.00121 0.00119
F18 -0.00036 0.00188 -0.00119
F19 -0.00246 0.00099 0.00203
F20 0.00142 -0.00052 0.00599
F21 -0.00201 0.00227 -0.00010
F22 -0.00028 -0.00263 0.00204
F23 -0.00100 0.00111 -0.00156
F24 -0.00142 0.00052 -0.00599
F25 0.00058 -0.00496 0.00086
F26 -0.00419 0.00020 0.00192
F27 -0.00021 -0.00150 -0.00599
F28 0.00410 -0.00285 -0.00086
Fe1 0.00350 0.00124 0.00238
Fe2 -0.00350 -0.00124 -0.00238
Fe3 0.00275 0.00250 0.00238
Fe4 -0.00275 -0.00250 -0.00238
Fe5 0.00071 -0.00141 0.00087
Fe6 0.00000 0.00000 0.00000
Fe7 -0.00091 0.00129 0.00088
Fe8 -0.00071 0.00141 -0.00087
Fe9 0.00000 0.00000 0.00000
Fe10 0.00091 -0.00129 -0.00088
Pd1 0.00070 -0.00050 0.00052
Pd2 -0.00011 0.00085 0.00052
Pd3 0.00011 -0.00085 -0.00052
Pd4 -0.00070 0.00050 -0.00052
Pd5 0.00026 -0.00043 0.00000
Pd6 -0.00010 0.00016 0.00000
Pd7 -0.00026 0.00043 0.00000
Pd8 0.00010 -0.00016 0.00000

O1 moved by 0.01500 0.00016 0.00020
O1 -0.15241 -0.01730 -0.02352
O2 0.00203 -0.00203 -0.00390
O3 0.00104 -0.00275 0.00476
O4 -0.01747 -0.00230 -0.00845
F1 0.00057 0.00283 -0.00185
F2 0.00176 -0.00243 0.00053
F3 0.00036 -0.00161 0.00164
F4 0.00393 -0.00041 -0.00121
F5 0.00088 -0.00295 0.00020
F6 -0.00189 -0.00432 -0.00613
F7 -0.00064 0.00526 -0.00041
F8 0.00033 -0.00131 -0.00099
F9 0.00164 -0.00129 -0.00088
F10 -0.00118 0.00262 0.00040
F11 0.00160 0.00367 -0.00163
F12 0.00047 0.00230 0.00134
F13 -0.00025 0.00126 0.00200
F14 0.00012 0.00117 0.00705
F15 -0.00393 0.00272 0.00117
F16 0.00269 -0.00113 -0.00158
F17 -0.00139 0.00130 0.00144
F18 -0.00038 0.00215 -0.00073
F19 -0.00223 0.00084 0.00250
F20 0.00135 -0.00055 0.00623
F21 -0.00226 0.00211 0.00032
F22 -0.00031 -0.00245 0.00238
F23 -0.00101 0.00132 -0.00125
F24 0.01610 0.01158 -0.00785
F25 0.00054 -0.00485 0.00125
F26 -0.00447 0.00004 0.00234
F27 -0.00024 -0.00154 -0.00567
F28 0.00662 -0.00332 0.00235
Fe1 0.00356 0.00119 0.00155
Fe2 0.02516 0.02450 0.05712
Fe3 0.00333 0.00230 0.00091
Fe4 -0.00282 -0.00241 -0.00357
Fe5 0.00067 -0.00134 -0.00008
Fe6 -0.00005 0.00014 -0.00133
Fe7 -0.00071 0.00126 -0.00057
Fe8 -0.00367 0.00070 -0.00076
Fe9 0.00006 0.00003 -0.00093
Fe10 0.00099 -0.00140 -0.00218
Pd1 0.06736 -0.02382 -0.05098
Pd2 -0.00012 0.00097 0.00045
Pd3 0.02350 -0.00285 0.00320
Pd4 -0.00059 0.00042 -0.00059
Pd5 0.03194 0.01125 0.02268
Pd6 -0.00006 0.00018 -0.00024
Pd7 -0.00032 0.00039 -0.00012
Pd8 -0.00022 -0.00014 0.00358

O1 moved by -0.01500 -0.00016 -0.00020
O1 0.14766 0.02468 0.03591
O2 0.00193 -0.00219 -0.00456
O3 0.00082 -0.00273 0.00371
O4 0.01587 0.00750 -0.00065
F1 0.00000 0.00244 -0.00223
F2 0.00227 -0.00212 -0.00032
F3 0.00037 -0.00214 0.00074
F4 0.00444 0.00001 -0.00263
F5 0.00122 -0.00274 -0.00040
F6 -0.00160 -0.00326 0.00998
F7 -0.00053 0.00466 -0.00131
F8 0.00068 -0.00149 -0.00214
F9 0.00132 -0.00112 -0.00150
F10 -0.00093 0.00308 -0.00019
F11 0.00199 0.00391 -0.00221
F12 0.00151 -0.00450 0.00174
F13 -0.00075 0.00155 0.00113
F14 0.00026 0.00180 0.00499
F15 -0.00427 0.00299 0.00054
F16 0.00222 -0.00085 -0.00249
F17 -0.00158 0.00111 0.00095
F18 -0.00035 0.00161 -0.00164
F19 -0.00268 0.00114 0.00158
F20 0.00147 -0.00051 0.00575
F21 -0.00177 0.00243 -0.00052
F22 -0.00026 -0.00281 0.00169
F23 -0.00099 0.00091 -0.00186
F24 -0.01856 -0.01019 -0.00406
F25 0.00063 -0.00507 0.00047
F26 -0.00391 0.00036 0.00151
F27 -0.00016 -0.00145 -0.00630
F28 0.00159 -0.00240 -0.00404
Fe1 0.00345 0.00130 0.00320
Fe2 -0.03289 -0.02669 -0.06117
Fe3 0.00225 0.00272 0.00383
Fe4 -0.00268 -0.00259 -0.00119
Fe5 0.00074 -0.00148 0.00180
Fe6 0.00005 -0.00014 0.00131
Fe7 -0.00110 0.00131 0.00228
Fe8 0.00223 0.00211 -0.00096
Fe9 -0.00006 -0.00002 0.00092
Fe10 0.00082 -0.00118 0.00043
Pd1 -0.06341 0.02112 0.04917
Pd2 -0.00009 0.00072 0.00060
Pd3 -0.02332 0.00041 -0.00361
Pd4 -0.00080 0.00056 -0.00044
Pd5 -0.03317 -0.01319 -0.02469
Pd6 -0.00013 0.00014 0.00025
Pd7 -0.00020 0.00047 0.00012
Pd8 0.00041 -0.00017 -0.00352

O1 moved by 0.00721 0.01315 0.00020
O1 -0.08950 -0.15594 -0.07066
O2 0.00206 -0.00187 -0.00283
O3 0.00109 -0.00270 0.00456
O4 -0.01366 -0.00907 -0.01104
F1 0.00036 0.00345 -0.00081
F2 0.00177 -0.00242 0.00051
F3 0.00037 -0.00162 0.00163
F4 0.00405 -0.00034 -0.00144
F5 0.00043 -0.00321 0.00093
F6 -0.00524 -0.00832 0.00236
F7 -0.00064 0.00524 -0.00044
F8 0.00031 -0.00140 -0.00093
F9 0.00206 -0.00151 -0.00007
F10 -0.00177 0.00225 0.00119
F11 0.00112 0.00336 -0.00089
F12 0.00126 0.00456 0.00307
F13 -0.00027 0.00126 0.00198
F14 0.00004 0.00170 0.00714
F15 -0.00351 0.00238 0.00197
F16 0.00269 -0.00113 -0.00160
F17 -0.00080 0.00087 0.00199
F18 -0.00037 0.00214 -0.00074
F19 -0.00224 0.00085 0.00248
F20 0.00126 -0.00057 0.00675
F21 -0.00225 0.00211 0.00031
F22 -0.00034 -0.00198 0.00317
F23 -0.00102 0.00183 -0.00049
F24 0.02042 0.01135 -0.01076
F25 0.00062 -0.00495 0.00121
F26 -0.00446 0.00005 0.00232
F27 -0.00026 -0.00155 -0.00563
F28 0.00739 -0.00581 0.00249
Fe1 0.00360 0.00098 -0.00060
Fe2 0.03098 0.05298 0.09732
Fe3 0.00288 0.00299 0.00103
Fe4 -0.00274 -0.00238 -0.00346
Fe5 0.00056 -0.00111 -0.00240
Fe6 -0.00005 0.00012 -0.00128
Fe7 -0.00081 0.00128 -0.00052
Fe8 -0.00255 0.00237 -0.00250
Fe9 0.00038 -0.00036 -0.00309
Fe10 0.00098 -0.00139 -0.00213
Pd1 0.01103 0.01934 0.00449
Pd2 -0.00013 0.00110 0.00039
Pd3 0.01047 0.06445 -0.05030
Pd4 -0.00048 0.00034 -0.00068
Pd5 0.02540 0.02011 0.02252
Pd6 -0.00003 0.00020 -0.00049
Pd7 -0.00040 0.00037 -0.00024
Pd8 -0.00009 -0.00040 0.00421

O1 moved by -0.00721 -0.01315 -0.00020
O1 0.08696 0.15640 0.07905
O2 0.00190 -0.00235 -0.00559
O3 0.00077 -0.00278 0.00391
O4 0.01168 0.01509 0.00197
F1 0.00022 0.00183 -0.00324
F2 0.00225 -0.00213 -0.00030
F3 0.00037 -0.00213 0.00076
F4 0.00431 -0.00007 -0.00242
F5 0.00166 -0.00250 -0.00111
F6 0.00167 0.00073 0.00137
F7 -0.00053 0.00468 -0.00128
F8 0.00070 -0.00141 -0.00220
F9 0.00092 -0.00091 -0.00228
F10 -0.00035 0.00344 -0.00096
F11 0.00246 0.00421 -0.00293
F12 0.00072 -0.00666 0.00008
F13 -0.00073 0.00154 0.00116
F14 0.00033 0.00126 0.00492
F15 -0.00468 0.00331 -0.00023
F16 0.00224 -0.00086 -0.00246
F17 -0.00215 0.00154 0.00041
F18 -0.00036 0.00163 -0.00162
F19 -0.00267 0.00113 0.00161
F20 0.00156 -0.00048 0.00524
F21 -0.00179 0.00242 -0.00050
F22 -0.00023 -0.00327 0.00093
F23 -0.00098 0.00041 -0.00260
F24 -0.02265 -0.01010 -0.00134
F25 0.00054 -0.00495 0.00053
F26 -0.00393 0.00035 0.00154
F27 -0.00014 -0.00144 -0.00633
F28 0.00087 0.00001 -0.00417
Fe1 0.00341 0.00150 0.00529
Fe2 -0.03720 -0.05431 -0.09723
Fe3 0.00273 0.00206 0.00373
Fe4 -0.00276 -0.00261 -0.00132
Fe5 0.00085 -0.00170 0.00405
Fe6 0.00005 -0.00012 0.00124
Fe7 -0.00100 0.00129 0.00221
Fe8 0.00109 0.00042 0.00074
Fe9 -0.00038 0.00036 0.00302
Fe10 0.00083 -0.00119 0.00036
Pd1 -0.01052 -0.02010 -0.00283
Pd2 -0.00009 0.00060 0.00065
Pd3 -0.01048 -0.06353 0.04649
Pd4 -0.00091 0.00065 -0.00036
Pd5 -0.02656 -0.02198 -0.02457
Pd6 -0.00016 0.00012 0.00048
Pd7 -0.00013 0.00050 0.00024
Pd8 0.00029 0.00007 -0.00409

O1 moved by 0.00149 0.00089 0.01490
O1 -0.04519 -0.08004 -0.33780
O2 0.00218 -0.00075 0.00515
O3 0.00130 -0.00229 0.00182
O4 -0.00887 0.00097 -0.02656
F1 -0.00015 0.00692 0.00548
F2 0.00238 -0.00205 -0.00051
F3 0.00037 -0.00226 0.00054
F4 0.00455 -0.00003 -0.00230
F5 -0.00286 -0.00516 0.00638
F6 -0.01944 -0.00696 0.02636
F7 -0.00052 0.00446 -0.00156
F8 -0.00010 -0.00113 -0.00226
F9 0.00507 -0.00312 0.00571
F10 -0.00491 0.00037 0.00631
F11 -0.00242 0.00113 0.00447
F12 0.00002 0.00800 0.00224
F13 -0.00091 0.00161 0.00096
F14 -0.00046 0.00082 0.00839
F15 -0.00039 -0.00007 0.00778
F16 0.00212 -0.00079 -0.00270
F17 0.00201 -0.00123 0.00748
F18 -0.00037 0.00148 -0.00185
F19 -0.00282 0.00120 0.00137
F20 0.00059 -0.00074 0.01050
F21 -0.00163 0.00250 -0.00073
F22 -0.00051 0.00152 0.00903
F23 -0.00113 0.00556 0.00505
F24 0.02342 0.01210 -0.02954
F25 0.00058 -0.00540 0.00014
F26 -0.00376 0.00045 0.00131
F27 -0.00031 -0.00156 -0.00597
F28 0.01215 -0.00607 0.00840
Fe1 0.00385 -0.00062 -0.01631
Fe2 0.04152 0.06426 0.15094
Fe3 0.00205 0.00258 0.00344
Fe4 -0.00197 -0.00235 -0.00010
Fe5 -0.00017 0.00046 -0.01926
Fe6 0.00007 -0.00020 0.00192
Fe7 -0.00083 0.00148 0.00281
Fe8 0.00067 0.00893 -0.01820
Fe9 0.00161 -0.00197 -0.02003
Fe10 0.00076 -0.00112 0.00102
Pd1 -0.04143 0.02802 0.07522
Pd2 -0.00011 0.00184 0.00008
Pd3 0.00460 -0.04885 0.07113
Pd4 0.00018 -0.00021 -0.00129
Pd5 0.03211 0.01884 0.04463
Pd6 0.00017 0.00031 -0.00198
Pd7 -0.00086 0.00023 -0.00098
Pd8 -0.00222 -0.00107 0.01388

O1 moved by -0.00149 -0.00089 -0.01490
O1 0.03536 0.07618 0.34087
O2 0.00179 -0.00342 -0.01330
O3 0.00057 -0.00318 0.00659
O4 0.00735 0.00464 0.01844
F1 0.00071 -0.00153 -0.00934
F2 0.00164 -0.00249 0.00073
F3 0.00036 -0.00148 0.00185
F4 0.00381 -0.00038 -0.00155
F5 0.00485 -0.00061 -0.00639
F6 0.01523 -0.00074 -0.02192
F7 -0.00065 0.00546 -0.00015
F8 0.00112 -0.00168 -0.00086
F9 -0.00200 0.00065 -0.00788
F10 0.00269 0.00524 -0.00592
F11 0.00589 0.00637 -0.00812
F12 0.00190 -0.00971 0.00084
F13 -0.00009 0.00119 0.00218
F14 0.00086 0.00215 0.00363
F15 -0.00770 0.00569 -0.00586
F16 0.00281 -0.00120 -0.00136
F17 -0.00486 0.00358 -0.00493
F18 -0.00036 0.00228 -0.00051
F19 -0.00209 0.00078 0.00272
F20 0.00220 -0.00032 0.00163
F21 -0.00241 0.00204 0.00054
F22 -0.00007 -0.00666 -0.00475
F23 -0.00087 -0.00321 -0.00796
F24 -0.02542 -0.01077 0.01653
F25 0.00058 -0.00450 0.00160
F26 -0.00462 -0.00005 0.00256
F27 -0.00010 -0.00144 -0.00597
F28 -0.00355 0.00011 -0.00975
Fe1 0.00318 0.00305 0.02049
Fe2 -0.04393 -0.05960 -0.14390
Fe3 0.00348 0.00246 0.00130
Fe4 -0.00352 -0.00264 -0.00466
Fe5 0.00156 -0.00322 0.02040
Fe6 -0.00007 0.00020 -0.00196
Fe7 -0.00098 0.00109 -0.00112
Fe8 -0.00219 -0.00597 0.01605
Fe9 -0.00156 0.00192 0.01945
Fe10 0.00105 -0.00146 -0.00280
Pd1 0.04505 -0.03034 -0.07648
Pd2 -0.00010 -0.00011 0.00094
Pd3 -0.00448 0.04983 -0.07484
Pd4 -0.00153 0.00117 0.00021
Pd5 -0.03321 -0.02075 -0.04661
Pd6 -0.00036 0.00001 0.00190
Pd7 0.00031 0.00064 0.00094
Pd8 0.00234 0.00072 -0.01348

F1 moved by 0.01500 0.00016 0.00020
O1 -0.00167 0.00207 0.00392
O2 0.00196 -0.00214 -0.00431
O3 0.00093 -0.00274 0.00423
O4 -0.00095 0.00272 -0.00422
F1 -0.04114 0.00066 -0.00504
F2 0.00201 -0.00227 0.00011
F3 0.00036 -0.00187 0.00119
F4 0.00419 -0.00020 -0.00192
F5 0.00722 -0.00818 -0.00709
F6 0.00192 -0.00368 -0.00814
F7 -0.00059 0.00496 -0.00087
F8 0.00050 -0.00140 -0.00156
F9 0.00333 0.00313 0.00564
F10 0.00486 0.01744 -0.00128
F11 0.00186 0.00364 -0.00186
F12 0.00141 -0.00147 0.00099
F13 -0.00050 0.00140 0.00156
F14 0.00020 0.00149 0.00598
F15 -0.00407 0.00322 0.00026
F16 0.00246 -0.00099 -0.00203
F17 0.00355 -0.00871 0.00263
F18 -0.00037 0.00187 -0.00120
F19 -0.00246 0.00099 0.00203
F20 0.00146 -0.00048 0.00596
F21 -0.00201 0.00227 -0.00011
F22 0.00648 -0.00414 0.00315
F23 -0.00069 0.00108 -0.00175
F24 -0.00155 0.00033 -0.00572
F25 0.00059 -0.00496 0.00086
F26 -0.00418 0.00020 0.00192
F27 -0.00020 -0.00149 -0.00599
F28 0.01162 -0.00130 0.01156
Fe1 0.00362 0.00119 0.00262
Fe2 -0.00766 -0.00011 -0.00324
Fe3 0.00275 0.00250 0.00238
Fe4 -0.00275 -0.00250 -0.00237
Fe5 -0.00482 -0.00261 0.00090
Fe6 0.00000 0.00000 0.00001
Fe7 -0.00091 0.00129 0.00088
Fe8 0.00541 0.00274 0.00208
Fe9 0.00693 -0.00270 -0.00137
Fe10 0.00091 -0.00129 -0.00086
Pd1 0.00066 -0.00044 0.00052
Pd2 -0.00011 0.00084 0.00053
Pd3 0.00012 -0.00088 -0.00050
Pd4 -0.00070 0.00050 -0.00050
Pd5 0.00027 -0.00042 0.00004
Pd6 -0.00010 0.00016 0.00002
Pd7 -0.00026 0.00043 0.00001
Pd8 0.00010 -0.00017 -0.00003

F1 moved by -0.01500 -0.00016 -0.00020
O1 -0.00226 0.00216 0.00452
O2 0.00198 -0.00209 -0.00412
O3 0.00094 -0.00272 0.00420
O4 -0.00093 0.00274 -0.00421
F1 0.04168 0.00475 0.00048
F2 0.00201 -0.00227 0.00011
F3 0.00037 -0.00188 0.00120
F4 0.00419 -0.00020 -0.00192
F5 -0.00516 0.00263 0.00700
F6 -0.00559 -0.00393 0.01189
F7 -0.00059 0.00496 -0.00085
F8 0.00050 -0.00140 -0.00156
F9 -0.00043 -0.00548 -0.00798
F10 -0.00691 -0.01161 0.00143
F11 0.00173 0.00395 -0.00198
F12 0.00059 -0.00070 0.00218
F13 -0.00050 0.00140 0.00157
F14 0.00022 0.00150 0.00600
F15 -0.00413 0.00249 0.00146
F16 0.00246 -0.00099 -0.00203
F17 -0.00649 0.01111 -0.00029
F18 -0.00037 0.00188 -0.00118
F19 -0.00246 0.00099 0.00204
F20 0.00138 -0.00057 0.00602
F21 -0.00202 0.00227 -0.00010
F22 -0.00697 -0.00133 0.00100
F23 -0.00131 0.00114 -0.00137
F24 -0.00129 0.00072 -0.00625
F25 0.00059 -0.00496 0.00087
F26 -0.00419 0.00020 0.00193
F27 -0.00022 -0.00150 -0.00599
F28 -0.00350 -0.00447 -0.01356
Fe1 0.00339 0.00129 0.00214
Fe2 0.00066 -0.00241 -0.00152
Fe3 0.00276 0.00251 0.00237
Fe4 -0.00275 -0.00250 -0.00240
Fe5 0.00625 -0.00023 0.00078
Fe6 0.00000 0.00000 -0.00002
Fe7 -0.00090 0.00128 0.00085
Fe8 -0.00682 0.00073 -0.00295
Fe9 -0.00684 0.00184 0.00120
Fe10 0.00090 -0.00129 -0.00089
Pd1 0.00073 -0.00055 0.00051
Pd2 -0.00011 0.00085 0.00052
Pd3 0.00010 -0.00081 -0.00055
Pd4 -0.00069 0.00049 -0.00053
Pd5 0.00025 -0.00045 -0.00005
Pd6 -0.00010 0.00016 -0.00001
Pd7 -0.00027 0.00043 -0.00001
Pd8 0.00009 -0.00015 0.00002

F1 moved by 0.00721 0.01315 0.00020
O1 -0.00171 0.00279 0.00777
O2 0.00206 -0.00159 -0.00063
O3 0.00117 -0.00257 0.00381
O4 -0.00071 0.00287 -0.00461
F1 -0.01830 -0.16075 -0.08361
F2 0.00192 -0.00233 0.00025
F3 0.00037 -0.00178 0.00135
F4 0.00409 -0.00025 -0.00179
F5 -0.00764 -0.00314 0.00465
F6 -0.00486 -0.00866 0.00166
F7 -0.00061 0.00505 -0.00073
F8 0.00058 -0.00145 -0.00141
F9 0.01174 0.00249 0.01462
F10 0.03111 0.04090 -0.01248
F11 -0.00009 0.00227 0.00044
F12 0.00148 0.00494 0.00623
F13 -0.00043 0.00135 0.00172
F14 0.00013 0.00144 0.00627
F15 -0.00212 0.00155 0.00242
F16 0.00255 -0.00104 -0.00188
F17 -0.02114 0.01793 -0.01050
F18 -0.00036 0.00197 -0.00103
F19 -0.00237 0.00094 0.00220
F20 0.00113 -0.00048 0.00781
F21 -0.00211 0.00221 0.00005
F22 0.00158 0.00605 0.00321
F23 -0.00068 0.00303 0.00152
F24 -0.00220 0.00017 -0.00439
F25 0.00056 -0.00487 0.00100
F26 -0.00428 0.00015 0.00206
F27 -0.00029 -0.00156 -0.00572
F28 0.01508 -0.00566 0.01068
Fe1 0.00385 -0.00016 -0.00437
Fe2 -0.00438 -0.00168 -0.00830
Fe3 0.00298 0.00264 0.00215
Fe4 -0.00253 -0.00237 -0.00261
Fe5 -0.00372 0.00361 -0.00534
Fe6 -0.00002 0.00005 -0.00047
Fe7 -0.00088 0.00125 0.00040
Fe8 0.00155 0.02638 0.03890
Fe9 -0.00392 0.06941 0.03366
Fe10 0.00092 -0.00132 -0.00134
Pd1 0.00110 -0.00078 0.00021
Pd2 -0.00012 0.00131 0.00030
Pd3 0.00011 -0.00039 -0.00070
Pd4 -0.00029 0.00018 -0.00085
Pd5 -0.00001 -0.00054 -0.00042
Pd6 0.00003 0.00023 -0.00093
Pd7 -0.00053 0.00033 -0.00045
Pd8 0.00020 -0.00010 -0.00081

F1 moved by -0.00721 -0.01315 -0.00020
O1 -0.00223 0.00144 0.00067
O2 0.00188 -0.00263 -0.00776
O3 0.00070 -0.00289 0.00461
O4 -0.00116 0.00259 -0.00382
F1 0.01942 0.16060 0.08012
F2 0.00211 -0.00221 -0.00005
F3 0.00036 -0.00197 0.00102
F4 0.00428 -0.00015 -0.00207
F5 0.00969 -0.00269 -0.00486
F6 0.00114 0.00109 0.00239
F7 -0.00056 0.00488 -0.00100
F8 0.00043 -0.00135 -0.00172
F9 -0.00860 -0.00491 -0.01661
F10 -0.03303 -0.03522 0.01242
F11 0.00368 0.00531 -0.00427
F12 0.00051 -0.00721 -0.00314
F13 -0.00057 0.00145 0.00140
F14 0.00029 0.00156 0.00571
F15 -0.00608 0.00417 -0.00071
F16 0.00237 -0.00094 -0.00220
F17 0.01812 -0.01549 0.01277
F18 -0.00037 0.00178 -0.00135
F19 -0.00254 0.00104 0.00187
F20 0.00172 -0.00055 0.00419
F21 -0.00192 0.00232 -0.00026
F22 -0.00223 -0.01112 0.00090
F23 -0.00131 -0.00081 -0.00462
F24 -0.00065 0.00086 -0.00759
F25 0.00061 -0.00505 0.00072
F26 -0.00409 0.00025 0.00178
F27 -0.00014 -0.00144 -0.00627
F28 -0.00692 0.00008 -0.01244
Fe1 0.00316 0.00263 0.00910
Fe2 -0.00260 -0.00075 0.00346
Fe3 0.00253 0.00237 0.00262
Fe4 -0.00297 -0.00263 -0.00213
Fe5 0.00508 -0.00638 0.00708
Fe6 0.00002 -0.00005 0.00048
Fe7 -0.00092 0.00132 0.00136
Fe8 -0.00255 -0.02581 -0.04382
Fe9 0.00294 -0.06200 -0.03121
Fe10 0.00088 -0.00125 -0.00039
Pd1 0.00029 -0.00021 0.00082
Pd2 -0.00010 0.00038 0.00075
Pd3 0.00011 -0.00130 -0.00035
Pd4 -0.00109 0.00080 -0.00018
Pd5 0.00053 -0.00033 0.00041
Pd6 -0.00022 0.00009 0.00094
Pd7 0.00000 0.00054 0.00046
Pd8 0.00000 -0.00022 0.00080

F1 moved by 0.00149 0.00089 0.01490
O1 -0.00187 0.00336 0.01173
O2 0.00223 -0.00104 0.00280
O3 0.00137 -0.00244 0.00346
O4 -0.00047 0.00304 -0.00498
F1 -0.00379 -0.09634 -0.14066
F2 0.00184 -0.00238 0.00040
F3 0.00037 -0.00169 0.00151
F4 0.00400 -0.00031 -0.00165
F5 -0.00812 0.00220 0.00448
F6 -0.01637 -0.00705 0.02005
F7 -0.00063 0.00512 -0.00059
F8 0.00065 -0.00151 -0.00125
F9 0.01282 0.00813 0.01395
F10 0.01328 0.01524 -0.01529
F11 -0.00075 0.00183 0.00241
F12 0.00124 0.00494 0.00710
F13 -0.00036 0.00130 0.00187
F14 0.00005 0.00137 0.00653
F15 -0.00249 0.00069 0.00670
F16 0.00262 -0.00109 -0.00172
F17 -0.01239 0.00768 -0.01124
F18 -0.00036 0.00206 -0.00087
F19 -0.00229 0.00089 0.00236
F20 0.00077 -0.00072 0.00959
F21 -0.00220 0.00216 0.00020
F22 0.00138 -0.00145 0.00165
F23 -0.00087 0.00417 0.00324
F24 -0.00236 0.00006 -0.00289
F25 0.00054 -0.00479 0.00114
F26 -0.00437 0.00010 0.00219
F27 -0.00036 -0.00162 -0.00544
F28 0.02031 -0.00315 0.01380
Fe1 0.00337 0.00009 -0.01239
Fe2 -0.00120 -0.00073 -0.01454
Fe3 0.00318 0.00276 0.00192
Fe4 -0.00231 -0.00224 -0.00284
Fe5 -0.00215 0.00253 -0.00990
Fe6 -0.00003 0.00009 -0.00093
Fe7 -0.00086 0.00122 -0.00007
Fe8 -0.00293 0.04597 0.08205
Fe9 -0.00237 0.01246 0.03528
Fe10 0.00094 -0.00135 -0.00179
Pd1 0.00152 -0.00114 -0.00013
Pd2 -0.00013 0.00175 0.00008
Pd3 0.00007 0.00009 -0.00095
Pd4 0.00009 -0.00011 -0.00118
Pd5 -0.00028 -0.00067 -0.00088
Pd6 0.00015 0.00030 -0.00181
Pd7 -0.00078 0.00022 -0.00088
Pd8 0.00031 -0.00003 -0.00165

F1 moved by -0.00149 -0.00089 -0.01490
O1 -0.00209 0.00083 -0.00336
O2 0.00173 -0.00317 -0.01126
O3 0.00047 -0.00303 0.00496
O4 -0.00138 0.00243 -0.00346
F1 0.00412 0.10645 0.14230
F2 0.00219 -0.00217 -0.00020
F3 0.00036 -0.00205 0.00087
F4 0.00437 -0.00010 -0.00220
F5 0.01012 -0.00780 -0.00472
F6 0.01320 -0.00045 -0.01668
F7 -0.00054 0.00479 -0.00114
F8 0.00035 -0.00130 -0.00188
F9 -0.00955 -0.01019 -0.01593
F10 -0.01556 -0.00974 0.01567
F11 0.00435 0.00574 -0.00628
F12 0.00075 -0.00723 -0.00404
F13 -0.00065 0.00151 0.00125
F14 0.00037 0.00163 0.00544
F15 -0.00573 0.00502 -0.00498
F16 0.00230 -0.00090 -0.00235
F17 0.00959 -0.00541 0.01381
F18 -0.00037 0.00170 -0.00151
F19 -0.00262 0.00109 0.00171
F20 0.00207 -0.00032 0.00238
F21 -0.00184 0.00238 -0.00041
F22 -0.00191 -0.00384 0.00236
F23 -0.00112 -0.00196 -0.00637
F24 -0.00046 0.00099 -0.00910
F25 0.00063 -0.00513 0.00058
F26 -0.00400 0.00030 0.00165
F27 -0.00006 -0.00138 -0.00654
F28 -0.01260 -0.00259 -0.01587
Fe1 0.00364 0.00240 0.01718
Fe2 -0.00585 -0.00176 0.00982
Fe3 0.00232 0.00224 0.00285
Fe4 -0.00319 -0.00277 -0.00190
Fe5 0.00352 -0.00529 0.01175
Fe6 0.00003 -0.00009 0.00093
Fe7 -0.00094 0.00135 0.00181
Fe8 0.00177 -0.04887 -0.08933
Fe9 0.00229 -0.01168 -0.03532
Fe10 0.00087 -0.00122 0.00007
Pd1 -0.00014 0.00016 0.00117
Pd2 -0.00008 -0.00007 0.00095
Pd3 0.00014 -0.00179 -0.00010
Pd4 -0.00148 0.00110 0.00012
Pd5 0.00081 -0.00020 0.00087
Pd6 -0.00034 0.00002 0.00180
Pd7 0.00026 0.00065 0.00087
Pd8 -0.00012 -0.00029 0.00165

F2 moved by 0.01500 0.00016 0.00020
O1 -0.00223 0.00197 0.00465
O2 0.00173 -0.00225 -0.00382
O3 0.00013 -0.00253 0.00037
O4 -0.00148 0.00290 -0.00799
F1 0.00029 0.00253 -0.00220
F2 -0.15644 -0.06024 0.09186
F3 0.00616 0.03156 0.01242
F4 0.00632 0.00066 -0.00435
F5 0.00116 -0.00279 -0.00027
F6 -0.00171 -0.00373 0.00178
F7 0.00586 -0.00929 -0.01135
F8 -0.00132 -0.00063 -0.00456
F9 0.00139 -0.00116 -0.00136
F10 -0.00096 0.00290 -0.00005
F11 0.00190 0.00386 -0.00207
F12 0.00101 -0.00120 0.00140
F13 -0.00537 0.00494 -0.00647
F14 0.00036 0.00177 0.00407
F15 -0.00418 0.00292 0.00070
F16 0.05098 -0.01017 0.01161
F17 -0.00157 0.00125 0.00102
F18 0.00231 -0.00262 -0.01458
F19 -0.00677 0.00129 0.00245
F20 0.00151 -0.00049 0.00569
F21 0.00303 0.00719 -0.00292
F22 -0.00028 -0.00274 0.00186
F23 -0.00099 0.00101 -0.00173
F24 -0.00132 0.00057 -0.00627
F25 0.00094 -0.00709 -0.00141
F26 0.00704 0.00215 0.00049
F27 0.00058 -0.00085 -0.00767
F28 0.00404 -0.00279 -0.00100
Fe1 0.00327 0.00110 0.00263
Fe2 -0.00374 -0.00138 -0.00214
Fe3 0.00364 0.00175 0.00973
Fe4 -0.00140 -0.00208 0.00298
Fe5 0.00073 -0.00145 0.00138
Fe6 0.02558 0.02643 -0.03415
Fe7 -0.00300 0.00619 0.00786
Fe8 -0.00069 0.00138 -0.00038
Fe9 -0.00004 0.00004 0.00050
Fe10 0.06397 0.00945 -0.05255
Pd1 0.00027 -0.00025 0.00075
Pd2 -0.00004 0.00030 0.00084
Pd3 0.00020 -0.00137 -0.00017
Pd4 -0.00112 0.00072 -0.00031
Pd5 0.00050 -0.00024 0.00047
Pd6 -0.00019 0.00010 0.00083
Pd7 -0.00002 0.00064 0.00044
Pd8 -0.00003 -0.00024 0.00097

F2 moved by -0.01500 -0.00016 -0.00020
O1 -0.00172 0.00225 0.00380
O2 0.00222 -0.00198 -0.00463
O3 0.00173 -0.00293 0.00804
O4 -0.00039 0.00257 -0.00049
F1 0.00028 0.00274 -0.00187
F2 0.15575 0.05676 -0.08906
F3 -0.00540 -0.03500 -0.01001
F4 0.00207 -0.00105 0.00048
F5 0.00095 -0.00290 0.00006
F6 -0.00188 -0.00385 0.00206
F7 -0.00704 0.01893 0.00946
F8 0.00232 -0.00216 0.00140
F9 0.00157 -0.00125 -0.00102
F10 -0.00115 0.00279 0.00026
F11 0.00169 0.00372 -0.00177
F12 0.00099 -0.00103 0.00172
F13 0.00421 -0.00216 0.00963
F14 0.00004 0.00121 0.00787
F15 -0.00403 0.00278 0.00101
F16 -0.04609 0.00799 -0.01537
F17 -0.00139 0.00116 0.00136
F18 -0.00291 0.00642 0.01226
F19 0.00183 0.00083 0.00151
F20 0.00132 -0.00057 0.00627
F21 -0.00712 -0.00274 0.00271
F22 -0.00029 -0.00253 0.00221
F23 -0.00101 0.00122 -0.00139
F24 -0.00151 0.00049 -0.00569
F25 0.00023 -0.00285 0.00310
F26 -0.01526 -0.00167 0.00323
F27 -0.00097 -0.00214 -0.00430
F28 0.00416 -0.00291 -0.00072
Fe1 0.00374 0.00137 0.00212
Fe2 -0.00327 -0.00110 -0.00261
Fe3 0.00185 0.00324 -0.00493
Fe4 -0.00414 -0.00291 -0.00771
Fe5 0.00068 -0.00137 0.00037
Fe6 -0.02740 -0.02927 0.03625
Fe7 0.00120 -0.00360 -0.00602
Fe8 -0.00073 0.00144 -0.00136
Fe9 0.00004 -0.00004 -0.00050
Fe10 -0.05560 -0.01025 0.04605
Pd1 0.00112 -0.00074 0.00029
Pd2 -0.00017 0.00139 0.00020
Pd3 0.00002 -0.00032 -0.00086
Pd4 -0.00028 0.00027 -0.00072
Pd5 0.00003 -0.00063 -0.00047
Pd6 0.00000 0.00023 -0.00083
Pd7 -0.00049 0.00023 -0.00044
Pd8 0.00023 -0.00008 -0.00096

F2 moved by 0.00721 0.01315 0.00020
O1 -0.00222 0.00198 0.00461
O2 0.00171 -0.00226 -0.00380
O3 0.00029 -0.00246 0.00051
O4 -0.00149 0.00290 -0.00798
F1 0.00029 0.00254 -0.00221
F2 -0.12187 -0.11555 0.08698
F3 0.01606 0.04512 0.01394
F4 0.00646 0.00095 -0.00472
F5 0.00115 -0.00279 -0.00027
F6 -0.00171 -0.00373 0.00177
F7 -0.00335 0.00150 0.00063
F8 -0.00143 -0.00053 -0.00457
F9 0.00139 -0.00116 -0.00137
F10 -0.00095 0.00290 -0.00006
F11 0.00190 0.00386 -0.00208
F12 0.00101 -0.00120 0.00139
F13 -0.00328 0.00458 -0.01023
F14 0.00039 0.00176 0.00410
F15 -0.00418 0.00292 0.00070
F16 0.03456 -0.01195 0.00983
F17 -0.00157 0.00125 0.00102
F18 0.00111 -0.00467 -0.01004
F19 -0.01094 0.01265 -0.00679
F20 0.00150 -0.00050 0.00569
F21 0.00459 0.01134 -0.00154
F22 -0.00028 -0.00274 0.00186
F23 -0.00099 0.00101 -0.00174
F24 -0.00131 0.00058 -0.00627
F25 0.00076 -0.00728 -0.00158
F26 0.00262 0.00272 -0.00077
F27 0.00013 -0.00084 -0.00723
F28 0.00404 -0.00279 -0.00100
Fe1 0.00328 0.00111 0.00265
Fe2 -0.00374 -0.00138 -0.00213
Fe3 0.00345 0.00174 0.00962
Fe4 -0.00011 -0.00655 0.00383
Fe5 0.00073 -0.00144 0.00139
Fe6 0.04180 0.05420 -0.05321
Fe7 0.00042 0.00333 0.00749
Fe8 -0.00069 0.00137 -0.00037
Fe9 -0.00004 0.00004 0.00051
Fe10 0.03094 0.00780 -0.03233
Pd1 0.00027 -0.00025 0.00075
Pd2 -0.00003 0.00032 0.00083
Pd3 0.00020 -0.00137 -0.00018
Pd4 -0.00112 0.00072 -0.00032
Pd5 0.00050 -0.00024 0.00047
Pd6 -0.00020 0.00010 0.00078
Pd7 -0.00003 0.00063 0.00047
Pd8 -0.00003 -0.00024 0.00096

F2 moved by -0.00721 -0.01315 -0.00020
O1 -0.00171 0.00225 0.00379
O2 0.00222 -0.00197 -0.00461
O3 0.00159 -0.00300 0.00793
O4 -0.00038 0.00255 -0.00040
F1 0.00028 0.00274 -0.00186
F2 0.12823 0.11617 -0.09007
F3 -0.01511 -0.04873 -0.01189
F4 0.00189 -0.00136 0.00090
F5 0.00095 -0.00290 0.00006
F6 -0.00189 -0.00385 0.00207
F7 0.00205 0.00854 -0.00221
F8 0.00245 -0.00228 0.00148
F9 0.00157 -0.00125 -0.00101
F10 -0.00115 0.00279 0.00027
F11 0.00170 0.00373 -0.00177
F12 0.00099 -0.00102 0.00173
F13 0.00219 -0.00187 0.01333
F14 0.00001 0.00122 0.00789
F15 -0.00403 0.00279 0.00101
F16 -0.02996 0.01006 -0.01393
F17 -0.00139 0.00116 0.00136
F18 -0.00174 0.00857 0.00763
F19 0.00627 -0.01082 0.01102
F20 0.00134 -0.00055 0.00629
F21 -0.00876 -0.00690 0.00148
F22 -0.00029 -0.00253 0.00221
F23 -0.00101 0.00121 -0.00138
F24 -0.00153 0.00048 -0.00570
F25 0.00041 -0.00261 0.00332
F26 -0.01087 -0.00229 0.00461
F27 -0.00055 -0.00215 -0.00473
F28 0.00417 -0.00292 -0.00071
Fe1 0.00374 0.00138 0.00214
Fe2 -0.00328 -0.00111 -0.00265
Fe3 0.00204 0.00327 -0.00493
Fe4 -0.00540 0.00154 -0.00868
Fe5 0.00068 -0.00137 0.00036
Fe6 -0.04714 -0.05988 0.05846
Fe7 -0.00220 -0.00071 -0.00579
Fe8 -0.00073 0.00144 -0.00138
Fe9 0.00004 -0.00004 -0.00051
Fe10 -0.02617 -0.01008 0.02868
Pd1 0.00112 -0.00074 0.00029
Pd2 -0.00019 0.00138 0.00021
Pd3 0.00002 -0.00031 -0.00087
Pd4 -0.00027 0.00026 -0.00072
Pd5 0.00002 -0.00063 -0.00048
Pd6 0.00001 0.00022 -0.00078
Pd7 -0.00049 0.00024 -0.00047
Pd8 0.00023 -0.00008 -0.00097

F2 moved by 0.00149 0.00089 0.01490
O1 -0.00159 0.00232 0.00359
O2 0.00238 -0.00189 -0.00485
O3 0.00181 -0.00301 0.00974
O4 -0.00007 0.00250 0.00159
F1 0.00028 0.00279 -0.00177
F2 0.07359 0.03848 -0.09940
F3 -0.00001 -0.01062 -0.01145
F4 0.00124 -0.00144 0.00194
F5 0.00090 -0.00294 0.00015
F6 -0.00194 -0.00388 0.00215
F7 -0.00900 0.01523 0.00537
F8 0.00305 -0.00258 0.00260
F9 0.00162 -0.00128 -0.00092
F10 -0.00120 0.00276 0.00035
F11 0.00165 0.00369 -0.00170
F12 0.00098 -0.00097 0.00182
F13 -0.00122 -0.00654 0.01890
F14 -0.00010 0.00109 0.00893
F15 -0.00400 0.00275 0.00108
F16 -0.00433 0.00306 -0.01493
F17 -0.00134 0.00113 0.00145
F18 -0.00962 0.00569 0.01775
F19 0.00145 -0.00893 0.00621
F20 0.00127 -0.00058 0.00643
F21 -0.00404 0.00305 0.00299
F22 -0.00029 -0.00247 0.00230
F23 -0.00102 0.00126 -0.00130
F24 -0.00157 0.00046 -0.00553
F25 0.00014 -0.00221 0.00472
F26 -0.00493 -0.00201 0.00473
F27 -0.00058 -0.00228 -0.00346
F28 0.00421 -0.00295 -0.00062
Fe1 0.00386 0.00145 0.00199
Fe2 -0.00314 -0.00102 -0.00277
Fe3 0.00162 0.00329 -0.00943
Fe4 -0.00657 0.00081 -0.01215
Fe5 0.00067 -0.00135 0.00009
Fe6 -0.01950 -0.02433 0.04204
Fe7 0.00034 -0.00402 -0.00961
Fe8 -0.00074 0.00146 -0.00165
Fe9 0.00006 -0.00006 -0.00078
Fe10 -0.02501 -0.00641 0.03946
Pd1 0.00135 -0.00087 0.00017
Pd2 -0.00022 0.00164 0.00001
Pd3 -0.00003 -0.00003 -0.00105
Pd4 -0.00005 0.00014 -0.00085
Pd5 -0.00010 -0.00073 -0.00072
Pd6 0.00008 0.00027 -0.00138
Pd7 -0.00061 0.00014 -0.00074
Pd8 0.00030 -0.00004 -0.00149

F2 moved by -0.00149 -0.00089 -0.01490
O1 -0.00237 0.00189 0.00485
O2 0.00159 -0.00232 -0.00359
O3 0.00003 -0.00246 -0.00130
O4 -0.00178 0.00298 -0.01002
F1 0.00029 0.00247 -0.00231
F2 -0.06995 -0.04238 0.09973
F3 0.00071 0.00686 0.01392
F4 0.00713 0.00105 -0.00579
F5 0.00120 -0.00276 -0.00035
F6 -0.00165 -0.00369 0.00169
F7 0.00799 -0.00545 -0.00710
F8 -0.00204 -0.00021 -0.00573
F9 0.00135 -0.00114 -0.00145
F10 -0.00090 0.00294 -0.00015
F11 0.00194 0.00388 -0.00215
F12 0.00102 -0.00126 0.00129
F13 0.00035 0.00958 -0.01633
F14 0.00050 0.00190 0.00304
F15 -0.00420 0.00295 0.00063
F16 0.00926 -0.00501 0.01078
F17 -0.00162 0.00128 0.00092
F18 0.00855 -0.00191 -0.01956
F19 -0.00635 0.01078 -0.00217
F20 0.00155 -0.00047 0.00553
F21 0.00005 0.00158 -0.00318
F22 -0.00028 -0.00279 0.00177
F23 -0.00098 0.00097 -0.00182
F24 -0.00126 0.00059 -0.00643
F25 0.00103 -0.00771 -0.00301
F26 -0.00353 0.00242 -0.00089
F27 0.00018 -0.00069 -0.00850
F28 0.00399 -0.00275 -0.00109
Fe1 0.00315 0.00102 0.00277
Fe2 -0.00387 -0.00145 -0.00199
Fe3 0.00387 0.00171 0.01416
Fe4 0.00114 -0.00585 0.00736
Fe5 0.00074 -0.00146 0.00165
Fe6 0.01857 0.02331 -0.04192
Fe7 -0.00215 0.00653 0.01140
Fe8 -0.00067 0.00135 -0.00008
Fe9 -0.00006 0.00006 0.00078
Fe10 0.02818 0.00419 -0.04143
Pd1 0.00004 -0.00012 0.00088
Pd2 0.00001 0.00005 0.00103
Pd3 0.00024 -0.00165 0.00002
Pd4 -0.00135 0.00085 -0.00019
Pd5 0.00062 -0.00014 0.00073
Pd6 -0.00027 0.00005 0.00137
Pd7 0.00009 0.00073 0.00074
Pd8 -0.00010 -0.00029 0.00149

F3 moved by 0.01500 0.00016 0.00020
O1 -0.00196 0.00213 0.00426
O2 0.00196 -0.00211 -0.00427
O3 0.00098 -0.00260 0.00381
O4 -0.00091 0.00272 -0.00405
F1 0.00028 0.00264 -0.00202
F2 0.00815 0.01287 -0.00202
F3 -0.04329 -0.00014 -0.00130
F4 0.00394 -0.00043 -0.00156
F5 0.00105 -0.00284 -0.00010
F6 -0.00182 -0.00380 0.00194
F7 0.00612 0.00334 -0.00064
F8 0.00075 -0.00134 -0.00163
F9 0.00148 -0.00120 -0.00118
F10 -0.00106 0.00284 0.00011
F11 0.00181 0.00380 -0.00192
F12 0.00100 -0.00109 0.00157
F13 0.00032 0.00521 0.00668
F14 0.00019 0.00150 0.00605
F15 -0.00412 0.00286 0.00086
F16 0.00762 -0.01094 -0.00164
F17 -0.00147 0.00120 0.00120
F18 0.00020 0.00187 -0.00126
F19 0.00575 0.00178 0.01502
F20 0.00143 -0.00052 0.00600
F21 0.00053 0.00246 -0.00918
F22 -0.00028 -0.00264 0.00204
F23 -0.00100 0.00110 -0.00155
F24 -0.00144 0.00051 -0.00598
F25 0.00095 -0.00471 0.00118
F26 0.00340 -0.00554 -0.00567
F27 -0.00003 -0.00174 -0.00556
F28 0.00412 -0.00287 -0.00084
Fe1 0.00351 0.00125 0.00238
Fe2 -0.00350 -0.00125 -0.00242
Fe3 0.00291 0.00245 0.00218
Fe4 -0.00881 -0.00385 -0.00379
Fe5 0.00071 -0.00141 0.00086
Fe6 0.00742 0.00341 0.00706
Fe7 -0.00538 0.00206 -0.00031
Fe8 -0.00071 0.00141 -0.00091
Fe9 0.00000 0.00000 -0.00003
Fe10 0.00909 -0.00839 -0.00328
Pd1 0.00072 -0.00051 0.00056
Pd2 -0.00008 0.00079 0.00054
Pd3 0.00010 -0.00082 -0.00048
Pd4 -0.00072 0.00054 -0.00049
Pd5 0.00025 -0.00044 0.00004
Pd6 -0.00007 0.00017 -0.00013
Pd7 -0.00023 0.00045 0.00000
Pd8 0.00010 -0.00016 0.00001

F3 moved by -0.01500 -0.00016 -0.00020
O1 -0.00197 0.00211 0.00421
O2 0.00197 -0.00212 -0.00418
O3 0.00089 -0.00286 0.00459
O4 -0.00096 0.00274 -0.00435
F1 0.00028 0.00263 -0.00205
F2 -0.00417 -0.01755 0.00230
F3 0.04425 -0.00374 0.00408
F4 0.00444 0.00003 -0.00229
F5 0.00106 -0.00285 -0.00011
F6 -0.00179 -0.00379 0.00191
F7 -0.00733 0.00676 -0.00117
F8 0.00025 -0.00147 -0.00150
F9 0.00148 -0.00120 -0.00120
F10 -0.00105 0.00285 0.00009
F11 0.00180 0.00379 -0.00193
F12 0.00100 -0.00112 0.00155
F13 -0.00127 -0.00245 -0.00356
F14 0.00024 0.00150 0.00594
F15 -0.00411 0.00286 0.00085
F16 -0.00271 0.00901 -0.00237
F17 -0.00149 0.00121 0.00118
F18 -0.00093 0.00183 -0.00117
F19 -0.01058 0.00025 -0.01065
F20 0.00143 -0.00052 0.00599
F21 -0.00447 0.00210 0.00903
F22 -0.00028 -0.00264 0.00203
F23 -0.00100 0.00111 -0.00157
F24 -0.00142 0.00052 -0.00601
F25 0.00022 -0.00521 0.00055
F26 -0.01170 0.00579 0.00937
F27 -0.00039 -0.00126 -0.00644
F28 0.00410 -0.00285 -0.00087
Fe1 0.00350 0.00124 0.00241
Fe2 -0.00352 -0.00125 -0.00237
Fe3 0.00259 0.00256 0.00259
Fe4 0.00331 -0.00114 -0.00089
Fe5 0.00071 -0.00141 0.00090
Fe6 -0.00759 -0.00392 -0.00779
Fe7 0.00354 0.00054 0.00205
Fe8 -0.00070 0.00141 -0.00084
Fe9 0.00000 0.00000 0.00003
Fe10 -0.00754 0.00651 0.00165
Pd1 0.00068 -0.00049 0.00053
Pd2 -0.00013 0.00090 0.00048
Pd3 0.00011 -0.00087 -0.00051
Pd4 -0.00067 0.00046 -0.00058
Pd5 0.00027 -0.00043 0.00002
Pd6 -0.00012 0.00015 0.00011
Pd7 -0.00029 0.00042 -0.00002
Pd8 0.00009 -0.00016 0.00003

F3 moved by 0.00721 0.01315 0.00020
O1 -0.00171 0.00225 0.00382
O2 0.00220 -0.00198 -0.00460
O3 0.00158 -0.00301 0.00766
O4 -0.00041 0.00256 -0.00061
F1 0.00028 0.00273 -0.00188
F2 0.03380 0.03607 -0.01329
F3 -0.01701 -0.14879 -0.07073
F4 0.00207 -0.00132 0.00072
F5 0.00096 -0.00290 0.00005
F6 -0.00189 -0.00385 0.00206
F7 0.00277 0.01308 -0.00016
F8 0.00232 -0.00221 0.00123
F9 0.00157 -0.00125 -0.00102
F10 -0.00114 0.00279 0.00026
F11 0.00171 0.00373 -0.00178
F12 0.00099 -0.00102 0.00172
F13 0.00797 0.00542 0.01519
F14 0.00000 0.00123 0.00778
F15 -0.00404 0.00279 0.00100
F16 -0.01718 0.01554 -0.01218
F17 -0.00140 0.00116 0.00135
F18 -0.00021 0.00801 0.00354
F19 0.00787 -0.00259 0.01280
F20 0.00133 -0.00056 0.00626
F21 -0.00481 -0.00216 -0.00043
F22 -0.00029 -0.00254 0.00220
F23 -0.00101 0.00120 -0.00140
F24 -0.00151 0.00049 -0.00572
F25 0.00049 -0.00279 0.00335
F26 -0.01312 -0.00041 0.00616
F27 -0.00081 -0.00230 -0.00502
F28 0.00417 -0.00292 -0.00072
Fe1 0.00373 0.00138 0.00216
Fe2 -0.00329 -0.00112 -0.00263
Fe3 0.00213 0.00317 -0.00465
Fe4 -0.00665 0.00216 -0.00804
Fe5 0.00069 -0.00138 0.00039
Fe6 0.00498 0.02312 0.03826
Fe7 -0.00200 -0.00001 -0.00609
Fe8 -0.00073 0.00144 -0.00134
Fe9 0.00003 -0.00004 -0.00048
Fe10 -0.00480 0.05452 0.02824
Pd1 0.00110 -0.00073 0.00030
Pd2 -0.00019 0.00133 0.00025
Pd3 0.00002 -0.00034 -0.00085
Pd4 -0.00030 0.00028 -0.00068
Pd5 0.00004 -0.00062 -0.00045
Pd6 -0.00002 0.00020 -0.00065
Pd7 -0.00047 0.00026 -0.00044
Pd8 0.00022 -0.00008 -0.00091

F3 moved by -0.00721 -0.01315 -0.00020
O1 -0.00220 0.00199 0.00459
O2 0.00171 -0.00225 -0.00380
O3 0.00031 -0.00243 0.00073
O4 -0.00148 0.00289 -0.00780
F1 0.00029 0.00254 -0.00220
F2 -0.02998 -0.04074 0.01379
F3 0.01675 0.14995 0.07221
F4 0.00631 0.00092 -0.00456
F5 0.00114 -0.00279 -0.00026
F6 -0.00171 -0.00373 0.00178
F7 -0.00387 -0.00333 -0.00161
F8 -0.00132 -0.00059 -0.00436
F9 0.00140 -0.00116 -0.00135
F10 -0.00096 0.00290 -0.00005
F11 0.00189 0.00385 -0.00206
F12 0.00101 -0.00120 0.00140
F13 -0.00913 -0.00263 -0.01241
F14 0.00042 0.00176 0.00421
F15 -0.00417 0.00292 0.00072
F16 0.02210 -0.01755 0.00820
F17 -0.00157 0.00125 0.00102
F18 -0.00052 -0.00418 -0.00586
F19 -0.01275 0.00444 -0.00870
F20 0.00151 -0.00049 0.00572
F21 0.00087 0.00668 0.00004
F22 -0.00028 -0.00273 0.00188
F23 -0.00099 0.00102 -0.00172
F24 -0.00133 0.00056 -0.00627
F25 0.00068 -0.00714 -0.00163
F26 0.00478 0.00097 -0.00230
F27 0.00042 -0.00068 -0.00696
F28 0.00404 -0.00279 -0.00100
Fe1 0.00330 0.00112 0.00262
Fe2 -0.00374 -0.00138 -0.00215
Fe3 0.00339 0.00184 0.00943
Fe4 0.00115 -0.00723 0.00324
Fe5 0.00073 -0.00144 0.00135
Fe6 -0.00513 -0.02091 -0.03516
Fe7 0.00015 0.00253 0.00787
Fe8 -0.00069 0.00138 -0.00039
Fe9 -0.00003 0.00004 0.00048
Fe10 0.00791 -0.06381 -0.03209
Pd1 0.00029 -0.00026 0.00074
Pd2 -0.00003 0.00035 0.00080
Pd3 0.00019 -0.00135 -0.00019
Pd4 -0.00109 0.00071 -0.00036
Pd5 0.00048 -0.00025 0.00045
Pd6 -0.00017 0.00012 0.00064
Pd7 -0.00005 0.00061 0.00044
Pd8 -0.00003 -0.00024 0.00091

F3 moved by 0.00149 0.00089 0.01490
O1 -0.00151 0.00236 0.00349
O2 0.00246 -0.00183 -0.00499
O3 0.00168 -0.00296 0.01059
O4 0.00012 0.00243 0.00274
F1 0.00027 0.00283 -0.00171
F2 0.01589 0.01010 -0.01535
F3 -0.00396 -0.09284 -0.13358
F4 0.00053 -0.00228 0.00294
F5 0.00087 -0.00295 0.00020
F6 -0.00198 -0.00390 0.00220
F7 0.00063 0.00602 -0.00157
F8 0.00364 -0.00329 0.00396
F9 0.00165 -0.00129 -0.00086
F10 -0.00124 0.00274 0.00041
F11 0.00162 0.00367 -0.00164
F12 0.00098 -0.00094 0.00188
F13 0.00816 0.00951 0.01379
F14 -0.00024 0.00098 0.00943
F15 -0.00398 0.00273 0.00114
F16 -0.01006 0.00763 -0.01463
F17 -0.00132 0.00112 0.00151
F18 -0.00049 0.00765 0.00436
F19 0.01433 -0.00009 0.01723
F20 0.00122 -0.00060 0.00652
F21 -0.01578 -0.00094 0.01968
F22 -0.00029 -0.00244 0.00236
F23 -0.00102 0.00129 -0.00124
F24 -0.00160 0.00045 -0.00543
F25 -0.00011 -0.00070 0.00596
F26 -0.01406 0.00512 0.00573
F27 0.00044 -0.00212 -0.00212
F28 0.00423 -0.00298 -0.00057
Fe1 0.00393 0.00150 0.00191
Fe2 -0.00307 -0.00098 -0.00286
Fe3 0.00148 0.00379 -0.01151
Fe4 -0.00835 0.00041 -0.01309
Fe5 0.00067 -0.00134 -0.00009
Fe6 0.00399 0.04201 0.08154
Fe7 0.00202 0.00106 -0.01301
Fe8 -0.00075 0.00147 -0.00181
Fe9 0.00007 -0.00007 -0.00095
Fe10 -0.00201 0.00708 0.03507
Pd1 0.00148 -0.00094 0.00009
Pd2 -0.00026 0.00177 -0.00013
Pd3 -0.00006 0.00013 -0.00117
Pd4 0.00008 0.00006 -0.00094
Pd5 -0.00017 -0.00079 -0.00088
Pd6 0.00019 0.00032 -0.00196
Pd7 -0.00068 0.00008 -0.00090
Pd8 0.00033 -0.00001 -0.00177

F3 moved by -0.00149 -0.00089 -0.01490
O1 -0.00245 0.00184 0.00496
O2 0.00151 -0.00238 -0.00347
O3 0.00017 -0.00253 -0.00211
O4 -0.00196 0.00305 -0.01115
F1 0.00029 0.00244 -0.00236
F2 -0.01165 -0.01440 0.01535
F3 0.00435 0.08450 0.13022
F4 0.00782 0.00186 -0.00676
F5 0.00123 -0.00274 -0.00040
F6 -0.00161 -0.00367 0.00164
F7 -0.00184 0.00395 -0.00009
F8 -0.00262 0.00047 -0.00705
F9 0.00132 -0.00112 -0.00151
F10 -0.00087 0.00296 -0.00020
F11 0.00197 0.00390 -0.00219
F12 0.00102 -0.00130 0.00124
F13 -0.00936 -0.00704 -0.01097
F14 0.00064 0.00201 0.00255
F15 -0.00422 0.00297 0.00058
F16 0.01480 -0.00948 0.01037
F17 -0.00165 0.00129 0.00087
F18 -0.00024 -0.00383 -0.00668
F19 -0.01877 0.00207 -0.01280
F20 0.00161 -0.00045 0.00545
F21 0.01136 0.00539 -0.01934
F22 -0.00027 -0.00282 0.00172
F23 -0.00098 0.00095 -0.00187
F24 -0.00124 0.00060 -0.00653
F25 0.00127 -0.00918 -0.00421
F26 0.00577 -0.00480 -0.00182
F27 -0.00086 -0.00086 -0.00986
F28 0.00397 -0.00273 -0.00114
Fe1 0.00307 0.00097 0.00284
Fe2 -0.00393 -0.00150 -0.00190
Fe3 0.00401 0.00122 0.01619
Fe4 0.00294 -0.00545 0.00824
Fe5 0.00075 -0.00147 0.00180
Fe6 -0.00380 -0.03674 -0.07617
Fe7 -0.00378 0.00152 0.01472
Fe8 -0.00067 0.00134 0.00008
Fe9 -0.00007 0.00007 0.00094
Fe10 0.00388 -0.01030 -0.03678
Pd1 -0.00008 -0.00005 0.00095
Pd2 0.00005 -0.00007 0.00117
Pd3 0.00027 -0.00181 0.00012
Pd4 -0.00147 0.00093 -0.00010
Pd5 0.00069 -0.00008 0.00087
Pd6 -0.00038 0.00000 0.00196
Pd7 0.00016 0.00079 0.00090
Pd8 -0.00014 -0.00031 0.00176

F4 moved by 0.01500 0.00016 0.00020
O1 -0.00224 0.00210 0.00463
O2 0.00170 -0.00226 -0.00376
O3 0.00030 -0.00256 0.00004
O4 -0.00637 0.00524 -0.01473
F1 0.00029 0.00253 -0.00222
F2 0.00414 -0.00081 -0.00312
F3 0.00020 -0.00412 -0.00229
F4 -0.16586 -0.05997 0.08843
F5 0.00115 -0.00279 -0.00027
F6 -0.00168 -0.00372 0.00176
F7 -0.00017 0.00287 -0.00402
F8 0.04771 -0.00951 0.01218
F9 0.00139 -0.00116 -0.00137
F10 -0.00095 0.00291 -0.00006
F11 0.00189 0.00385 -0.00207
F12 0.00102 -0.00123 0.00141
F13 -0.00227 0.00241 -0.00147
F14 0.00342 0.00469 0.00631
F15 -0.00417 0.00292 0.00071
F16 0.00028 0.00013 -0.00479
F17 -0.00157 0.00125 0.00101
F18 0.00733 -0.01250 -0.01107
F19 -0.00821 0.00626 -0.00750
F20 0.00152 -0.00048 0.00567
F21 0.00923 0.00390 -0.00208
F22 -0.00028 -0.00274 0.00186
F23 -0.00099 0.00102 -0.00173
F24 -0.00132 0.00056 -0.00633
F25 0.00458 0.02843 0.01374
F26 -0.00221 0.00129 -0.00097
F27 0.00007 -0.00120 -0.00808
F28 0.00402 -0.00278 -0.00101
Fe1 0.00325 0.00108 0.00261
Fe2 -0.00375 -0.00133 -0.00210
Fe3 0.02498 0.02036 -0.02318
Fe4 -0.00210 -0.00305 0.00619
Fe5 0.00073 -0.00144 0.00138
Fe6 0.00288 0.00040 0.00764
Fe7 0.08300 0.01919 -0.06253
Fe8 -0.00069 0.00136 -0.00035
Fe9 -0.00004 0.00004 0.00052
Fe10 0.00006 -0.00035 0.00788
Pd1 0.00030 -0.00032 0.00093
Pd2 -0.00001 0.00027 0.00092
Pd3 0.00024 -0.00188 -0.00027
Pd4 -0.00116 0.00076 -0.00025
Pd5 0.00057 -0.00019 -0.00001
Pd6 -0.00024 0.00007 0.00107
Pd7 -0.00001 0.00065 0.00053
Pd8 0.00002 -0.00016 0.00024

F4 moved by -0.01500 -0.00016 -0.00020
O1 -0.00173 0.00212 0.00383
O2 0.00226 -0.00196 -0.00470
O3 0.00155 -0.00292 0.00841
O4 0.00464 0.00034 0.00608
F1 0.00028 0.00274 -0.00186
F2 -0.00010 -0.00373 0.00332
F3 0.00054 0.00035 0.00465
F4 0.16822 0.05946 -0.08865
F5 0.00095 -0.00291 0.00006
F6 -0.00191 -0.00386 0.00209
F7 -0.00100 0.00704 0.00230
F8 -0.04689 0.00671 -0.01497
F9 0.00158 -0.00125 -0.00101
F10 -0.00115 0.00279 0.00027
F11 0.00170 0.00373 -0.00177
F12 0.00098 -0.00101 0.00170
F13 0.00125 0.00040 0.00459
F14 -0.00311 -0.00185 0.00565
F15 -0.00403 0.00279 0.00101
F16 0.00462 -0.00210 0.00071
F17 -0.00139 0.00116 0.00136
F18 -0.00802 0.01593 0.00851
F19 0.00311 -0.00430 0.01163
F20 0.00131 -0.00057 0.00631
F21 -0.01311 0.00072 0.00174
F22 -0.00029 -0.00253 0.00221
F23 -0.00101 0.00121 -0.00138
F24 -0.00152 0.00049 -0.00565
F25 -0.00329 -0.03806 -0.01199
F26 -0.00616 -0.00089 0.00481
F27 -0.00048 -0.00179 -0.00390
F28 0.00418 -0.00292 -0.00071
Fe1 0.00376 0.00140 0.00214
Fe2 -0.00326 -0.00116 -0.00265
Fe3 -0.02168 -0.01787 0.02997
Fe4 -0.00340 -0.00195 -0.01090
Fe5 0.00068 -0.00137 0.00035
Fe6 -0.00293 -0.00040 -0.00763
Fe7 -0.07651 -0.01395 0.05863
Fe8 -0.00073 0.00145 -0.00137
Fe9 0.00004 -0.00004 -0.00052
Fe10 0.00174 -0.00222 -0.00959
Pd1 0.00108 -0.00066 0.00012
Pd2 -0.00021 0.00142 0.00014
Pd3 0.00000 0.00017 -0.00078
Pd4 -0.00023 0.00023 -0.00078
Pd5 -0.00003 -0.00068 0.00002
Pd6 0.00004 0.00025 -0.00105
Pd7 -0.00052 0.00022 -0.00052
Pd8 0.00017 -0.00017 -0.00024

F4 moved by 0.00721 0.01315 0.00020
O1 -0.00228 0.00207 0.00459
O2 0.00170 -0.00226 -0.00377
O3 0.00032 -0.00256 0.00014
O4 -0.00414 0.00456 -0.02110
F1 0.00029 0.00254 -0.00221
F2 0.00377 -0.00083 -0.00262
F3 0.00012 -0.00393 -0.00218
F4 -0.12702 -0.09688 0.07755
F5 0.00115 -0.00279 -0.00026
F6 -0.00169 -0.00373 0.00176
F7 -0.00017 0.00299 -0.00396
F8 0.03024 -0.01129 0.00983
F9 0.00139 -0.00116 -0.00136
F10 -0.00096 0.00290 -0.00006
F11 0.00190 0.00385 -0.00207
F12 0.00102 -0.00121 0.00143
F13 -0.00220 0.00236 -0.00135
F14 0.00491 0.01042 0.00973
F15 -0.00417 0.00292 0.00071
F16 0.00062 0.00013 -0.00443
F17 -0.00157 0.00125 0.00102
F18 -0.00182 -0.00286 -0.00107
F19 -0.00545 0.00693 -0.01275
F20 0.00151 -0.00049 0.00568
F21 0.00509 0.00464 -0.00321
F22 -0.00028 -0.00274 0.00187
F23 -0.00099 0.00102 -0.00173
F24 -0.00133 0.00054 -0.00631
F25 0.01395 0.04330 0.01608
F26 -0.00230 0.00123 -0.00086
F27 0.00007 -0.00121 -0.00802
F28 0.00403 -0.00278 -0.00100
Fe1 0.00325 0.00109 0.00262
Fe2 -0.00371 -0.00132 -0.00213
Fe3 0.03495 0.03690 -0.03380
Fe4 -0.00213 -0.00300 0.00595
Fe5 0.00073 -0.00144 0.00137
Fe6 0.00387 -0.00433 0.00745
Fe7 0.04809 0.01435 -0.04156
Fe8 -0.00069 0.00136 -0.00039
Fe9 -0.00004 0.00004 0.00049
Fe10 0.00014 -0.00027 0.00755
Pd1 0.00011 0.00016 0.00095
Pd2 -0.00001 0.00027 0.00088
Pd3 0.00036 -0.00210 -0.00013
Pd4 -0.00116 0.00076 -0.00029
Pd5 0.00063 -0.00007 0.00013
Pd6 -0.00023 0.00007 0.00102
Pd7 -0.00001 0.00064 0.00049
Pd8 0.00013 -0.00008 -0.00068

F4 moved by -0.00721 -0.01315 -0.00020
O1 -0.00168 0.00215 0.00385
O2 0.00225 -0.00196 -0.00467
O3 0.00154 -0.00291 0.00831
O4 0.00243 0.00103 0.01276
F1 0.00028 0.00274 -0.00186
F2 0.00025 -0.00371 0.00284
F3 0.00061 0.00018 0.00458
F4 0.13590 0.10018 -0.08246
F5 0.00095 -0.00290 0.00006
F6 -0.00192 -0.00386 0.00209
F7 -0.00100 0.00694 0.00225
F8 -0.02934 0.00855 -0.01294
F9 0.00157 -0.00125 -0.00102
F10 -0.00115 0.00279 0.00026
F11 0.00171 0.00373 -0.00177
F12 0.00098 -0.00100 0.00169
F13 0.00121 0.00044 0.00449
F14 -0.00464 -0.00750 0.00233
F15 -0.00404 0.00279 0.00100
F16 0.00431 -0.00211 0.00038
F17 -0.00140 0.00116 0.00136
F18 0.00096 0.00668 -0.00119
F19 0.00042 -0.00501 0.01670
F20 0.00130 -0.00057 0.00629
F21 -0.00899 -0.00007 0.00299
F22 -0.00029 -0.00253 0.00221
F23 -0.00101 0.00120 -0.00139
F24 -0.00148 0.00052 -0.00565
F25 -0.01278 -0.05376 -0.01466
F26 -0.00609 -0.00084 0.00473
F27 -0.00046 -0.00177 -0.00393
F28 0.00419 -0.00293 -0.00071
Fe1 0.00376 0.00140 0.00215
Fe2 -0.00330 -0.00116 -0.00264
Fe3 -0.03392 -0.03570 0.04234
Fe4 -0.00337 -0.00199 -0.01074
Fe5 0.00068 -0.00137 0.00037
Fe6 -0.00387 0.00431 -0.00755
Fe7 -0.04574 -0.01127 0.04072
Fe8 -0.00073 0.00146 -0.00135
Fe9 0.00004 -0.00004 -0.00050
Fe10 0.00167 -0.00231 -0.00934
Pd1 0.00129 -0.00115 0.00012
Pd2 -0.00020 0.00141 0.00015
Pd3 -0.00014 0.00040 -0.00090
Pd4 -0.00024 0.00023 -0.00077
Pd5 -0.00011 -0.00081 -0.00011
Pd6 0.00004 0.00025 -0.00104
Pd7 -0.00051 0.00023 -0.00051
Pd8 0.00006 -0.00024 0.00069

F4 moved by 0.00149 0.00089 0.01490
O1 -0.00130 0.00228 0.00381
O2 0.00235 -0.00190 -0.00483
O3 0.00178 -0.00298 0.00985
O4 -0.00128 -0.00679 0.01888
F1 0.00028 0.00278 -0.00180
F2 -0.00016 -0.00398 0.00392
F3 0.00060 0.00060 0.00539
F4 0.07246 0.03268 -0.09161
F5 0.00091 -0.00293 0.00012
F6 -0.00194 -0.00388 0.00214
F7 -0.00113 0.00777 0.00346
F8 -0.00639 0.00269 -0.01360
F9 0.00161 -0.00127 -0.00095
F10 -0.00119 0.00277 0.00033
F11 0.00166 0.00370 -0.00171
F12 0.00098 -0.00097 0.00176
F13 0.00186 0.00004 0.00561
F14 -0.00051 0.00435 0.00659
F15 -0.00401 0.00276 0.00107
F16 0.00448 -0.00209 0.00181
F17 -0.00136 0.00114 0.00143
F18 -0.00750 0.00947 0.00219
F19 -0.00346 -0.00945 0.01922
F20 0.00126 -0.00060 0.00641
F21 -0.00222 0.00020 0.00264
F22 -0.00029 -0.00249 0.00228
F23 -0.00102 0.00125 -0.00132
F24 -0.00150 0.00050 -0.00559
F25 0.00201 -0.01049 -0.01143
F26 -0.00683 -0.00129 0.00585
F27 -0.00056 -0.00188 -0.00316
F28 0.00420 -0.00295 -0.00065
Fe1 0.00386 0.00145 0.00205
Fe2 -0.00320 -0.00112 -0.00271
Fe3 -0.01453 -0.01304 0.03411
Fe4 -0.00360 -0.00179 -0.01392
Fe5 0.00068 -0.00136 0.00016
Fe6 -0.00399 0.00349 -0.01020
Fe7 -0.03365 -0.00666 0.04484
Fe8 -0.00074 0.00146 -0.00156
Fe9 0.00005 -0.00005 -0.00070
Fe10 0.00162 -0.00236 -0.01322
Pd1 0.00168 -0.00158 -0.00066
Pd2 -0.00024 0.00163 0.00001
Pd3 -0.00088 0.00140 -0.00145
Pd4 -0.00006 0.00013 -0.00087
Pd5 -0.00052 -0.00089 -0.00127
Pd6 0.00009 0.00028 -0.00143
Pd7 -0.00061 0.00015 -0.00070
Pd8 0.00025 -0.00018 -0.00057

F4 moved by -0.00149 -0.00089 -0.01490
O1 -0.00265 0.00194 0.00462
O2 0.00160 -0.00231 -0.00359
O3 0.00008 -0.00249 -0.00144
O4 -0.00063 0.01193 -0.02676
F1 0.00029 0.00249 -0.00228
F2 0.00418 -0.00055 -0.00371
F3 0.00012 -0.00435 -0.00300
F4 -0.06481 -0.03293 0.08768
F5 0.00119 -0.00277 -0.00033
F6 -0.00165 -0.00370 0.00171
F7 -0.00004 0.00215 -0.00518
F8 0.00740 -0.00546 0.01038
F9 0.00136 -0.00114 -0.00143
F10 -0.00091 0.00293 -0.00013
F11 0.00193 0.00388 -0.00213
F12 0.00102 -0.00126 0.00135
F13 -0.00287 0.00276 -0.00249
F14 0.00092 -0.00127 0.00538
F15 -0.00420 0.00295 0.00065
F16 0.00044 0.00011 -0.00587
F17 -0.00161 0.00127 0.00095
F18 0.00687 -0.00577 -0.00451
F19 -0.00132 0.01176 -0.01564
F20 0.00155 -0.00047 0.00556
F21 -0.00191 0.00435 -0.00285
F22 -0.00028 -0.00278 0.00179
F23 -0.00098 0.00098 -0.00180
F24 -0.00131 0.00057 -0.00638
F25 -0.00084 0.00061 0.01325
F26 -0.00154 0.00169 -0.00200
F27 0.00018 -0.00110 -0.00881
F28 0.00400 -0.00276 -0.00106
Fe1 0.00316 0.00103 0.00272
Fe2 -0.00381 -0.00137 -0.00205
Fe3 0.01931 0.01739 -0.02930
Fe4 -0.00191 -0.00322 0.00917
Fe5 0.00074 -0.00145 0.00158
Fe6 0.00405 -0.00351 0.01014
Fe7 0.03314 0.00962 -0.04311
Fe8 -0.00068 0.00135 -0.00016
Fe9 -0.00005 0.00005 0.00071
Fe10 0.00019 -0.00021 0.01147
Pd1 -0.00028 0.00058 0.00170
Pd2 0.00002 0.00006 0.00104
Pd3 0.00107 -0.00306 0.00040
Pd4 -0.00133 0.00086 -0.00018
Pd5 0.00104 0.00002 0.00126
Pd6 -0.00029 0.00004 0.00143
Pd7 0.00009 0.00072 0.00070
Pd8 -0.00006 -0.00014 0.00059

F7 moved by 0.01500 0.00016 0.00020
O1 -0.00200 0.00209 0.00425
O2 0.00192 -0.00204 -0.00421
O3 -0.00001 -0.00124 0.00539
O4 -0.00104 0.00275 -0.00485
F1 0.00029 0.00261 -0.00208
F2 0.00835 -0.00864 -0.00842
F3 0.00708 -0.00175 0.00180
F4 0.00453 0.00001 -0.00242
F5 0.00107 -0.00284 -0.00014
F6 -0.00177 -0.00377 0.00188
F7 -0.04215 0.01321 0.02361
F8 0.00021 -0.00124 -0.00205
F9 0.00147 -0.00120 -0.00123
F10 -0.00103 0.00287 0.00006
F11 0.00182 0.00380 -0.00195
F12 0.00100 -0.00115 0.00151
F13 0.00404 -0.01043 0.00538
F14 0.00025 0.00154 0.00567
F15 -0.00412 0.00287 0.00082
F16 0.00521 0.00333 0.00538
F17 -0.00151 0.00122 0.00115
F18 0.00002 0.00164 -0.00179
F19 -0.00262 0.00147 0.00099
F20 0.00143 -0.00049 0.00593
F21 -0.00172 0.00224 -0.00049
F22 -0.00028 -0.00266 0.00200
F23 -0.00099 0.00110 -0.00158
F24 -0.00140 0.00053 -0.00606
F25 0.00061 -0.00534 0.00038
F26 0.00018 0.01394 0.00186
F27 0.00653 -0.00185 -0.01996
F28 0.00408 -0.00283 -0.00090
Fe1 0.00344 0.00122 0.00246
Fe2 -0.00356 -0.00127 -0.00232
Fe3 0.00287 0.00240 0.00372
Fe4 0.00690 -0.01886 -0.02208
Fe5 0.00071 -0.00142 0.00097
Fe6 -0.00580 -0.00114 0.00203
Fe7 -0.00079 0.00141 0.00249
Fe8 -0.00070 0.00140 -0.00074
Fe9 -0.00001 0.00001 0.00012
Fe10 0.00761 0.00691 0.00201
Pd1 0.00062 -0.00045 0.00057
Pd2 -0.00029 0.00086 0.00028
Pd3 0.00012 -0.00094 -0.00045
Pd4 -0.00031 0.00035 -0.00064
Pd5 0.00030 -0.00040 0.00009
Pd6 -0.00014 -0.00006 0.00145
Pd7 -0.00048 0.00038 -0.00008
Pd8 0.00007 -0.00017 0.00018

F7 moved by -0.01500 -0.00016 -0.00020
O1 -0.00191 0.00215 0.00415
O2 0.00199 -0.00219 -0.00419
O3 0.00194 -0.00421 0.00302
O4 -0.00085 0.00269 -0.00353
F1 0.00028 0.00266 -0.00200
F2 -0.00435 0.00426 0.00878
F3 -0.00632 -0.00219 0.00067
F4 0.00383 -0.00042 -0.00141
F5 0.00103 -0.00286 -0.00007
F6 -0.00182 -0.00381 0.00196
F7 0.04169 -0.00311 -0.02574
F8 0.00081 -0.00157 -0.00106
F9 0.00150 -0.00122 -0.00115
F10 -0.00107 0.00283 0.00014
F11 0.00177 0.00378 -0.00189
F12 0.00100 -0.00109 0.00160
F13 -0.00500 0.01330 -0.00230
F14 0.00016 0.00145 0.00633
F15 -0.00408 0.00283 0.00090
F16 -0.00035 -0.00524 -0.00939
F17 -0.00146 0.00120 0.00123
F18 -0.00075 0.00212 -0.00058
F19 -0.00229 0.00051 0.00311
F20 0.00140 -0.00056 0.00607
F21 -0.00232 0.00230 0.00029
F22 -0.00029 -0.00261 0.00208
F23 -0.00101 0.00114 -0.00153
F24 -0.00144 0.00052 -0.00593
F25 0.00056 -0.00457 0.00136
F26 -0.00848 -0.01347 0.00195
F27 -0.00690 -0.00115 0.00768
F28 0.00412 -0.00287 -0.00082
Fe1 0.00359 0.00128 0.00232
Fe2 -0.00347 -0.00123 -0.00246
Fe3 0.00265 0.00261 0.00102
Fe4 -0.01304 0.01435 0.01795
Fe5 0.00070 -0.00139 0.00075
Fe6 0.00583 0.00111 -0.00209
Fe7 -0.00102 0.00116 -0.00079
Fe8 -0.00071 0.00142 -0.00099
Fe9 0.00001 -0.00001 -0.00012
Fe10 -0.00604 -0.01032 -0.00395
Pd1 0.00077 -0.00054 0.00048
Pd2 0.00007 0.00082 0.00076
Pd3 0.00009 -0.00075 -0.00059
Pd4 -0.00108 0.00065 -0.00041
Pd5 0.00022 -0.00047 -0.00009
Pd6 -0.00006 0.00038 -0.00144
Pd7 -0.00004 0.00049 0.00007
Pd8 0.00012 -0.00015 -0.00018

F7 moved by 0.00721 0.01315 0.00020
O1 -0.00172 0.00224 0.00374
O2 0.00206 -0.00212 -0.00461
O3 0.00408 -0.00167 0.01184
O4 -0.00039 0.00257 -0.00051
F1 0.00028 0.00271 -0.00192
F2 -0.00753 -0.00221 0.00615
F3 0.00194 0.00737 0.00201
F4 0.00249 -0.00110 0.00059
F5 0.00098 -0.00289 0.00001
F6 -0.00186 -0.00383 0.00202
F7 -0.01046 -0.17552 -0.07960
F8 0.00204 -0.00226 0.00110
F9 0.00155 -0.00124 -0.00107
F10 -0.00112 0.00281 0.00021
F11 0.00170 0.00374 -0.00181
F12 0.00099 -0.00106 0.00167
F13 -0.02036 0.01941 -0.01364
F14 -0.00002 0.00125 0.00786
F15 -0.00404 0.00279 0.00097
F16 0.01346 0.00161 0.01369
F17 -0.00142 0.00117 0.00131
F18 -0.00003 0.00380 0.00216
F19 -0.00049 -0.00008 0.00360
F20 0.00135 -0.00053 0.00634
F21 -0.00375 0.00091 0.00243
F22 -0.00029 -0.00256 0.00216
F23 -0.00102 0.00120 -0.00146
F24 -0.00152 0.00048 -0.00574
F25 0.00019 -0.00321 0.00367
F26 0.02677 0.03926 -0.00803
F27 -0.00090 -0.00567 -0.01057
F28 0.00414 -0.00289 -0.00076
Fe1 0.00371 0.00134 0.00220
Fe2 -0.00328 -0.00109 -0.00248
Fe3 0.00217 0.00295 -0.00524
Fe4 -0.00945 0.02900 0.04151
Fe5 0.00069 -0.00137 0.00052
Fe6 -0.00439 0.00528 -0.00622
Fe7 -0.00001 0.00010 -0.00658
Fe8 -0.00072 0.00143 -0.00121
Fe9 0.00003 -0.00003 -0.00035
Fe10 0.00355 0.07780 0.03640
Pd1 0.00110 -0.00073 0.00028
Pd2 0.00013 0.00155 0.00011
Pd3 0.00002 -0.00034 -0.00088
Pd4 -0.00021 0.00020 -0.00072
Pd5 0.00004 -0.00062 -0.00047
Pd6 -0.00022 -0.00005 0.00063
Pd7 -0.00049 0.00018 -0.00021
Pd8 0.00022 -0.00008 -0.00094

F7 moved by -0.00721 -0.01315 -0.00020
O1 -0.00222 0.00199 0.00467
O2 0.00189 -0.00210 -0.00380
O3 -0.00224 -0.00380 -0.00344
O4 -0.00148 0.00290 -0.00790
F1 0.00029 0.00256 -0.00216
F2 0.01146 -0.00248 -0.00592
F3 -0.00131 -0.01089 0.00043
F4 0.00588 0.00070 -0.00442
F5 0.00113 -0.00280 -0.00023
F6 -0.00173 -0.00375 0.00182
F7 0.00883 0.17911 0.07742
F8 -0.00103 -0.00054 -0.00420
F9 0.00141 -0.00117 -0.00132
F10 -0.00099 0.00288 -0.00001
F11 0.00188 0.00384 -0.00204
F12 0.00101 -0.00118 0.00144
F13 0.01913 -0.01653 0.01655
F14 0.00043 0.00174 0.00413
F15 -0.00416 0.00291 0.00075
F16 -0.00833 -0.00363 -0.01734
F17 -0.00154 0.00124 0.00107
F18 -0.00069 -0.00004 -0.00451
F19 -0.00442 0.00206 0.00048
F20 0.00148 -0.00053 0.00563
F21 -0.00029 0.00363 -0.00261
F22 -0.00028 -0.00271 0.00191
F23 -0.00098 0.00104 -0.00166
F24 -0.00132 0.00057 -0.00624
F25 0.00097 -0.00671 -0.00192
F26 -0.03510 -0.03932 0.01159
F27 0.00036 0.00269 -0.00118
F28 0.00406 -0.00281 -0.00096
Fe1 0.00331 0.00114 0.00256
Fe2 -0.00373 -0.00139 -0.00225
Fe3 0.00333 0.00204 0.00991
Fe4 0.00495 -0.03582 -0.04879
Fe5 0.00072 -0.00144 0.00123
Fe6 0.00430 -0.00523 0.00617
Fe7 -0.00178 0.00247 0.00825
Fe8 -0.00069 0.00139 -0.00050
Fe9 -0.00003 0.00003 0.00036
Fe10 -0.00191 -0.07195 -0.03523
Pd1 0.00029 -0.00026 0.00074
Pd2 -0.00034 0.00015 0.00099
Pd3 0.00019 -0.00135 -0.00019
Pd4 -0.00118 0.00079 -0.00026
Pd5 0.00048 -0.00025 0.00045
Pd6 0.00003 0.00038 -0.00063
Pd7 -0.00003 0.00069 0.00027
Pd8 -0.00003 -0.00024 0.00092

F7 moved by 0.00149 0.00089 0.01490
O1 -0.00150 0.00236 0.00340
O2 0.00236 -0.00192 -0.00500
O3 0.00422 -0.00085 0.01335
O4 0.00010 0.00242 0.00273
F1 0.00028 0.00280 -0.00177
F2 -0.00877 0.00463 0.00678
F3 0.00120 -0.00058 0.00044
F4 0.00092 -0.00209 0.00295
F5 0.00090 -0.00294 0.00015
F6 -0.00195 -0.00389 0.00215
F7 0.02227 -0.10573 -0.13629
F8 0.00341 -0.00307 0.00340
F9 0.00162 -0.00128 -0.00092
F10 -0.00121 0.00275 0.00036
F11 0.00165 0.00369 -0.00169
F12 0.00098 -0.00096 0.00182
F13 -0.00831 0.00209 -0.01131
F14 -0.00026 0.00101 0.00945
F15 -0.00400 0.00274 0.00109
F16 0.01475 0.00749 0.01292
F17 -0.00134 0.00113 0.00146
F18 -0.00009 0.00460 0.00390
F19 -0.00087 -0.00063 0.00785
F20 0.00127 -0.00062 0.00659
F21 -0.00437 0.00059 0.00421
F22 -0.00029 -0.00247 0.00231
F23 -0.00102 0.00126 -0.00131
F24 -0.00159 0.00045 -0.00549
F25 -0.00003 -0.00148 0.00613
F26 0.01095 0.01426 -0.01290
F27 -0.01467 -0.00258 0.00827
F28 0.00421 -0.00296 -0.00063
Fe1 0.00396 0.00151 0.00202
Fe2 -0.00308 -0.00098 -0.00273
Fe3 0.00173 0.00340 -0.01173
Fe4 -0.02262 0.05532 0.08844
Fe5 0.00067 -0.00135 0.00009
Fe6 -0.00177 0.00447 -0.01074
Fe7 -0.00039 0.00025 -0.01470
Fe8 -0.00074 0.00146 -0.00166
Fe9 0.00006 -0.00006 -0.00079
Fe10 0.00077 0.01502 0.03495
Pd1 0.00147 -0.00093 0.00010
Pd2 -0.00004 0.00176 -0.00028
Pd3 -0.00006 0.00011 -0.00116
Pd4 0.00002 0.00015 -0.00087
Pd5 -0.00016 -0.00079 -0.00086
Pd6 -0.00014 0.00038 -0.00221
Pd7 -0.00082 0.00003 -0.00052
Pd8 0.00033 -0.00002 -0.00174

F7 moved by -0.00149 -0.00089 -0.01490
O1 -0.00243 0.00187 0.00500
O2 0.00157 -0.00230 -0.00340
O3 -0.00240 -0.00468 -0.00511
O4 -0.00197 0.00304 -0.01113
F1 0.00029 0.00247 -0.00231
F2 0.01262 -0.00901 -0.00655
F3 -0.00045 -0.00320 0.00187
F4 0.00747 0.00169 -0.00680
F5 0.00121 -0.00275 -0.00036
F6 -0.00165 -0.00370 0.00169
F7 -0.02565 0.12032 0.13925
F8 -0.00242 0.00028 -0.00653
F9 0.00134 -0.00113 -0.00146
F10 -0.00090 0.00294 -0.00016
F11 0.00195 0.00389 -0.00216
F12 0.00102 -0.00125 0.00129
F13 0.00750 0.00056 0.01464
F14 0.00066 0.00198 0.00253
F15 -0.00421 0.00297 0.00061
F16 -0.00949 -0.00915 -0.01659
F17 -0.00162 0.00128 0.00091
F18 -0.00063 -0.00086 -0.00628
F19 -0.00408 0.00261 -0.00377
F20 0.00156 -0.00043 0.00538
F21 0.00036 0.00395 -0.00443
F22 -0.00028 -0.00280 0.00176
F23 -0.00097 0.00095 -0.00181
F24 -0.00124 0.00060 -0.00651
F25 0.00120 -0.00846 -0.00441
F26 -0.01945 -0.01396 0.01688
F27 0.01468 -0.00036 -0.02051
F28 0.00400 -0.00276 -0.00109
Fe1 0.00306 0.00098 0.00279
Fe2 -0.00393 -0.00151 -0.00205
Fe3 0.00378 0.00160 0.01652
Fe4 0.01882 -0.06613 -0.09825
Fe5 0.00074 -0.00147 0.00168
Fe6 0.00173 -0.00441 0.01085
Fe7 -0.00143 0.00233 0.01648
Fe8 -0.00067 0.00136 -0.00007
Fe9 -0.00006 0.00006 0.00080
Fe10 0.00098 -0.01670 -0.03676
Pd1 -0.00007 -0.00005 0.00094
Pd2 -0.00017 -0.00008 0.00133
Pd3 0.00027 -0.00180 0.00011
Pd4 -0.00143 0.00084 -0.00016
Pd5 0.00068 -0.00008 0.00086
Pd6 -0.00005 -0.00006 0.00221
Pd7 0.00030 0.00085 0.00052
Pd8 -0.00013 -0.00031 0.00174

F8 moved by 0.01500 0.00016 0.00020
O1 -0.00214 0.00199 0.00364
O2 0.00224 -0.00197 -0.00469
O3 0.00150 -0.00291 0.00808
O4 0.00411 0.00301 0.00275
F1 0.00028 0.00272 -0.00190
F2 0.00014 -0.00354 0.00297
F3 0.00055 0.00008 0.00427
F4 0.05171 0.00798 -0.01435
F5 0.00097 -0.00289 0.00003
F6 -0.00188 -0.00384 0.00205
F7 -0.00095 0.00689 0.00204
F8 -0.14431 0.07769 -0.07247
F9 0.00156 -0.00125 -0.00105
F10 -0.00114 0.00280 0.00024
F11 0.00172 0.00374 -0.00180
F12 0.00100 -0.00104 0.00167
F13 0.00112 0.00048 0.00435
F14 -0.00398 -0.00385 0.00587
F15 -0.00404 0.00280 0.00098
F16 0.00430 -0.00191 0.00067
F17 -0.00141 0.00117 0.00133
F18 0.00038 0.01135 0.00726
F19 0.00311 -0.00231 0.00721
F20 0.00132 -0.00057 0.00626
F21 -0.00688 0.00164 -0.00014
F22 -0.00029 -0.00255 0.00218
F23 -0.00101 0.00119 -0.00141
F24 -0.00153 0.00055 -0.00564
F25 0.00544 -0.03000 -0.00629
F26 -0.00600 -0.00082 0.00459
F27 -0.00045 -0.00176 -0.00406
F28 0.00415 -0.00290 -0.00074
Fe1 0.00374 0.00139 0.00221
Fe2 -0.00326 -0.00121 -0.00258
Fe3 0.06927 -0.05656 0.03400
Fe4 -0.00335 -0.00199 -0.01021
Fe5 0.00069 -0.00138 0.00044
Fe6 -0.00198 0.00006 -0.00743
Fe7 0.02380 -0.00200 0.04060
Fe8 -0.00073 0.00145 -0.00127
Fe9 0.00003 -0.00003 -0.00042
Fe10 0.00159 -0.00210 -0.00908
Pd1 0.00146 -0.00056 0.00180
Pd2 -0.00020 0.00137 0.00016
Pd3 0.00020 -0.00023 -0.00058
Pd4 -0.00027 0.00025 -0.00076
Pd5 -0.00010 -0.00054 0.00032
Pd6 0.00003 0.00024 -0.00097
Pd7 -0.00049 0.00024 -0.00048
Pd8 0.00001 -0.00038 0.00032

F8 moved by -0.01500 -0.00016 -0.00020
O1 -0.00181 0.00223 0.00481
O2 0.00171 -0.00225 -0.00376
O3 0.00037 -0.00256 0.00036
O4 -0.00585 0.00244 -0.01096
F1 0.00029 0.00255 -0.00218
F2 0.00388 -0.00100 -0.00276
F3 0.00018 -0.00383 -0.00188
F4 -0.04325 -0.00839 0.01021
F5 0.00114 -0.00280 -0.00024
F6 -0.00171 -0.00374 0.00179
F7 -0.00022 0.00302 -0.00376
F8 0.14201 -0.07612 0.07108
F9 0.00141 -0.00117 -0.00133
F10 -0.00097 0.00290 -0.00003
F11 0.00188 0.00384 -0.00204
F12 0.00100 -0.00119 0.00144
F13 -0.00212 0.00233 -0.00122
F14 0.00424 0.00697 0.00601
F15 -0.00415 0.00291 0.00074
F16 0.00062 -0.00008 -0.00473
F17 -0.00155 0.00124 0.00105
F18 -0.00100 -0.00765 -0.00962
F19 -0.00809 0.00433 -0.00319
F20 0.00151 -0.00049 0.00571
F21 0.00284 0.00283 0.00009
F22 -0.00028 -0.00272 0.00189
F23 -0.00099 0.00103 -0.00170
F24 -0.00129 0.00051 -0.00633
F25 -0.00418 0.02011 0.00793
F26 -0.00237 0.00122 -0.00074
F27 0.00005 -0.00122 -0.00791
F28 0.00404 -0.00280 -0.00098
Fe1 0.00327 0.00109 0.00255
Fe2 -0.00375 -0.00128 -0.00218
Fe3 -0.05888 0.05627 -0.02754
Fe4 -0.00216 -0.00301 0.00546
Fe5 0.00073 -0.00143 0.00128
Fe6 0.00205 -0.00005 0.00739
Fe7 -0.02744 0.00543 -0.04216
Fe8 -0.00069 0.00137 -0.00046
Fe9 -0.00003 0.00003 0.00042
Fe10 0.00023 -0.00048 0.00733
Pd1 -0.00006 -0.00044 -0.00077
Pd2 -0.00002 0.00031 0.00087
Pd3 0.00001 -0.00143 -0.00048
Pd4 -0.00112 0.00074 -0.00029
Pd5 0.00061 -0.00034 -0.00033
Pd6 -0.00022 0.00008 0.00097
Pd7 -0.00003 0.00063 0.00048
Pd8 0.00018 0.00006 -0.00030

F8 moved by 0.00721 0.01315 0.00020
O1 -0.00198 0.00202 0.00417
O2 0.00198 -0.00211 -0.00425
O3 0.00093 -0.00274 0.00424
O4 -0.00057 0.00199 -0.00508
F1 0.00029 0.00263 -0.00205
F2 0.00177 -0.00238 0.00038
F3 0.00054 -0.00174 0.00109
F4 0.02005 -0.00229 -0.00331
F5 0.00106 -0.00284 -0.00012
F6 -0.00178 -0.00378 0.00190
F7 -0.00059 0.00498 -0.00086
F8 -0.00145 -0.05621 -0.00259
F9 0.00147 -0.00120 -0.00121
F10 -0.00105 0.00285 0.00009
F11 0.00180 0.00379 -0.00193
F12 0.00102 -0.00113 0.00158
F13 -0.00050 0.00139 0.00158
F14 -0.00227 0.01546 -0.00278
F15 -0.00411 0.00286 0.00084
F16 0.00283 -0.00085 -0.00186
F17 -0.00149 0.00121 0.00118
F18 0.00319 0.00863 0.00963
F19 -0.00183 0.00109 0.00237
F20 0.00141 -0.00053 0.00597
F21 -0.00125 0.00346 -0.00751
F22 -0.00028 -0.00264 0.00202
F23 -0.00100 0.00111 -0.00157
F24 -0.00136 0.00050 -0.00605
F25 -0.00775 0.00659 -0.00238
F26 -0.00419 0.00019 0.00192
F27 -0.00020 -0.00149 -0.00598
F28 0.00409 -0.00284 -0.00088
Fe1 0.00350 0.00124 0.00241
Fe2 -0.00359 -0.00121 -0.00235
Fe3 -0.01633 0.02557 -0.00399
Fe4 -0.00275 -0.00248 -0.00236
Fe5 0.00071 -0.00141 0.00090
Fe6 -0.00157 -0.00372 -0.00058
Fe7 0.01145 0.00588 0.01714
Fe8 -0.00071 0.00139 -0.00083
Fe9 0.00000 0.00000 0.00004
Fe10 0.00096 -0.00118 -0.00083
Pd1 0.00051 -0.00056 0.00074
Pd2 -0.00011 0.00085 0.00052
Pd3 0.00017 -0.00084 -0.00051
Pd4 -0.00070 0.00050 -0.00051
Pd5 0.00023 -0.00046 0.00009
Pd6 -0.00010 0.00016 0.00001
Pd7 -0.00026 0.00044 0.00001
Pd8 -0.00020 -0.00015 0.00153

F8 moved by -0.00721 -0.01315 -0.00020
O1 -0.00197 0.00221 0.00427
O2 0.00197 -0.00211 -0.00419
O3 0.00094 -0.00273 0.00421
O4 -0.00132 0.00347 -0.00339
F1 0.00028 0.00264 -0.00202
F2 0.00226 -0.00217 -0.00017
F3 0.00019 -0.00202 0.00129
F4 -0.01164 0.00187 -0.00060
F5 0.00104 -0.00285 -0.00009
F6 -0.00181 -0.00380 0.00194
F7 -0.00058 0.00493 -0.00087
F8 0.00213 0.05282 -0.00091
F9 0.00149 -0.00121 -0.00117
F10 -0.00106 0.00284 0.00012
F11 0.00179 0.00378 -0.00190
F12 0.00098 -0.00110 0.00154
F13 -0.00051 0.00141 0.00154
F14 0.00281 -0.01279 0.01499
F15 -0.00409 0.00285 0.00088
F16 0.00208 -0.00113 -0.00222
F17 -0.00148 0.00120 0.00121
F18 -0.00398 -0.00494 -0.01226
F19 -0.00304 0.00086 0.00173
F20 0.00141 -0.00053 0.00600
F21 -0.00283 0.00101 0.00730
F22 -0.00029 -0.00262 0.00205
F23 -0.00100 0.00112 -0.00154
F24 -0.00146 0.00056 -0.00592
F25 0.00877 -0.01639 0.00400
F26 -0.00418 0.00021 0.00192
F27 -0.00020 -0.00149 -0.00598
F28 0.00411 -0.00287 -0.00084
Fe1 0.00350 0.00124 0.00234
Fe2 -0.00342 -0.00127 -0.00240
Fe3 0.02170 -0.01980 0.00872
Fe4 -0.00275 -0.00251 -0.00239
Fe5 0.00070 -0.00140 0.00082
Fe6 0.00156 0.00376 0.00060
Fe7 -0.01273 -0.00312 -0.01477
Fe8 -0.00071 0.00143 -0.00090
Fe9 0.00000 0.00000 -0.00005
Fe10 0.00085 -0.00140 -0.00092
Pd1 0.00087 -0.00043 0.00027
Pd2 -0.00011 0.00085 0.00052
Pd3 0.00005 -0.00086 -0.00054
Pd4 -0.00069 0.00049 -0.00052
Pd5 0.00030 -0.00041 -0.00010
Pd6 -0.00010 0.00016 0.00000
Pd7 -0.00026 0.00043 0.00000
Pd8 0.00040 -0.00018 -0.00156

F8 moved by 0.00149 0.00089 0.01490
O1 -0.00141 0.00251 0.00336
O2 0.00242 -0.00186 -0.00489
O3 0.00194 -0.00302 0.01088
O4 0.00092 0.00163 -0.00326
F1 0.00027 0.00282 -0.00174
F2 -0.00111 -0.00421 0.00487
F3 0.00022 0.00142 0.00669
F4 0.02185 0.00581 -0.01638
F5 0.00087 -0.00296 0.00019
F6 -0.00192 -0.00388 0.00214
F7 -0.00120 0.00832 0.00414
F8 -0.07643 0.03853 -0.12559
F9 0.00165 -0.00129 -0.00088
F10 -0.00122 0.00275 0.00039
F11 0.00161 0.00367 -0.00165
F12 0.00101 -0.00101 0.00193
F13 0.00232 -0.00020 0.00639
F14 0.00129 -0.00871 0.00532
F15 -0.00397 0.00272 0.00113
F16 0.00559 -0.00297 0.00275
F17 -0.00133 0.00113 0.00150
F18 0.00464 0.01559 0.01110
F19 0.00254 -0.00249 0.00766
F20 0.00125 -0.00059 0.00651
F21 -0.01031 -0.00673 0.01807
F22 -0.00029 -0.00244 0.00235
F23 -0.00102 0.00130 -0.00125
F24 -0.00154 0.00054 -0.00564
F25 0.00454 -0.02495 -0.01196
F26 -0.00735 -0.00157 0.00654
F27 -0.00065 -0.00197 -0.00266
F28 0.00419 -0.00293 -0.00061
Fe1 0.00392 0.00148 0.00190
Fe2 -0.00313 -0.00095 -0.00272
Fe3 0.01100 -0.00841 0.03636
Fe4 -0.00380 -0.00161 -0.01594
Fe5 0.00066 -0.00134 -0.00006
Fe6 0.00090 0.00301 -0.01322
Fe7 0.03899 -0.00582 0.08539
Fe8 -0.00075 0.00143 -0.00178
Fe9 0.00007 -0.00007 -0.00091
Fe10 0.00206 -0.00284 -0.01518
Pd1 0.00160 -0.00073 0.00281
Pd2 -0.00027 0.00178 -0.00005
Pd3 0.00015 -0.00031 -0.00032
Pd4 0.00006 0.00006 -0.00089
Pd5 -0.00045 -0.00083 0.00000
Pd6 0.00013 0.00030 -0.00166
Pd7 -0.00068 0.00009 -0.00079
Pd8 0.00015 -0.00021 -0.00039

F8 moved by -0.00149 -0.00089 -0.01490
O1 -0.00254 0.00171 0.00500
O2 0.00152 -0.00236 -0.00348
O3 -0.00006 -0.00244 -0.00245
O4 -0.00277 0.00379 -0.00530
F1 0.00029 0.00244 -0.00235
F2 0.00516 -0.00032 -0.00469
F3 0.00051 -0.00519 -0.00435
F4 -0.01380 -0.00628 0.01277
F5 0.00123 -0.00275 -0.00039
F6 -0.00165 -0.00369 0.00169
F7 0.00003 0.00159 -0.00589
F8 0.08292 -0.04305 0.12954
F9 0.00133 -0.00113 -0.00150
F10 -0.00087 0.00296 -0.00020
F11 0.00196 0.00389 -0.00219
F12 0.00099 -0.00126 0.00118
F13 -0.00333 0.00301 -0.00329
F14 -0.00086 0.01170 0.00651
F15 -0.00421 0.00296 0.00059
F16 -0.00070 0.00100 -0.00685
F17 -0.00165 0.00129 0.00087
F18 -0.00552 -0.01221 -0.01373
F19 -0.00752 0.00451 -0.00366
F20 0.00160 -0.00045 0.00547
F21 0.00653 0.01152 -0.01881
F22 -0.00027 -0.00282 0.00173
F23 -0.00098 0.00096 -0.00186
F24 -0.00130 0.00050 -0.00635
F25 -0.00337 0.01521 0.01387
F26 -0.00101 0.00197 -0.00272
F27 0.00022 -0.00103 -0.00935
F28 0.00399 -0.00275 -0.00112
Fe1 0.00310 0.00099 0.00283
Fe2 -0.00389 -0.00152 -0.00199
Fe3 -0.00534 0.01337 -0.03176
Fe4 -0.00171 -0.00340 0.01126
Fe5 0.00074 -0.00147 0.00176
Fe6 -0.00091 -0.00306 0.01326
Fe7 -0.04616 0.01022 -0.08999
Fe8 -0.00065 0.00138 0.00009
Fe9 -0.00007 0.00007 0.00091
Fe10 -0.00026 0.00028 0.01352
Pd1 -0.00022 -0.00024 -0.00181
Pd2 0.00005 -0.00008 0.00118
Pd3 0.00007 -0.00140 -0.00079
Pd4 -0.00144 0.00092 -0.00007
Pd5 0.00097 -0.00004 -0.00006
Pd6 -0.00032 0.00002 0.00173
Pd7 0.00015 0.00077 0.00087
Pd8 0.00003 -0.00011 0.00037

F14 moved by 0.01500 0.00016 0.00020
O1 -0.00203 0.00200 0.00360
O2 0.00194 -0.00216 -0.00433
O3 0.00084 -0.00272 0.00372
O4 0.01856 0.01235 0.01509
F1 0.00029 0.00256 -0.00218
F2 0.00215 -0.00214 -0.00019
F3 0.00035 -0.00207 0.00081
F4 0.00751 0.00366 -0.00315
F5 0.00114 -0.00279 -0.00024
F6 -0.00176 -0.00373 0.00184
F7 -0.00054 0.00470 -0.00126
F8 -0.00369 -0.00206 -0.00011
F9 0.00140 -0.00116 -0.00134
F10 -0.00098 0.00289 -0.00003
F11 0.00189 0.00385 -0.00206
F12 0.00100 -0.00114 0.00153
F13 -0.00072 0.00153 0.00119
F14 -0.10209 -0.07610 0.04569
F15 -0.00418 0.00292 0.00071
F16 0.00238 -0.00087 -0.00246
F17 -0.00154 0.00123 0.00104
F18 -0.00017 0.00105 -0.00047
F19 -0.00311 0.00109 0.00126
F20 0.00144 -0.00052 0.00586
F21 -0.00123 0.00222 -0.00053
F22 -0.00028 -0.00272 0.00188
F23 -0.00100 0.00102 -0.00171
F24 -0.00322 0.00089 -0.00687
F25 0.00738 -0.00932 -0.01430
F26 -0.00394 0.00034 0.00156
F27 -0.00015 -0.00145 -0.00625
F28 0.00407 -0.00279 -0.00100
Fe1 0.00346 0.00126 0.00275
Fe2 -0.00408 -0.00142 -0.00221
Fe3 0.07474 0.06734 -0.04448
Fe4 -0.00268 -0.00257 -0.00130
Fe5 0.00073 -0.00145 0.00130
Fe6 0.00005 -0.00065 0.00044
Fe7 -0.00178 0.00697 0.00117
Fe8 -0.00069 0.00133 -0.00047
Fe9 -0.00002 0.00003 0.00044
Fe10 0.00089 -0.00122 0.00034
Pd1 0.00207 0.00020 0.00048
Pd2 -0.00009 0.00075 0.00058
Pd3 0.00219 0.00059 0.00040
Pd4 -0.00077 0.00054 -0.00047
Pd5 -0.00149 -0.00196 -0.00130
Pd6 -0.00012 0.00015 0.00017
Pd7 -0.00022 0.00047 0.00008
Pd8 0.00613 -0.00088 0.00480

F14 moved by -0.01500 -0.00016 -0.00020
O1 -0.00195 0.00221 0.00486
O2 0.00202 -0.00207 -0.00413
O3 0.00101 -0.00276 0.00473
O4 -0.02009 -0.00656 -0.02312
F1 0.00028 0.00271 -0.00190
F2 0.00188 -0.00240 0.00039
F3 0.00038 -0.00168 0.00157
F4 0.00093 -0.00400 -0.00068
F5 0.00097 -0.00290 0.00003
F6 -0.00183 -0.00385 0.00201
F7 -0.00063 0.00522 -0.00046
F8 0.00468 -0.00088 -0.00294
F9 0.00156 -0.00125 -0.00105
F10 -0.00112 0.00280 0.00023
F11 0.00171 0.00373 -0.00179
F12 0.00100 -0.00108 0.00159
F13 -0.00028 0.00128 0.00194
F14 0.09863 0.07396 -0.03063
F15 -0.00403 0.00279 0.00100
F16 0.00253 -0.00111 -0.00161
F17 -0.00142 0.00117 0.00133
F18 -0.00055 0.00269 -0.00192
F19 -0.00181 0.00090 0.00281
F20 0.00138 -0.00054 0.00611
F21 -0.00278 0.00233 0.00032
F22 -0.00029 -0.00255 0.00218
F23 -0.00100 0.00120 -0.00142
F24 0.00044 0.00018 -0.00504
F25 -0.00617 -0.00068 0.01572
F26 -0.00443 0.00006 0.00229
F27 -0.00024 -0.00153 -0.00572
F28 0.00413 -0.00292 -0.00072
Fe1 0.00354 0.00123 0.00202
Fe2 -0.00293 -0.00106 -0.00254
Fe3 -0.06579 -0.05734 0.04628
Fe4 -0.00281 -0.00243 -0.00344
Fe5 0.00069 -0.00137 0.00045
Fe6 -0.00005 0.00065 -0.00043
Fe7 -0.00004 -0.00437 0.00054
Fe8 -0.00073 0.00150 -0.00126
Fe9 0.00002 -0.00003 -0.00042
Fe10 0.00093 -0.00137 -0.00207
Pd1 -0.00063 -0.00122 0.00051
Pd2 -0.00012 0.00094 0.00046
Pd3 -0.00193 -0.00222 -0.00143
Pd4 -0.00062 0.00045 -0.00057
Pd5 0.00198 0.00106 0.00125
Pd6 -0.00007 0.00017 -0.00017
Pd7 -0.00030 0.00040 -0.00008
Pd8 -0.00604 0.00054 -0.00508

F14 moved by 0.00721 0.01315 0.00020
O1 -0.00227 0.00243 0.00335
O2 0.00192 -0.00217 -0.00432
O3 0.00080 -0.00271 0.00348
O4 0.02052 0.01068 0.01786
F1 0.00029 0.00253 -0.00221
F2 0.00232 -0.00206 -0.00042
F3 0.00036 -0.00222 0.00058
F4 0.00858 0.00903 -0.00084
F5 0.00115 -0.00279 -0.00026
F6 -0.00172 -0.00372 0.00181
F7 -0.00051 0.00457 -0.00146
F8 -0.00641 0.01523 -0.01049
F9 0.00140 -0.00116 -0.00136
F10 -0.00096 0.00290 -0.00005
F11 0.00190 0.00385 -0.00208
F12 0.00105 -0.00127 0.00144
F13 -0.00083 0.00159 0.00100
F14 -0.11702 -0.12399 0.05533
F15 -0.00419 0.00292 0.00069
F16 0.00219 -0.00078 -0.00263
F17 -0.00156 0.00125 0.00101
F18 -0.00046 0.00078 -0.00130
F19 -0.00322 0.00127 0.00116
F20 0.00145 -0.00051 0.00584
F21 -0.00108 0.00259 -0.00107
F22 -0.00028 -0.00273 0.00187
F23 -0.00100 0.00101 -0.00172
F24 -0.00214 -0.00114 -0.00648
F25 0.00344 -0.01108 -0.00693
F26 -0.00382 0.00041 0.00137
F27 -0.00015 -0.00144 -0.00639
F28 0.00403 -0.00280 -0.00099
Fe1 0.00345 0.00125 0.00280
Fe2 -0.00398 -0.00147 -0.00196
Fe3 0.09239 0.09441 -0.06006
Fe4 -0.00264 -0.00261 -0.00079
Fe5 0.00073 -0.00145 0.00136
Fe6 -0.00003 -0.00051 0.00115
Fe7 0.00286 0.00278 0.00204
Fe8 -0.00070 0.00136 -0.00038
Fe9 -0.00003 0.00004 0.00051
Fe10 0.00081 -0.00114 0.00086
Pd1 0.00310 0.00126 0.00233
Pd2 -0.00009 0.00072 0.00060
Pd3 0.00142 0.00051 -0.00046
Pd4 -0.00080 0.00056 -0.00045
Pd5 -0.00220 -0.00127 -0.00128
Pd6 -0.00013 0.00014 0.00024
Pd7 -0.00020 0.00048 0.00012
Pd8 0.00225 0.00449 0.00759

F14 moved by -0.00721 -0.01315 -0.00020
O1 -0.00171 0.00177 0.00509
O2 0.00203 -0.00206 -0.00413
O3 0.00106 -0.00276 0.00495
O4 -0.02188 -0.00512 -0.02575
F1 0.00028 0.00273 -0.00187
F2 0.00173 -0.00247 0.00060
F3 0.00037 -0.00155 0.00177
F4 -0.00007 -0.00946 -0.00318
F5 0.00095 -0.00291 0.00006
F6 -0.00187 -0.00385 0.00203
F7 -0.00065 0.00534 -0.00029
F8 0.00716 -0.01767 0.00712
F9 0.00157 -0.00125 -0.00102
F10 -0.00114 0.00280 0.00025
F11 0.00170 0.00373 -0.00177
F12 0.00095 -0.00096 0.00167
F13 -0.00019 0.00122 0.00211
F14 0.10875 0.11943 -0.03779
F15 -0.00402 0.00278 0.00102
F16 0.00271 -0.00119 -0.00146
F17 -0.00141 0.00117 0.00136
F18 -0.00026 0.00294 -0.00107
F19 -0.00170 0.00072 0.00289
F20 0.00138 -0.00054 0.00613
F21 -0.00294 0.00196 0.00084
F22 -0.00029 -0.00253 0.00221
F23 -0.00101 0.00122 -0.00140
F24 -0.00067 0.00224 -0.00544
F25 -0.00237 0.00103 0.00868
F26 -0.00454 0.00000 0.00245
F27 -0.00025 -0.00155 -0.00560
F28 0.00417 -0.00291 -0.00073
Fe1 0.00356 0.00123 0.00197
Fe2 -0.00303 -0.00101 -0.00279
Fe3 -0.07842 -0.08203 0.05928
Fe4 -0.00285 -0.00240 -0.00391
Fe5 0.00069 -0.00136 0.00038
Fe6 0.00004 0.00049 -0.00111
Fe7 -0.00469 -0.00023 -0.00026
Fe8 -0.00071 0.00146 -0.00134
Fe9 0.00003 -0.00004 -0.00050
Fe10 0.00100 -0.00143 -0.00254
Pd1 -0.00163 -0.00223 -0.00126
Pd2 -0.00013 0.00097 0.00044
Pd3 -0.00120 -0.00212 -0.00063
Pd4 -0.00059 0.00043 -0.00058
Pd5 0.00267 0.00039 0.00123
Pd6 -0.00007 0.00018 -0.00023
Pd7 -0.00032 0.00039 -0.00012
Pd8 -0.00216 -0.00500 -0.00777

F14 moved by 0.00149 0.00089 0.01490
O1 -0.00100 0.00281 0.00640
O2 0.00227 -0.00189 -0.00425
O3 0.00161 -0.00290 0.00846
O4 -0.00262 0.00447 -0.02417
F1 0.00027 0.00294 -0.00152
F2 0.00013 -0.00337 0.00323
F3 0.00036 0.00006 0.00443
F4 0.00499 0.00465 -0.00160
F5 0.00077 -0.00302 0.00037
F6 -0.00213 -0.00400 0.00236
F7 -0.00098 0.00718 0.00242
F8 -0.00021 -0.01038 -0.00199
F9 0.00174 -0.00134 -0.00068
F10 -0.00133 0.00267 0.00057
F11 0.00150 0.00360 -0.00147
F12 0.00092 -0.00069 0.00189
F13 0.00133 0.00034 0.00470
F14 0.02499 0.02146 -0.09914
F15 -0.00386 0.00265 0.00134
F16 0.00419 -0.00202 0.00138
F17 -0.00123 0.00107 0.00169
F18 0.00001 0.00259 0.00260
F19 -0.00101 0.00041 0.00489
F20 0.00126 -0.00058 0.00653
F21 -0.00359 0.00175 0.00252
F22 -0.00030 -0.00233 0.00255
F23 -0.00102 0.00141 -0.00107
F24 -0.00205 -0.00031 -0.00845
F25 -0.01249 -0.00360 0.01480
F26 -0.00625 -0.00098 0.00496
F27 -0.00049 -0.00180 -0.00381
F28 0.00444 -0.00313 -0.00028
Fe1 0.00379 0.00132 0.00128
Fe2 -0.00332 -0.00136 -0.00348
Fe3 -0.00342 -0.00913 0.04115
Fe4 -0.00339 -0.00191 -0.01120
Fe5 0.00064 -0.00129 -0.00060
Fe6 -0.00038 0.00034 -0.01016
Fe7 -0.00010 -0.00272 -0.00558
Fe8 -0.00080 0.00161 -0.00231
Fe9 0.00010 -0.00012 -0.00148
Fe10 0.00149 -0.00203 -0.01047
Pd1 -0.00077 0.00274 0.00424
Pd2 -0.00021 0.00150 0.00010
Pd3 0.00185 -0.00402 0.00351
Pd4 -0.00017 0.00018 -0.00082
Pd5 0.00097 0.00009 0.00342
Pd6 0.00006 0.00026 -0.00119
Pd7 -0.00056 0.00020 -0.00059
Pd8 -0.00605 -0.00342 0.06450

F14 moved by -0.00149 -0.00089 -0.01490
O1 -0.00292 0.00142 0.00213
O2 0.00166 -0.00233 -0.00413
O3 0.00026 -0.00255 -0.00011
O4 0.00070 0.00095 0.01554
F1 0.00030 0.00233 -0.00254
F2 0.00391 -0.00116 -0.00306
F3 0.00037 -0.00382 -0.00208
F4 0.00339 -0.00515 -0.00226
F5 0.00133 -0.00268 -0.00057
F6 -0.00147 -0.00359 0.00149
F7 -0.00019 0.00273 -0.00418
F8 0.00119 0.00762 -0.00100
F9 0.00122 -0.00107 -0.00168
F10 -0.00077 0.00302 -0.00036
F11 0.00209 0.00398 -0.00236
F12 0.00107 -0.00152 0.00123
F13 -0.00235 0.00247 -0.00161
F14 -0.02435 -0.01803 0.10592
F15 -0.00434 0.00306 0.00039
F16 0.00071 0.00004 -0.00547
F17 -0.00174 0.00135 0.00070
F18 -0.00075 0.00118 -0.00502
F19 -0.00392 0.00157 -0.00084
F20 0.00156 -0.00047 0.00546
F21 -0.00043 0.00279 -0.00274
F22 -0.00027 -0.00294 0.00154
F23 -0.00098 0.00081 -0.00203
F24 -0.00075 0.00135 -0.00375
F25 0.01408 -0.00639 -0.01339
F26 -0.00211 0.00139 -0.00114
F27 0.00009 -0.00118 -0.00820
F28 0.00377 -0.00258 -0.00143
Fe1 0.00322 0.00116 0.00349
Fe2 -0.00375 -0.00116 -0.00135
Fe3 0.00918 0.01432 -0.03615
Fe4 -0.00212 -0.00310 0.00650
Fe5 0.00077 -0.00153 0.00232
Fe6 0.00038 -0.00034 0.01024
Fe7 -0.00172 0.00533 0.00730
Fe8 -0.00062 0.00121 0.00054
Fe9 -0.00010 0.00011 0.00146
Fe10 0.00031 -0.00054 0.00879
Pd1 0.00216 -0.00367 -0.00314
Pd2 0.00000 0.00019 0.00095
Pd3 -0.00158 0.00231 -0.00450
Pd4 -0.00123 0.00081 -0.00022
Pd5 -0.00046 -0.00096 -0.00338
Pd6 -0.00026 0.00006 0.00120
Pd7 0.00004 0.00067 0.00059
Pd8 0.00538 0.00254 -0.05893

Fe1 moved by 0.01500 0.00016 0.00020
O1 -0.00194 0.00215 0.00429
O2 0.03098 0.02241 0.03742
O3 0.00135 -0.00290 0.00391
O4 -0.00084 0.00272 -0.00369
F1 0.00042 0.00283 -0.00241
F2 0.00178 -0.00241 0.00049
F3 0.00037 -0.00164 0.00161
F4 0.00392 -0.00035 -0.00153
F5 -0.00116 -0.00036 0.00090
F6 -0.00182 -0.00384 0.00199
F7 -0.00067 0.00522 -0.00042
F8 0.00074 -0.00154 -0.00116
F9 0.00368 -0.00712 -0.00132
F10 -0.00128 0.00283 0.00012
F11 0.05282 0.01039 -0.03020
F12 0.00101 -0.00106 0.00166
F13 -0.00027 0.00117 0.00193
F14 0.00016 0.00145 0.00627
F15 0.02079 -0.02234 0.04345
F16 0.00267 -0.00112 -0.00161
F17 -0.00130 0.00113 0.00151
F18 -0.00037 0.00212 -0.00077
F19 -0.00224 0.00086 0.00246
F20 0.11362 0.03365 -0.01826
F21 -0.00225 0.00213 0.00029
F22 -0.00451 -0.00148 0.00456
F23 0.00972 -0.02552 -0.00626
F24 -0.00144 0.00052 -0.00588
F25 0.00053 -0.00468 0.00128
F26 -0.00443 0.00009 0.00226
F27 -0.00077 -0.00171 -0.00572
F28 0.00411 -0.00289 -0.00075
Fe1 -0.27163 -0.01651 -0.00516
Fe2 -0.00348 -0.00124 -0.00267
Fe3 0.00267 0.00258 0.00126
Fe4 -0.00196 -0.00205 -0.00340
Fe5 0.04741 0.00589 -0.00683
Fe6 -0.00005 0.00012 -0.00123
Fe7 -0.00083 0.00119 -0.00035
Fe8 -0.00096 0.00165 -0.00098
Fe9 0.00240 -0.00200 0.00029
Fe10 0.00099 -0.00140 -0.00208
Pd1 0.00077 -0.00054 0.00048
Pd2 0.00033 -0.00316 0.00561
Pd3 0.00009 -0.00075 -0.00057
Pd4 -0.00574 0.00242 -0.00027
Pd5 0.00022 -0.00047 -0.00008
Pd6 0.00511 0.00223 -0.02204
Pd7 0.00115 0.00146 0.00179
Pd8 0.00012 -0.00015 -0.00017

Fe1 moved by -0.01500 -0.00016 -0.00020
O1 -0.00201 0.00208 0.00418
O2 -0.02759 -0.02627 -0.04510
O3 0.00048 -0.00257 0.00456
O4 -0.00102 0.00275 -0.00476
F1 0.00016 0.00244 -0.00166
F2 0.00225 -0.00213 -0.00028
F3 0.00036 -0.00211 0.00077
F4 0.00445 -0.00005 -0.00231
F5 0.00332 -0.00527 -0.00115
F6 -0.00177 -0.00374 0.00185
F7 -0.00050 0.00469 -0.00130
F8 0.00027 -0.00127 -0.00196
F9 -0.00078 0.00472 -0.00100
F10 -0.00083 0.00286 0.00009
F11 -0.04350 -0.00066 0.02253
F12 0.00099 -0.00117 0.00146
F13 -0.00074 0.00163 0.00120
F14 0.00025 0.00154 0.00571
F15 -0.02976 0.02966 -0.04426
F16 0.00224 -0.00086 -0.00246
F17 -0.00166 0.00128 0.00087
F18 -0.00036 0.00163 -0.00160
F19 -0.00268 0.00112 0.00161
F20 -0.12154 -0.03872 0.03542
F21 -0.00178 0.00241 -0.00049
F22 0.00392 -0.00383 -0.00050
F23 -0.01232 0.02794 0.00314
F24 -0.00140 0.00053 -0.00609
F25 0.00064 -0.00524 0.00045
F26 -0.00395 0.00031 0.00159
F27 0.00037 -0.00127 -0.00627
F28 0.00409 -0.00282 -0.00096
Fe1 0.28544 0.01821 0.01045
Fe2 -0.00353 -0.00124 -0.00211
Fe3 0.00282 0.00242 0.00349
Fe4 -0.00354 -0.00296 -0.00135
Fe5 -0.04566 -0.00825 0.00841
Fe6 0.00005 -0.00012 0.00122
Fe7 -0.00098 0.00139 0.00208
Fe8 -0.00046 0.00117 -0.00077
Fe9 -0.00243 0.00199 -0.00036
Fe10 0.00082 -0.00117 0.00034
Pd1 0.00062 -0.00045 0.00057
Pd2 -0.00061 0.00493 -0.00466
Pd3 0.00012 -0.00093 -0.00046
Pd4 0.00445 -0.00148 -0.00085
Pd5 0.00030 -0.00040 0.00008
Pd6 -0.00538 -0.00195 0.02224
Pd7 -0.00172 -0.00059 -0.00177
Pd8 0.00007 -0.00017 0.00017

Fe1 moved by 0.00721 0.01315 0.00020
O1 -0.00199 0.00188 0.00251
O2 0.03815 0.05167 0.06854
O3 0.00096 -0.00218 0.00348
O4 -0.00094 0.00264 -0.00340
F1 0.00034 0.00131 -0.00326
F2 0.00178 -0.00241 0.00049
F3 0.00037 -0.00164 0.00162
F4 0.00392 -0.00035 -0.00153
F5 0.00380 -0.00260 -0.00438
F6 -0.00104 -0.00330 0.00080
F7 -0.00065 0.00520 -0.00043
F8 0.00075 -0.00154 -0.00117
F9 -0.00233 -0.00597 -0.00624
F10 -0.00024 0.00355 -0.00131
F11 0.03794 0.01193 -0.02365
F12 0.00102 -0.00191 0.00036
F13 -0.00037 0.00131 0.00198
F14 0.00019 0.00148 0.00618
F15 -0.01024 0.01707 -0.01811
F16 0.00268 -0.00112 -0.00161
F17 -0.00220 0.00180 -0.00023
F18 -0.00037 0.00212 -0.00078
F19 -0.00224 0.00086 0.00246
F20 0.08373 0.03265 -0.00903
F21 -0.00225 0.00213 0.00029
F22 -0.00132 -0.00317 0.00354
F23 -0.01966 0.08130 0.00313
F24 -0.00128 0.00056 -0.00676
F25 0.00054 -0.00467 0.00129
F26 -0.00437 0.00011 0.00220
F27 -0.00062 -0.00174 -0.00594
F28 0.00342 -0.00232 -0.00205
Fe1 -0.14320 -0.23200 -0.02649
Fe2 -0.00355 -0.00086 0.00094
Fe3 0.00254 0.00253 0.00116
Fe4 -0.00200 -0.00201 -0.00316
Fe5 0.01755 0.04778 0.01797
Fe6 -0.00004 0.00012 -0.00123
Fe7 -0.00082 0.00118 -0.00034
Fe8 -0.00059 0.00075 0.00254
Fe9 0.00037 -0.00179 0.00482
Fe10 0.00095 -0.00140 -0.00212
Pd1 0.00059 -0.00039 0.00064
Pd2 0.00006 -0.00720 0.00596
Pd3 0.00010 -0.00097 -0.00047
Pd4 -0.00577 0.00584 0.00609
Pd5 0.00034 -0.00042 0.00013
Pd6 0.00404 0.00146 -0.01826
Pd7 0.00189 0.00291 0.00259
Pd8 0.00006 -0.00018 0.00026

Fe1 moved by -0.00721 -0.01315 -0.00020
O1 -0.00197 0.00234 0.00591
O2 -0.03321 -0.05472 -0.07255
O3 0.00083 -0.00331 0.00498
O4 -0.00092 0.00283 -0.00504
F1 0.00024 0.00396 -0.00084
F2 0.00224 -0.00213 -0.00028
F3 0.00036 -0.00211 0.00077
F4 0.00445 -0.00005 -0.00231
F5 -0.00166 -0.00303 0.00414
F6 -0.00253 -0.00426 0.00301
F7 -0.00052 0.00472 -0.00129
F8 0.00027 -0.00127 -0.00196
F9 0.00527 0.00360 0.00401
F10 -0.00186 0.00215 0.00151
F11 -0.03102 -0.00377 0.01773
F12 0.00098 -0.00033 0.00273
F13 -0.00064 0.00150 0.00115
F14 0.00021 0.00151 0.00579
F15 0.00198 -0.01193 0.02019
F16 0.00224 -0.00086 -0.00245
F17 -0.00078 0.00061 0.00259
F18 -0.00036 0.00163 -0.00160
F19 -0.00268 0.00112 0.00162
F20 -0.08699 -0.03468 0.02396
F21 -0.00177 0.00241 -0.00050
F22 0.00072 -0.00218 0.00045
F23 0.02010 -0.08603 -0.00803
F24 -0.00155 0.00050 -0.00522
F25 0.00063 -0.00524 0.00044
F26 -0.00400 0.00029 0.00165
F27 0.00023 -0.00124 -0.00605
F28 0.00476 -0.00337 0.00031
Fe1 0.14916 0.24161 0.02749
Fe2 -0.00346 -0.00162 -0.00561
Fe3 0.00295 0.00247 0.00357
Fe4 -0.00351 -0.00299 -0.00159
Fe5 -0.01553 -0.05104 -0.01645
Fe6 0.00004 -0.00012 0.00122
Fe7 -0.00099 0.00139 0.00206
Fe8 -0.00082 0.00206 -0.00417
Fe9 -0.00045 0.00185 -0.00481
Fe10 0.00087 -0.00118 0.00038
Pd1 0.00080 -0.00059 0.00041
Pd2 -0.00028 0.00895 -0.00502
Pd3 0.00012 -0.00073 -0.00056
Pd4 0.00447 -0.00491 -0.00711
Pd5 0.00018 -0.00045 -0.00012
Pd6 -0.00427 -0.00112 0.01826
Pd7 -0.00246 -0.00208 -0.00253
Pd8 0.00013 -0.00014 -0.00025

Fe1 moved by 0.00149 0.00089 0.01490
O1 -0.00252 -0.00067 -0.01418
O2 0.06515 0.08426 0.14616
O3 -0.00039 -0.00362 0.00540
O4 -0.00202 0.00194 -0.00165
F1 0.00082 -0.00516 -0.01655
F2 0.00225 -0.00213 -0.00027
F3 0.00036 -0.00211 0.00080
F4 0.00441 -0.00008 -0.00224
F5 0.00744 0.00014 -0.01094
F6 0.00668 0.00151 -0.01089
F7 -0.00052 0.00475 -0.00118
F8 0.00036 -0.00127 -0.00196
F9 -0.00415 -0.00035 -0.01181
F10 0.00637 0.00734 -0.01281
F11 -0.03015 -0.00477 0.03099
F12 0.00128 -0.01000 -0.01166
F13 -0.00068 0.00152 0.00125
F14 0.00058 0.00179 0.00486
F15 0.03895 -0.04385 0.09150
F16 0.00225 -0.00087 -0.00242
F17 -0.00837 0.00498 -0.01232
F18 -0.00037 0.00164 -0.00160
F19 -0.00267 0.00112 0.00164
F20 -0.04481 -0.01530 0.04874
F21 -0.00178 0.00241 -0.00048
F22 -0.00125 -0.00877 -0.00950
F23 -0.00869 0.04296 0.03122
F24 0.00027 0.00098 -0.01512
F25 0.00066 -0.00512 0.00057
F26 -0.00394 0.00034 0.00159
F27 -0.00011 -0.00114 -0.00709
F28 -0.00335 0.00298 -0.01469
Fe1 -0.02830 -0.04542 -0.37704
Fe2 -0.00434 0.00238 0.03487
Fe3 0.00153 0.00190 0.00242
Fe4 -0.00342 -0.00318 -0.00235
Fe5 0.01569 -0.01157 0.01353
Fe6 0.00004 -0.00012 0.00116
Fe7 -0.00093 0.00136 0.00204
Fe8 0.00089 -0.00207 0.03987
Fe9 -0.00261 0.00206 0.03939
Fe10 0.00087 -0.00117 0.00027
Pd1 -0.00129 0.00106 0.00219
Pd2 0.00420 -0.00795 0.01783
Pd3 0.00015 -0.00313 0.00055
Pd4 -0.00646 0.00878 0.01145
Pd5 0.00159 0.00009 0.00222
Pd6 -0.00196 -0.00089 -0.00195
Pd7 0.00283 0.00292 0.00365
Pd8 -0.00051 -0.00051 0.00450

Fe1 moved by -0.00149 -0.00089 -0.01490
O1 -0.00145 0.00484 0.02231
O2 -0.05560 -0.08063 -0.14270
O3 0.00223 -0.00181 0.00302
O4 0.00015 0.00353 -0.00670
F1 -0.00025 0.01034 0.01237
F2 0.00178 -0.00241 0.00048
F3 0.00037 -0.00164 0.00158
F4 0.00400 -0.00030 -0.00162
F5 -0.00525 -0.00571 0.01055
F6 -0.01020 -0.00904 0.01460
F7 -0.00066 0.00518 -0.00054
F8 0.00062 -0.00151 -0.00117
F9 0.00700 -0.00192 0.00927
F10 -0.00840 -0.00161 0.01290
F11 0.03497 0.01288 -0.03479
F12 0.00071 0.00772 0.01464
F13 -0.00032 0.00128 0.00187
F14 -0.00013 0.00123 0.00711
F15 -0.05184 0.05422 -0.09511
F16 0.00267 -0.00112 -0.00164
F17 0.00536 -0.00255 0.01457
F18 -0.00036 0.00209 -0.00080
F19 -0.00227 0.00087 0.00242
F20 0.04703 0.01409 -0.03681
F21 -0.00222 0.00214 0.00027
F22 0.00070 0.00338 0.01338
F23 0.00679 -0.04106 -0.03375
F24 -0.00308 0.00008 0.00301
F25 0.00052 -0.00484 0.00114
F26 -0.00444 0.00006 0.00225
F27 -0.00032 -0.00186 -0.00493
F28 0.01149 -0.00864 0.01286
Fe1 0.03388 0.03530 0.37426
Fe2 -0.00269 -0.00483 -0.03919
Fe3 0.00395 0.00309 0.00235
Fe4 -0.00207 -0.00183 -0.00240
Fe5 -0.01429 0.00868 -0.01104
Fe6 -0.00003 0.00011 -0.00114
Fe7 -0.00089 0.00122 -0.00026
Fe8 -0.00229 0.00485 -0.04123
Fe9 0.00255 -0.00200 -0.03904
Fe10 0.00094 -0.00140 -0.00201
Pd1 0.00265 -0.00201 -0.00110
Pd2 -0.00434 0.00958 -0.01641
Pd3 0.00004 0.00140 -0.00160
Pd4 0.00507 -0.00776 -0.01251
Pd5 -0.00103 -0.00096 -0.00220
Pd6 0.00179 0.00122 0.00157
Pd7 -0.00355 -0.00210 -0.00376
Pd8 0.00070 0.00018 -0.00444

Fe5 moved by 0.01500 0.00016 0.00020
O1 -0.00200 0.00194 0.00309
O2 -0.00100 -0.00258 -0.00260
O3 0.00096 -0.00268 0.00445
O4 -0.00101 0.00268 -0.00410
F1 -0.00520 0.00062 -0.00426
F2 0.00204 -0.00225 0.00005
F3 0.00036 -0.00191 0.00114
F4 0.00422 -0.00018 -0.00197
F5 0.02287 0.02892 -0.02198
F6 -0.00114 -0.00351 0.00107
F7 -0.00058 0.00493 -0.00091
F8 0.00048 -0.00139 -0.00162
F9 0.04824 -0.02918 0.00142
F10 0.00150 0.00538 -0.00449
F11 0.03385 0.04366 -0.02917
F12 0.00115 -0.00175 0.00057
F13 -0.00053 0.00142 0.00150
F14 0.00023 0.00151 0.00590
F15 0.06736 -0.02409 0.01150
F16 0.00243 -0.00098 -0.00209
F17 -0.00325 0.00044 0.00239
F18 -0.00037 0.00185 -0.00124
F19 -0.00248 0.00101 0.00198
F20 0.00455 0.00301 0.00217
F21 -0.00199 0.00229 -0.00015
F22 0.00590 -0.00242 0.00115
F23 0.00855 0.00637 0.01156
F24 -0.00130 0.00056 -0.00651
F25 0.00059 -0.00499 0.00082
F26 -0.00416 0.00021 0.00188
F27 -0.00017 -0.00150 -0.00609
F28 0.00339 -0.00223 -0.00171
Fe1 0.05011 -0.00495 0.01342
Fe2 -0.00379 -0.00094 -0.00024
Fe3 0.00268 0.00246 0.00245
Fe4 -0.00285 -0.00253 -0.00226
Fe5 -0.27959 -0.01814 0.00684
Fe6 0.00000 -0.00001 0.00015
Fe7 -0.00091 0.00130 0.00102
Fe8 -0.00214 0.00134 0.00140
Fe9 0.05234 -0.00212 0.01382
Fe10 0.00090 -0.00128 -0.00071
Pd1 0.00057 -0.00040 0.00062
Pd2 -0.00031 0.00106 0.00023
Pd3 0.00011 -0.00099 -0.00045
Pd4 -0.00050 0.00006 -0.00058
Pd5 0.00034 -0.00040 0.00014
Pd6 -0.00017 0.00025 0.00055
Pd7 -0.00037 0.00032 -0.00041
Pd8 0.00006 -0.00018 0.00027

Fe5 moved by -0.01500 -0.00016 -0.00020
O1 -0.00194 0.00229 0.00532
O2 0.00494 -0.00161 -0.00583
O3 0.00091 -0.00278 0.00396
O4 -0.00086 0.00278 -0.00432
F1 0.00579 0.00463 0.00033
F2 0.00199 -0.00229 0.00015
F3 0.00037 -0.00185 0.00124
F4 0.00414 -0.00023 -0.00187
F5 -0.01934 -0.03223 0.01991
F6 -0.00245 -0.00406 0.00278
F7 -0.00059 0.00497 -0.00083
F8 0.00054 -0.00143 -0.00151
F9 -0.05081 0.03115 -0.00585
F10 -0.00355 0.00030 0.00472
F11 -0.03247 -0.03947 0.02795
F12 0.00085 -0.00049 0.00255
F13 -0.00049 0.00140 0.00162
F14 0.00019 0.00148 0.00608
F15 -0.06787 0.02555 -0.00696
F16 0.00248 -0.00101 -0.00199
F17 0.00023 0.00198 -0.00007
F18 -0.00036 0.00191 -0.00114
F19 -0.00243 0.00097 0.00209
F20 -0.00176 -0.00403 0.00973
F21 -0.00205 0.00225 -0.00005
F22 -0.00646 -0.00231 0.00372
F23 -0.01091 -0.00449 -0.01526
F24 -0.00154 0.00049 -0.00548
F25 0.00057 -0.00492 0.00091
F26 -0.00420 0.00019 0.00196
F27 -0.00024 -0.00150 -0.00589
F28 0.00481 -0.00347 -0.00002
Fe1 -0.04273 0.00681 -0.00831
Fe2 -0.00323 -0.00153 -0.00450
Fe3 0.00282 0.00255 0.00229
Fe4 -0.00265 -0.00248 -0.00247
Fe5 0.27988 0.01599 -0.00689
Fe6 -0.00001 0.00001 -0.00015
Fe7 -0.00090 0.00127 0.00071
Fe8 0.00075 0.00140 -0.00319
Fe9 -0.05257 0.00279 -0.01409
Fe10 0.00091 -0.00129 -0.00101
Pd1 0.00082 -0.00059 0.00043
Pd2 0.00010 0.00063 0.00080
Pd3 0.00010 -0.00070 -0.00058
Pd4 -0.00090 0.00093 -0.00047
Pd5 0.00018 -0.00047 -0.00013
Pd6 -0.00003 0.00007 -0.00054
Pd7 -0.00015 0.00055 0.00039
Pd8 0.00013 -0.00014 -0.00026

Fe5 moved by 0.00721 0.01315 0.00020
O1 -0.00194 0.00225 0.00513
O2 -0.00016 -0.00108 0.00298
O3 0.00101 -0.00257 0.00428
O4 -0.00088 0.00277 -0.00432
F1 -0.00351 0.00714 0.00001
F2 0.00200 -0.00228 0.00013
F3 0.00036 -0.00186 0.00122
F4 0.00418 -0.00021 -0.00191
F5 0.03157 0.05235 -0.03476
F6 -0.00244 -0.00426 0.00256
F7 -0.00060 0.00499 -0.00083
F8 0.00051 -0.00141 -0.00154
F9 -0.00370 0.01087 -0.00370
F10 0.00043 -0.00017 0.00117
F11 0.04504 0.06611 -0.04083
F12 0.00104 -0.00051 0.00248
F13 -0.00048 0.00137 0.00156
F14 0.00019 0.00148 0.00606
F15 -0.00048 0.00873 0.00056
F16 0.00247 -0.00100 -0.00201
F17 -0.00268 -0.00329 0.00429
F18 -0.00036 0.00189 -0.00116
F19 -0.00245 0.00099 0.00206
F20 0.00521 -0.00356 0.00648
F21 -0.00203 0.00226 -0.00008
F22 0.00295 0.02195 0.04051
F23 0.01059 0.02486 0.04146
F24 -0.00150 0.00055 -0.00554
F25 0.00058 -0.00495 0.00088
F26 -0.00422 0.00018 0.00196
F27 -0.00027 -0.00151 -0.00587
F28 0.00488 -0.00312 -0.00061
Fe1 0.03138 0.04475 -0.00439
Fe2 -0.00339 -0.00182 -0.00410
Fe3 0.00282 0.00254 0.00237
Fe4 -0.00273 -0.00244 -0.00242
Fe5 -0.14518 -0.26792 0.00220
Fe6 0.00000 0.00001 -0.00008
Fe7 -0.00090 0.00128 0.00080
Fe8 -0.00141 0.00391 -0.00315
Fe9 0.03299 0.04246 -0.01022
Fe10 0.00092 -0.00130 -0.00094
Pd1 0.00080 -0.00057 0.00043
Pd2 -0.00038 0.00140 -0.00020
Pd3 0.00011 -0.00073 -0.00058
Pd4 -0.00006 -0.00030 -0.00098
Pd5 0.00019 -0.00046 -0.00012
Pd6 0.00004 0.00023 -0.00059
Pd7 -0.00062 0.00013 -0.00043
Pd8 0.00013 -0.00014 -0.00024

Fe5 moved by -0.00721 -0.01315 -0.00020
O1 -0.00199 0.00198 0.00331
O2 0.00414 -0.00312 -0.01143
O3 0.00086 -0.00290 0.00410
O4 -0.00099 0.00269 -0.00409
F1 0.00405 -0.00191 -0.00406
F2 0.00202 -0.00227 0.00008
F3 0.00037 -0.00188 0.00116
F4 0.00421 -0.00019 -0.00195
F5 -0.02474 -0.05286 0.02983
F6 -0.00116 -0.00332 0.00130
F7 -0.00058 0.00494 -0.00089
F8 0.00049 -0.00139 -0.00159
F9 0.00705 -0.01381 0.00146
F10 -0.00245 0.00589 -0.00100
F11 -0.04774 -0.06476 0.04261
F12 0.00096 -0.00171 0.00065
F13 -0.00052 0.00143 0.00158
F14 0.00024 0.00152 0.00593
F15 -0.00846 -0.00276 0.00093
F16 0.00246 -0.00099 -0.00206
F17 -0.00033 0.00569 -0.00193
F18 -0.00037 0.00186 -0.00122
F19 -0.00247 0.00100 0.00200
F20 -0.00245 0.00249 0.00551
F21 -0.00200 0.00228 -0.00013
F22 -0.00310 -0.02922 -0.03953
F23 -0.01250 -0.02082 -0.04133
F24 -0.00135 0.00048 -0.00645
F25 0.00059 -0.00497 0.00084
F26 -0.00417 0.00022 0.00189
F27 -0.00016 -0.00149 -0.00612
F28 0.00333 -0.00259 -0.00109
Fe1 -0.02479 -0.04216 0.00941
Fe2 -0.00363 -0.00067 -0.00069
Fe3 0.00268 0.00247 0.00241
Fe4 -0.00276 -0.00257 -0.00234
Fe5 0.14798 0.26652 -0.00142
Fe6 0.00000 -0.00001 0.00008
Fe7 -0.00091 0.00129 0.00097
Fe8 -0.00003 -0.00110 0.00136
Fe9 -0.03246 -0.04243 0.01002
Fe10 0.00089 -0.00128 -0.00082
Pd1 0.00060 -0.00042 0.00062
Pd2 0.00016 0.00028 0.00120
Pd3 0.00011 -0.00096 -0.00045
Pd4 -0.00133 0.00130 -0.00010
Pd5 0.00033 -0.00041 0.00013
Pd6 -0.00024 0.00009 0.00056
Pd7 0.00011 0.00074 0.00040
Pd8 0.00006 -0.00018 0.00025

Fe5 moved by 0.00149 0.00089 0.01490
O1 -0.00263 -0.00090 -0.01541
O2 0.00200 -0.00380 -0.02054
O3 -0.00045 -0.00361 0.00634
O4 -0.00217 0.00191 -0.00211
F1 -0.00004 -0.00424 -0.01250
F2 0.00253 -0.00196 -0.00076
F3 0.00036 -0.00241 0.00027
F4 0.00470 0.00008 -0.00270
F5 -0.02555 -0.03641 0.04209
F6 0.00671 0.00163 -0.01159
F7 -0.00045 0.00448 -0.00165
F8 0.00010 -0.00112 -0.00244
F9 0.03388 -0.02179 0.03314
F10 0.00595 0.00714 -0.01157
F11 -0.03440 -0.03636 0.04410
F12 0.00134 -0.01036 -0.01226
F13 -0.00092 0.00168 0.00063
F14 0.00065 0.00185 0.00445
F15 0.03624 -0.01508 0.03454
F16 0.00199 -0.00070 -0.00295
F17 -0.00846 0.00345 -0.01188
F18 -0.00037 0.00136 -0.00210
F19 -0.00292 0.00127 0.00113
F20 0.00310 -0.00071 -0.00073
F21 -0.00151 0.00258 -0.00096
F22 0.00136 0.04113 0.08450
F23 0.01521 0.04363 0.08925
F24 0.00041 0.00106 -0.01583
F25 0.00072 -0.00542 0.00008
F26 -0.00366 0.00049 0.00114
F27 0.00019 -0.00117 -0.00747
F28 -0.00311 0.00321 -0.01608
Fe1 0.00061 0.02752 0.01401
Fe2 -0.00423 0.00229 0.03802
Fe3 0.00155 0.00178 0.00371
Fe4 -0.00401 -0.00321 -0.00104
Fe5 -0.01733 -0.01965 -0.32986
Fe6 0.00009 -0.00026 0.00265
Fe7 -0.00101 0.00147 0.00351
Fe8 0.00092 -0.00261 0.04028
Fe9 -0.00564 0.02422 0.01590
Fe10 0.00080 -0.00110 0.00182
Pd1 -0.00150 0.00121 0.00234
Pd2 -0.00008 -0.00166 0.00170
Pd3 0.00017 -0.00338 0.00068
Pd4 -0.00267 0.00208 0.00119
Pd5 0.00172 0.00015 0.00245
Pd6 -0.00071 -0.00022 0.00463
Pd7 0.00110 0.00102 0.00294
Pd8 -0.00058 -0.00055 0.00497

Fe5 moved by -0.00149 -0.00089 -0.01490
O1 -0.00135 0.00509 0.02372
O2 0.00199 -0.00035 0.01230
O3 0.00229 -0.00187 0.00201
O4 0.00033 0.00356 -0.00625
F1 0.00065 0.00942 0.00836
F2 0.00149 -0.00259 0.00097
F3 0.00037 -0.00134 0.00210
F4 0.00367 -0.00048 -0.00114
F5 0.02873 0.03187 -0.04237
F6 -0.01030 -0.00920 0.01543
F7 -0.00072 0.00544 -0.00007
F8 0.00090 -0.00168 -0.00068
F9 -0.03129 0.01972 -0.03513
F10 -0.00797 -0.00146 0.01172
F11 0.03690 0.04283 -0.04807
F12 0.00065 0.00816 0.01535
F13 -0.00009 0.00112 0.00249
F14 -0.00021 0.00116 0.00752
F15 -0.04377 0.02037 -0.03320
F16 0.00293 -0.00128 -0.00112
F17 0.00546 -0.00101 0.01418
F18 -0.00036 0.00240 -0.00028
F19 -0.00199 0.00071 0.00294
F20 -0.00030 -0.00034 0.01277
F21 -0.00252 0.00196 0.00075
F22 -0.00164 -0.05236 -0.08622
F23 -0.01623 -0.03562 -0.08582
F24 -0.00323 -0.00001 0.00381
F25 0.00045 -0.00449 0.00165
F26 -0.00471 -0.00009 0.00270
F27 -0.00063 -0.00184 -0.00450
F28 0.01130 -0.00892 0.01439
Fe1 0.00657 -0.02480 -0.00978
Fe2 -0.00281 -0.00477 -0.04269
Fe3 0.00395 0.00322 0.00103
Fe4 -0.00149 -0.00179 -0.00369
Fe5 0.01710 0.01695 0.33109
Fe6 -0.00009 0.00026 -0.00265
Fe7 -0.00080 0.00110 -0.00177
Fe8 -0.00232 0.00539 -0.04198
Fe9 0.00555 -0.02432 -0.01543
Fe10 0.00100 -0.00148 -0.00356
Pd1 0.00289 -0.00217 -0.00124
Pd2 -0.00011 0.00336 -0.00067
Pd3 0.00002 0.00168 -0.00171
Pd4 0.00129 -0.00111 -0.00230
Pd5 -0.00118 -0.00104 -0.00242
Pd6 0.00052 0.00055 -0.00466
Pd7 -0.00164 -0.00013 -0.00296
Pd8 0.00077 0.00022 -0.00493

Fe6 moved by 0.01500 0.00016 0.00020
O1 -0.00204 0.00208 0.00432
O2 0.00190 -0.00215 -0.00412
O3 0.00077 -0.00258 0.00300
O4 -0.00110 0.00288 -0.00543
F1 0.00029 0.00261 -0.00208
F2 0.02905 0.03561 -0.02462
F3 0.00801 0.00074 0.00606
F4 0.00720 0.00269 -0.00656
F5 0.00107 -0.00283 -0.00014
F6 -0.00177 -0.00377 0.00188
F7 -0.00635 0.00313 -0.00197
F8 -0.00159 -0.00210 -0.00051
F9 0.00146 -0.00120 -0.00123
F10 -0.00103 0.00286 0.00006
F11 0.00182 0.00380 -0.00196
F12 0.00100 -0.00114 0.00152
F13 -0.00265 0.00071 0.00255
F14 0.00025 0.00144 0.00546
F15 -0.00411 0.00287 0.00082
F16 0.05595 -0.02845 0.00294
F17 -0.00150 0.00122 0.00115
F18 0.00711 0.00405 0.00300
F19 0.05735 -0.03094 0.00940
F20 0.00143 -0.00052 0.00591
F21 0.02343 0.03737 -0.02271
F22 -0.00028 -0.00266 0.00200
F23 -0.00100 0.00110 -0.00160
F24 -0.00138 0.00054 -0.00606
F25 -0.00518 -0.00675 -0.00038
F26 -0.00112 0.00308 -0.00269
F27 -0.00014 -0.00154 -0.00650
F28 0.00408 -0.00283 -0.00090
Fe1 0.00345 0.00121 0.00244
Fe2 -0.00357 -0.00128 -0.00232
Fe3 0.00138 0.00259 0.00361
Fe4 -0.00408 -0.00249 -0.00119
Fe5 0.00071 -0.00141 0.00098
Fe6 -0.27334 -0.01409 0.00771
Fe7 0.05190 -0.00161 0.01484
Fe8 -0.00070 0.00140 -0.00074
Fe9 -0.00001 0.00001 0.00012
Fe10 0.05342 -0.00352 0.01281
Pd1 0.00058 -0.00042 0.00060
Pd2 -0.00007 0.00069 0.00062
Pd3 0.00015 -0.00100 -0.00043
Pd4 -0.00081 0.00057 -0.00044
Pd5 0.00033 -0.00038 0.00012
Pd6 -0.00014 0.00014 0.00027
Pd7 -0.00019 0.00049 0.00012
Pd8 0.00005 -0.00018 0.00027

Fe6 moved by 0.00721 0.01315 0.00020
O1 -0.00188 0.00215 0.00406
O2 0.00204 -0.00208 -0.00432
O3 0.00126 -0.00287 0.00547
O4 -0.00063 0.00258 -0.00291
F1 0.00028 0.00267 -0.00198
F2 0.04128 0.06178 -0.03955
F3 0.00665 0.01853 0.03546
F4 0.00602 -0.00334 -0.00090
F5 0.00103 -0.00286 -0.00005
F6 -0.00183 -0.00381 0.00197
F7 -0.00446 0.00979 0.00217
F8 -0.00050 -0.00549 0.00173
F9 0.00150 -0.00122 -0.00114
F10 -0.00109 0.00283 0.00015
F11 0.00178 0.00378 -0.00188
F12 0.00100 -0.00108 0.00161
F13 -0.00155 -0.00271 0.00484
F14 -0.00031 0.00129 0.00605
F15 -0.00409 0.00284 0.00090
F16 0.00044 0.00788 -0.00398
F17 -0.00145 0.00119 0.00124
F18 0.00575 0.02428 0.03612
F19 -0.00509 0.01033 -0.00011
F20 0.00141 -0.00052 0.00610
F21 0.03183 0.06039 -0.03451
F22 -0.00029 -0.00261 0.00209
F23 -0.00100 0.00113 -0.00151
F24 -0.00146 0.00050 -0.00592
F25 -0.00324 -0.00011 0.00386
F26 -0.00227 -0.00291 0.00291
F27 -0.00076 -0.00172 -0.00596
F28 0.00413 -0.00288 -0.00081
Fe1 0.00358 0.00129 0.00232
Fe2 -0.00345 -0.00121 -0.00248
Fe3 0.00323 0.00502 0.00018
Fe4 -0.00231 0.00001 -0.00465
Fe5 0.00070 -0.00140 0.00072
Fe6 -0.14110 -0.26745 0.01658
Fe7 0.03159 0.04352 -0.00997
Fe8 -0.00071 0.00142 -0.00103
Fe9 0.00001 -0.00001 -0.00015
Fe10 0.03390 0.04093 -0.01193
Pd1 0.00082 -0.00056 0.00046
Pd2 -0.00013 0.00102 0.00043
Pd3 0.00008 -0.00067 -0.00062
Pd4 -0.00056 0.00042 -0.00058
Pd5 0.00019 -0.00049 -0.00014
Pd6 -0.00010 0.00016 -0.00011
Pd7 -0.00033 0.00038 -0.00014
Pd8 0.00010 -0.00016 -0.00012

Fe6 moved by 0.00149 0.00089 0.01490
O1 -0.00331 0.00137 0.00627
O2 0.00066 -0.00283 -0.00207
O3 -0.00186 -0.00196 -0.01534
O4 -0.00367 0.00351 -0.02360
F1 0.00031 0.00209 -0.00294
F2 -0.02833 -0.03975 0.04414
F3 0.00711 0.03409 0.07700
F4 0.01214 0.00423 -0.01331
F5 0.00156 -0.00254 -0.00096
F6 -0.00130 -0.00347 0.00114
F7 0.00104 -0.00296 -0.01130
F8 -0.00690 0.00175 -0.01393
F9 0.00102 -0.00096 -0.00209
F10 -0.00054 0.00315 -0.00075
F11 0.00230 0.00412 -0.00270
F12 0.00106 -0.00161 0.00067
F13 -0.00794 0.00456 -0.01090
F14 0.00070 0.00258 -0.00435
F15 -0.00446 0.00320 0.00007
F16 0.03772 -0.02161 0.03165
F17 -0.00195 0.00145 0.00028
F18 0.00659 0.04335 0.08021
F19 0.03332 -0.02004 0.03534
F20 0.00193 -0.00031 0.00444
F21 -0.03341 -0.03635 0.04390
F22 -0.00026 -0.00318 0.00113
F23 -0.00094 0.00061 -0.00244
F24 -0.00089 0.00075 -0.00751
F25 0.00221 -0.01278 -0.00949
F26 0.00385 0.00463 -0.00954
F27 0.00037 -0.00035 -0.01633
F28 0.00375 -0.00251 -0.00165
Fe1 0.00228 0.00051 0.00370
Fe2 -0.00473 -0.00197 -0.00106
Fe3 0.00697 0.00012 0.04112
Fe4 0.00145 -0.00493 0.03648
Fe5 0.00082 -0.00159 0.00351
Fe6 -0.01594 -0.00188 -0.31580
Fe7 -0.00562 0.02530 0.01622
Fe8 -0.00059 0.00122 0.00178
Fe9 -0.00019 0.00020 0.00264
Fe10 -0.00392 0.02259 0.01498
Pd1 -0.00150 0.00078 0.00174
Pd2 0.00037 -0.00189 0.00236
Pd3 0.00056 -0.00356 0.00127
Pd4 -0.00292 0.00176 0.00069
Pd5 0.00148 0.00056 0.00246
Pd6 -0.00080 -0.00028 0.00520
Pd7 0.00096 0.00146 0.00247
Pd8 -0.00060 -0.00061 0.00518

Pd1 moved by 0.01500 0.00016 0.00020
O1 0.06198 -0.01915 -0.04120
O2 0.00207 -0.00194 -0.00341
O3 0.00113 -0.00274 0.00506
O4 0.06150 -0.02000 -0.05125
F1 0.00024 0.00309 -0.00125
F2 0.00159 -0.00253 0.00081
F3 0.00036 -0.00144 0.00194
F4 0.00380 -0.00065 -0.00089
F5 0.00063 -0.00310 0.00060
F6 -0.00279 -0.00423 0.00353
F7 -0.00068 0.00546 -0.00012
F8 0.00127 -0.00204 -0.00063
F9 0.00187 -0.00141 -0.00044
F10 -0.00148 0.00257 0.00080
F11 0.00135 0.00351 -0.00124
F12 0.00102 -0.00047 0.00201
F13 -0.00009 0.00116 0.00228
F14 0.00153 0.00353 0.00441
F15 -0.00371 0.00254 0.00159
F16 0.00285 -0.00123 -0.00128
F17 -0.00110 0.00095 0.00189
F18 -0.00040 0.00234 -0.00044
F19 -0.00206 0.00073 0.00282
F20 0.00130 -0.00056 0.00652
F21 -0.00244 0.00201 0.00060
F22 -0.00031 -0.00218 0.00279
F23 -0.00102 0.00159 -0.00085
F24 0.00043 0.00211 -0.00823
F25 0.00096 -0.00465 0.00153
F26 -0.00465 -0.00007 0.00261
F27 -0.00028 -0.00158 -0.00545
F28 0.00482 -0.00334 -0.00006
Fe1 0.00360 0.00109 0.00044
Fe2 -0.00855 -0.00416 -0.00729
Fe3 -0.00402 0.00264 -0.00240
Fe4 -0.00283 -0.00234 -0.00435
Fe5 0.00061 -0.00121 -0.00129
Fe6 -0.00008 0.00023 -0.00221
Fe7 -0.00053 0.00122 -0.00137
Fe8 -0.00049 0.00203 -0.00286
Fe9 0.00017 -0.00020 -0.00216
Fe10 0.00104 -0.00147 -0.00306
Pd1 -0.28871 0.04292 0.09394
Pd2 -0.00013 0.00110 0.00038
Pd3 0.02461 -0.04954 -0.00318
Pd4 -0.00049 0.00035 -0.00066
Pd5 0.12624 0.00134 0.00812
Pd6 -0.00003 0.00020 -0.00047
Pd7 -0.00039 0.00036 -0.00023
Pd8 0.02032 0.04714 0.00360

Pd1 moved by -0.01500 -0.00016 -0.00020
O1 -0.06871 0.02589 0.05351
O2 0.00188 -0.00229 -0.00505
O3 0.00073 -0.00273 0.00339
O4 -0.06118 0.02338 0.03912
F1 0.00033 0.00216 -0.00283
F2 0.00244 -0.00201 -0.00061
F3 0.00037 -0.00232 0.00044
F4 0.00458 0.00027 -0.00294
F5 0.00147 -0.00260 -0.00080
F6 -0.00081 -0.00336 0.00032
F7 -0.00049 0.00446 -0.00161
F8 -0.00027 -0.00076 -0.00244
F9 0.00110 -0.00100 -0.00193
F10 -0.00062 0.00313 -0.00060
F11 0.00225 0.00407 -0.00260
F12 0.00097 -0.00173 0.00109
F13 -0.00092 0.00164 0.00084
F14 -0.00118 -0.00053 0.00769
F15 -0.00449 0.00316 0.00012
F16 0.00206 -0.00075 -0.00280
F17 -0.00187 0.00147 0.00048
F18 -0.00033 0.00142 -0.00193
F19 -0.00284 0.00124 0.00126
F20 0.00152 -0.00050 0.00545
F21 -0.00159 0.00252 -0.00080
F22 -0.00026 -0.00308 0.00129
F23 -0.00098 0.00064 -0.00227
F24 -0.00316 -0.00108 -0.00386
F25 0.00021 -0.00530 0.00019
F26 -0.00372 0.00047 0.00123
F27 -0.00012 -0.00141 -0.00652
F28 0.00340 -0.00238 -0.00165
Fe1 0.00341 0.00139 0.00433
Fe2 0.00139 0.00158 0.00248
Fe3 0.00970 0.00239 0.00712
Fe4 -0.00266 -0.00266 -0.00041
Fe5 0.00080 -0.00161 0.00303
Fe6 0.00008 -0.00023 0.00220
Fe7 -0.00129 0.00137 0.00308
Fe8 -0.00092 0.00080 0.00116
Fe9 -0.00017 0.00020 0.00217
Fe10 0.00077 -0.00111 0.00131
Pd1 0.29037 -0.04428 -0.09290
Pd2 -0.00008 0.00060 0.00066
Pd3 -0.02442 0.04790 0.00211
Pd4 -0.00090 0.00063 -0.00037
Pd5 -0.12539 -0.00220 -0.00822
Pd6 -0.00016 0.00012 0.00047
Pd7 -0.00014 0.00051 0.00024
Pd8 -0.02016 -0.04750 -0.00362

Pd1 moved by 0.00721 0.01315 0.00020
O1 0.00875 0.02192 0.00806
O2 0.00197 -0.00214 -0.00441
O3 0.00091 -0.00274 0.00421
O4 0.00940 0.02376 -0.00177
F1 0.00032 0.00255 -0.00220
F2 0.00204 -0.00226 0.00007
F3 0.00036 -0.00190 0.00115
F4 0.00417 0.00018 -0.00245
F5 0.00113 -0.00280 -0.00024
F6 -0.00156 -0.00380 0.00096
F7 -0.00058 0.00494 -0.00090
F8 0.00082 -0.00173 -0.00132
F9 0.00141 -0.00117 -0.00133
F10 -0.00098 0.00287 -0.00001
F11 0.00189 0.00385 -0.00206
F12 0.00106 -0.00102 0.00160
F13 -0.00052 0.00141 0.00153
F14 0.00136 0.00381 0.00793
F15 -0.00418 0.00291 0.00071
F16 0.00244 -0.00098 -0.00207
F17 -0.00155 0.00127 0.00105
F18 -0.00034 0.00186 -0.00122
F19 -0.00246 0.00101 0.00199
F20 0.00142 -0.00053 0.00589
F21 -0.00201 0.00227 -0.00012
F22 -0.00028 -0.00272 0.00190
F23 -0.00100 0.00102 -0.00170
F24 -0.00005 0.00223 -0.00451
F25 0.00063 -0.00504 0.00089
F26 -0.00417 0.00021 0.00189
F27 -0.00019 -0.00148 -0.00602
F28 0.00436 -0.00320 -0.00077
Fe1 0.00350 0.00128 0.00276
Fe2 -0.00447 0.00172 0.00209
Fe3 0.00299 0.00298 0.00686
Fe4 -0.00276 -0.00251 -0.00229
Fe5 0.00073 -0.00145 0.00128
Fe6 0.00001 -0.00001 0.00011
Fe7 -0.00118 0.00120 0.00094
Fe8 -0.00099 0.00111 -0.00038
Fe9 -0.00003 0.00005 0.00042
Fe10 0.00090 -0.00128 -0.00077
Pd1 -0.09680 -0.18299 -0.01850
Pd2 -0.00011 0.00082 0.00054
Pd3 -0.04266 0.04991 -0.00140
Pd4 -0.00072 0.00051 -0.00050
Pd5 0.06377 -0.00994 0.00110
Pd6 -0.00010 0.00016 0.00006
Pd7 -0.00024 0.00044 0.00003
Pd8 0.05359 0.09342 0.00091

Pd1 moved by -0.00721 -0.01315 -0.00020
O1 -0.01283 -0.01748 0.00082
O2 0.00198 -0.00208 -0.00400
O3 0.00095 -0.00273 0.00420
O4 -0.01113 -0.01833 -0.00725
F1 0.00025 0.00273 -0.00184
F2 0.00201 -0.00227 0.00011
F3 0.00037 -0.00187 0.00120
F4 0.00422 -0.00055 -0.00143
F5 0.00095 -0.00290 0.00006
F6 -0.00207 -0.00380 0.00295
F7 -0.00059 0.00496 -0.00086
F8 0.00016 -0.00105 -0.00181
F9 0.00157 -0.00125 -0.00102
F10 -0.00114 0.00281 0.00024
F11 0.00169 0.00372 -0.00176
F12 0.00094 -0.00118 0.00153
F13 -0.00050 0.00140 0.00157
F14 -0.00106 -0.00092 0.00411
F15 -0.00401 0.00278 0.00103
F16 0.00246 -0.00099 -0.00203
F17 -0.00140 0.00113 0.00135
F18 -0.00039 0.00187 -0.00118
F19 -0.00247 0.00098 0.00205
F20 0.00139 -0.00053 0.00610
F21 -0.00201 0.00227 -0.00011
F22 -0.00029 -0.00253 0.00221
F23 -0.00100 0.00123 -0.00139
F24 -0.00263 -0.00109 -0.00754
F25 0.00053 -0.00491 0.00080
F26 -0.00419 0.00020 0.00193
F27 -0.00021 -0.00150 -0.00597
F28 0.00387 -0.00252 -0.00090
Fe1 0.00352 0.00119 0.00191
Fe2 -0.00281 -0.00437 -0.00704
Fe3 0.00279 0.00210 -0.00193
Fe4 -0.00273 -0.00249 -0.00238
Fe5 0.00068 -0.00136 0.00036
Fe6 -0.00001 0.00000 -0.00003
Fe7 -0.00064 0.00138 0.00087
Fe8 -0.00042 0.00173 -0.00142
Fe9 0.00004 -0.00006 -0.00051
Fe10 0.00090 -0.00129 -0.00089
Pd1 0.09813 0.18191 0.01977
Pd2 -0.00011 0.00088 0.00051
Pd3 0.04288 -0.05163 0.00032
Pd4 -0.00067 0.00047 -0.00053
Pd5 -0.06321 0.00906 -0.00110
Pd6 -0.00009 0.00017 -0.00006
Pd7 -0.00028 0.00043 -0.00003
Pd8 -0.05343 -0.09369 -0.00101

Pd1 moved by 0.00149 0.00089 0.01490
O1 -0.04979 0.03397 0.08145
O2 0.00191 -0.00224 -0.00488
O3 0.00082 -0.00274 0.00382
O4 -0.04352 0.03123 0.06755
F1 0.00031 0.00231 -0.00261
F2 0.00223 -0.00214 -0.00026
F3 0.00036 -0.00210 0.00081
F4 0.00459 0.00006 -0.00313
F5 0.00137 -0.00266 -0.00063
F6 -0.00147 -0.00374 0.00101
F7 -0.00054 0.00471 -0.00125
F8 0.00177 -0.00189 0.00065
F9 0.00119 -0.00105 -0.00175
F10 -0.00077 0.00302 -0.00040
F11 0.00214 0.00400 -0.00244
F12 0.00102 -0.00112 0.00184
F13 -0.00072 0.00153 0.00119
F14 0.00024 0.00371 0.00958
F15 -0.00440 0.00309 0.00030
F16 0.00226 -0.00087 -0.00243
F17 -0.00172 0.00139 0.00060
F18 -0.00030 0.00169 -0.00157
F19 -0.00262 0.00111 0.00164
F20 0.00148 -0.00051 0.00559
F21 -0.00182 0.00237 -0.00044
F22 -0.00027 -0.00297 0.00146
F23 -0.00099 0.00076 -0.00209
F24 -0.00112 0.00178 -0.00208
F25 0.00051 -0.00520 0.00055
F26 -0.00395 0.00034 0.00157
F27 -0.00014 -0.00144 -0.00627
F28 0.00372 -0.00292 -0.00154
Fe1 0.00345 0.00137 0.00387
Fe2 -0.00393 0.00602 0.00910
Fe3 0.00753 0.00525 0.01867
Fe4 -0.00272 -0.00259 -0.00139
Fe5 0.00078 -0.00156 0.00250
Fe6 0.00006 -0.00011 0.00114
Fe7 -0.00162 0.00134 0.00203
Fe8 -0.00080 0.00093 0.00076
Fe9 -0.00010 0.00013 0.00165
Fe10 0.00084 -0.00120 0.00025
Pd1 0.07060 -0.08117 -0.17060
Pd2 -0.00009 0.00069 0.00061
Pd3 -0.00195 -0.00319 -0.00045
Pd4 -0.00083 0.00059 -0.00043
Pd5 0.01153 -0.00246 -0.00848
Pd6 -0.00014 0.00014 0.00030
Pd7 -0.00018 0.00048 0.00015
Pd8 0.00579 0.01188 -0.00552

Pd1 moved by -0.00149 -0.00089 -0.01490
O1 0.04214 -0.02746 -0.07059
O2 0.00202 -0.00198 -0.00349
O3 0.00104 -0.00272 0.00453
O4 0.04561 -0.02814 -0.07874
F1 0.00026 0.00298 -0.00143
F2 0.00182 -0.00238 0.00042
F3 0.00037 -0.00168 0.00152
F4 0.00380 -0.00044 -0.00072
F5 0.00071 -0.00305 0.00046
F6 -0.00215 -0.00387 0.00287
F7 -0.00063 0.00518 -0.00053
F8 -0.00088 -0.00086 -0.00392
F9 0.00179 -0.00137 -0.00060
F10 -0.00135 0.00266 0.00063
F11 0.00144 0.00356 -0.00137
F12 0.00098 -0.00107 0.00130
F13 -0.00032 0.00129 0.00188
F14 0.00006 -0.00092 0.00240
F15 -0.00379 0.00260 0.00145
F16 0.00263 -0.00110 -0.00169
F17 -0.00123 0.00101 0.00180
F18 -0.00043 0.00204 -0.00085
F19 -0.00232 0.00089 0.00238
F20 0.00132 -0.00056 0.00640
F21 -0.00218 0.00218 0.00019
F22 -0.00030 -0.00228 0.00264
F23 -0.00101 0.00149 -0.00099
F24 -0.00158 -0.00058 -0.00988
F25 0.00066 -0.00478 0.00112
F26 -0.00440 0.00008 0.00223
F27 -0.00023 -0.00153 -0.00573
F28 0.00450 -0.00280 -0.00014
Fe1 0.00357 0.00111 0.00082
Fe2 -0.00327 -0.00852 -0.01390
Fe3 -0.00195 -0.00024 -0.01410
Fe4 -0.00277 -0.00242 -0.00325
Fe5 0.00063 -0.00125 -0.00085
Fe6 -0.00005 0.00010 -0.00101
Fe7 -0.00018 0.00125 -0.00016
Fe8 -0.00062 0.00190 -0.00258
Fe9 0.00011 -0.00014 -0.00175
Fe10 0.00096 -0.00137 -0.00187
Pd1 -0.06919 0.08024 0.17231
Pd2 -0.00012 0.00100 0.00044
Pd3 0.00216 0.00160 -0.00062
Pd4 -0.00057 0.00040 -0.00062
Pd5 -0.01109 0.00158 0.00850
Pd6 -0.00006 0.00018 -0.00030
Pd7 -0.00034 0.00039 -0.00015
Pd8 -0.00561 -0.01220 0.00551

Pd5 moved by 0.01500 0.00016 0.00020
O1 0.03141 0.01486 0.03516
O2 0.00192 -0.00223 -0.00481
O3 0.00081 -0.00274 0.00375
O4 0.02882 0.01514 0.02464
F1 0.00031 0.00231 -0.00258
F2 0.00226 -0.00212 -0.00031
F3 0.00036 -0.00214 0.00075
F4 0.00450 0.00008 -0.00278
F5 0.00134 -0.00267 -0.00058
F6 -0.00129 -0.00365 0.00107
F7 -0.00053 0.00467 -0.00130
F8 0.00015 -0.00123 -0.00225
F9 0.00122 -0.00106 -0.00170
F10 -0.00076 0.00303 -0.00037
F11 0.00210 0.00398 -0.00239
F12 0.00098 -0.00136 0.00088
F13 -0.00075 0.00155 0.00114
F14 -0.00158 -0.00037 0.00707
F15 -0.00437 0.00307 0.00035
F16 0.00223 -0.00085 -0.00248
F17 -0.00173 0.00138 0.00068
F18 -0.00033 0.00161 -0.00162
F19 -0.00268 0.00114 0.00157
F20 0.00149 -0.00050 0.00562
F21 -0.00176 0.00241 -0.00050
F22 -0.00027 -0.00294 0.00152
F23 -0.00099 0.00079 -0.00205
F24 -0.00330 -0.00092 -0.00488
F25 0.00038 -0.00511 0.00031
F26 -0.00391 0.00036 0.00152
F27 -0.00015 -0.00145 -0.00631
F28 0.00379 -0.00285 -0.00146
Fe1 0.00344 0.00135 0.00372
Fe2 -0.00210 0.00049 0.00070
Fe3 0.00598 0.00252 0.00581
Fe4 -0.00270 -0.00260 -0.00123
Fe5 0.00077 -0.00155 0.00235
Fe6 0.00006 -0.00014 0.00128
Fe7 -0.00137 0.00135 0.00213
Fe8 -0.00084 0.00103 0.00060
Fe9 -0.00011 0.00013 0.00150
Fe10 0.00083 -0.00118 0.00041
Pd1 0.12644 0.00284 -0.00092
Pd2 -0.00009 0.00069 0.00060
Pd3 0.02170 0.05820 -0.00262
Pd4 -0.00083 0.00059 -0.00043
Pd5 -0.23071 -0.04007 -0.05907
Pd6 -0.00014 0.00014 0.00030
Pd7 -0.00018 0.00048 0.00014
Pd8 0.02018 -0.04642 -0.00294

Pd5 moved by -0.01500 -0.00016 -0.00020
O1 -0.03354 -0.00913 -0.02436
O2 0.00203 -0.00199 -0.00363
O3 0.00105 -0.00273 0.00468
O4 -0.03261 -0.01113 -0.03547
F1 0.00026 0.00296 -0.00149
F2 0.00177 -0.00242 0.00051
F3 0.00037 -0.00163 0.00162
F4 0.00389 -0.00046 -0.00107
F5 0.00075 -0.00303 0.00039
F6 -0.00233 -0.00393 0.00278
F7 -0.00064 0.00524 -0.00044
F8 0.00083 -0.00155 -0.00085
F9 0.00176 -0.00135 -0.00067
F10 -0.00135 0.00266 0.00058
F11 0.00148 0.00359 -0.00145
F12 0.00102 -0.00083 0.00222
F13 -0.00027 0.00126 0.00197
F14 0.00193 0.00334 0.00496
F15 -0.00383 0.00263 0.00137
F16 0.00268 -0.00113 -0.00160
F17 -0.00123 0.00103 0.00171
F18 -0.00040 0.00214 -0.00076
F19 -0.00223 0.00084 0.00250
F20 0.00133 -0.00055 0.00636
F21 -0.00226 0.00213 0.00029
F22 -0.00030 -0.00232 0.00257
F23 -0.00101 0.00145 -0.00106
F24 0.00053 0.00198 -0.00715
F25 0.00080 -0.00484 0.00140
F26 -0.00446 0.00005 0.00232
F27 -0.00024 -0.00154 -0.00567
F28 0.00444 -0.00288 -0.00024
Fe1 0.00357 0.00113 0.00101
Fe2 -0.00492 -0.00298 -0.00540
Fe3 -0.00046 0.00248 -0.00116
Fe4 -0.00279 -0.00241 -0.00349
Fe5 0.00064 -0.00127 -0.00065
Fe6 -0.00006 0.00014 -0.00126
Fe7 -0.00044 0.00124 -0.00039
Fe8 -0.00058 0.00179 -0.00233
Fe9 0.00011 -0.00013 -0.00153
Fe10 0.00098 -0.00139 -0.00212
Pd1 -0.12542 -0.00384 0.00208
Pd2 -0.00012 0.00100 0.00043
Pd3 -0.02149 -0.05983 0.00157
Pd4 -0.00056 0.00040 -0.00061
Pd5 0.23170 0.03914 0.05904
Pd6 -0.00006 0.00018 -0.00030
Pd7 -0.00034 0.00039 -0.00015
Pd8 -0.01999 0.04607 0.00294

Pd5 moved by 0.00149 0.00089 0.01490
O1 0.02613 0.01867 0.05174
O2 0.00186 -0.00233 -0.00522
O3 0.00070 -0.00273 0.00322
O4 0.02405 0.01803 0.04116
F1 0.00035 0.00210 -0.00297
F2 0.00252 -0.00196 -0.00075
F3 0.00037 -0.00241 0.00029
F4 0.00424 -0.00001 -0.00329
F5 0.00157 -0.00254 -0.00096
F6 -0.00161 -0.00384 0.00052
F7 -0.00048 0.00436 -0.00176
F8 0.00077 -0.00144 -0.00164
F9 0.00101 -0.00095 -0.00210
F10 -0.00053 0.00312 -0.00076
F11 0.00235 0.00414 -0.00275
F12 0.00109 -0.00083 0.00147
F13 -0.00100 0.00169 0.00070
F14 -0.00140 0.00052 0.00969
F15 -0.00458 0.00323 -0.00004
F16 0.00199 -0.00071 -0.00294
F17 -0.00195 0.00151 0.00024
F18 -0.00032 0.00134 -0.00212
F19 -0.00290 0.00130 0.00111
F20 0.00153 -0.00049 0.00533
F21 -0.00154 0.00259 -0.00096
F22 -0.00026 -0.00319 0.00111
F23 -0.00098 0.00054 -0.00242
F24 -0.00296 -0.00040 -0.00225
F25 0.00050 -0.00525 0.00029
F26 -0.00363 0.00052 0.00110
F27 -0.00009 -0.00139 -0.00663
F28 0.00381 -0.00280 -0.00144
Fe1 0.00339 0.00143 0.00476
Fe2 -0.00158 0.00099 0.00150
Fe3 0.00557 0.00311 0.00621
Fe4 -0.00265 -0.00269 -0.00004
Fe5 0.00082 -0.00165 0.00351
Fe6 0.00010 -0.00027 0.00263
Fe7 -0.00142 0.00105 0.00402
Fe8 -0.00117 0.00106 0.00234
Fe9 -0.00019 0.00021 0.00267
Fe10 0.00074 -0.00107 0.00173
Pd1 0.02157 -0.00400 -0.00884
Pd2 -0.00008 0.00054 0.00069
Pd3 0.00683 0.01918 -0.00986
Pd4 -0.00095 0.00066 -0.00035
Pd5 -0.08207 -0.04980 -0.07904
Pd6 -0.00017 0.00011 0.00057
Pd7 -0.00011 0.00053 0.00028
Pd8 0.00072 0.00022 -0.00976

Pd6 moved by 0.01500 0.00016 0.00020
O1 -0.00195 0.00216 0.00447
O2 0.00178 -0.00213 -0.00626
O3 0.00066 -0.00267 0.00247
O4 -0.00088 0.00274 -0.00400
F1 0.00028 0.00276 -0.00182
F2 0.00193 -0.00233 0.00027
F3 0.00039 -0.00182 0.00144
F4 0.00406 -0.00027 -0.00174
F5 0.00096 -0.00291 0.00007
F6 -0.00193 -0.00387 0.00212
F7 -0.00061 0.00483 -0.00093
F8 0.00061 -0.00147 -0.00137
F9 0.00154 -0.00122 -0.00094
F10 -0.00117 0.00277 0.00031
F11 0.00187 0.00371 -0.00187
F12 0.00100 -0.00098 0.00177
F13 -0.00059 0.00112 0.00164
F14 0.00018 0.00147 0.00614
F15 -0.00433 0.00277 0.00102
F16 0.00254 -0.00104 -0.00185
F17 -0.00137 0.00115 0.00140
F18 -0.00036 0.00200 -0.00098
F19 -0.00235 0.00093 0.00224
F20 0.00686 -0.00070 0.00087
F21 -0.00213 0.00220 0.00009
F22 -0.00028 -0.00253 0.00223
F23 -0.00110 0.00092 -0.00156
F24 -0.00145 0.00052 -0.00584
F25 0.00056 -0.00483 0.00106
F26 -0.00426 0.00027 0.00207
F27 0.00600 -0.00217 -0.01146
F28 0.00422 -0.00294 -0.00064
Fe1 0.00840 0.00300 -0.00021
Fe2 -0.00348 -0.00128 -0.00294
Fe3 0.00273 0.00254 0.00184
Fe4 0.00021 0.00062 -0.00466
Fe5 0.00066 -0.00122 0.00029
Fe6 -0.00003 0.00003 -0.00063
Fe7 -0.00087 0.00124 0.00028
Fe8 -0.00073 0.00147 -0.00149
Fe9 0.00001 -0.00004 -0.00067
Fe10 0.00103 -0.00129 -0.00145
Pd1 0.00075 -0.00053 0.00048
Pd2 0.10763 0.00028 0.00317
Pd3 0.00010 -0.00078 -0.00056
Pd4 0.01953 0.05152 0.00019
Pd5 0.00022 -0.00045 -0.00006
Pd6 -0.16672 -0.00753 0.01484
Pd7 0.01977 -0.04586 0.00127
Pd8 0.00011 -0.00015 -0.00013

Pd6 moved by -0.01500 -0.00016 -0.00020
O1 -0.00200 0.00206 0.00400
O2 0.00226 -0.00214 -0.00207
O3 0.00109 -0.00275 0.00585
O4 -0.00099 0.00274 -0.00446
F1 0.00029 0.00250 -0.00225
F2 0.00211 -0.00220 -0.00007
F3 0.00034 -0.00195 0.00093
F4 0.00432 -0.00013 -0.00211
F5 0.00114 -0.00279 -0.00027
F6 -0.00167 -0.00371 0.00173
F7 -0.00057 0.00508 -0.00080
F8 0.00039 -0.00134 -0.00176
F9 0.00143 -0.00120 -0.00143
F10 -0.00093 0.00292 -0.00010
F11 0.00171 0.00386 -0.00195
F12 0.00101 -0.00125 0.00136
F13 -0.00043 0.00168 0.00148
F14 0.00023 0.00152 0.00584
F15 -0.00385 0.00294 0.00069
F16 0.00237 -0.00093 -0.00223
F17 -0.00159 0.00127 0.00098
F18 -0.00036 0.00176 -0.00140
F19 -0.00257 0.00105 0.00182
F20 -0.00393 -0.00034 0.01101
F21 -0.00190 0.00234 -0.00030
F22 -0.00029 -0.00272 0.00185
F23 -0.00089 0.00132 -0.00155
F24 -0.00139 0.00053 -0.00614
F25 0.00061 -0.00510 0.00066
F26 -0.00410 0.00014 0.00176
F27 -0.00645 -0.00091 -0.00043
F28 0.00399 -0.00276 -0.00106
Fe1 -0.00156 -0.00057 0.00483
Fe2 -0.00353 -0.00120 -0.00184
Fe3 0.00277 0.00246 0.00293
Fe4 -0.00554 -0.00553 0.00001
Fe5 0.00076 -0.00160 0.00141
Fe6 0.00003 -0.00003 0.00065
Fe7 -0.00094 0.00134 0.00148
Fe8 -0.00068 0.00135 -0.00026
Fe9 -0.00001 0.00004 0.00065
Fe10 0.00078 -0.00129 -0.00027
Pd1 0.00064 -0.00046 0.00056
Pd2 -0.10787 0.00147 -0.00203
Pd3 0.00012 -0.00092 -0.00048
Pd4 -0.02095 -0.05057 -0.00125
Pd5 0.00030 -0.00041 0.00006
Pd6 0.16653 0.00789 -0.01487
Pd7 -0.02028 0.04670 -0.00127
Pd8 0.00008 -0.00017 0.00013

Pd6 moved by 0.00149 0.00089 0.01490
O1 -0.00217 0.00172 0.00236
O2 0.00523 0.00053 0.00866
O3 0.00486 -0.00106 0.01717
O4 -0.00138 0.00273 -0.00608
F1 0.00033 0.00161 -0.00375
F2 0.00284 -0.00183 -0.00136
F3 0.00029 -0.00253 -0.00070
F4 0.00523 0.00040 -0.00346
F5 0.00183 -0.00233 -0.00156
F6 -0.00078 -0.00315 0.00038
F7 0.00087 0.00487 -0.00321
F8 -0.00042 -0.00086 -0.00317
F9 0.00087 -0.00096 -0.00306
F10 -0.00010 0.00343 -0.00149
F11 0.00115 0.00443 -0.00246
F12 0.00104 -0.00218 -0.00004
F13 -0.00022 0.00299 0.00106
F14 0.00037 0.00167 0.00478
F15 -0.00351 0.00418 -0.00148
F16 0.00168 -0.00057 -0.00361
F17 -0.00235 0.00167 -0.00047
F18 -0.00036 0.00088 -0.00286
F19 -0.00335 0.00152 0.00031
F20 0.00916 0.00101 0.06335
F21 -0.00105 0.00284 -0.00170
F22 -0.00028 -0.00352 0.00047
F23 0.00051 0.00060 -0.00205
F24 -0.00115 0.00061 -0.00719
F25 0.00079 -0.00607 -0.00080
F26 -0.00395 -0.00071 0.00138
F27 0.00394 0.00403 0.05701
F28 0.00322 -0.00215 -0.00252
Fe1 -0.01763 -0.00718 0.00297
Fe2 -0.00373 -0.00091 0.00198
Fe3 0.00294 0.00214 0.00678
Fe4 -0.02035 -0.01735 -0.00173
Fe5 0.00119 -0.00239 0.00541
Fe6 0.00020 -0.00032 0.00511
Fe7 -0.00121 0.00168 0.00576
Fe8 -0.00051 0.00096 0.00399
Fe9 -0.00019 0.00032 0.00508
Fe10 0.00026 -0.00040 0.00371
Pd1 0.00023 -0.00018 0.00084
Pd2 0.01174 0.00402 -0.00509
Pd3 0.00017 -0.00140 -0.00020
Pd4 0.00768 0.00944 -0.00610
Pd5 0.00054 -0.00026 0.00052
Pd6 -0.00062 -0.00004 -0.12498
Pd7 -0.00380 -0.00167 -0.00919
Pd8 -0.00005 -0.00024 0.00106
```

### The stretched cell

Its vectors, as rows in Å, are:

```
 5.4320   0.0454   0.0639
 2.5993   4.7699   0.0642
 2.6824   1.6066  27.7729
```

It returned this stress in GPa, positive in tension:

```
 0.3302  -0.0005  -0.0112
-0.0005   0.3308  -0.0067
-0.0112  -0.0067   0.3288
```

So its pressure is -0.3333 GPa from the relaxed cell's 0.0034, at a volume +1.20% from it. The largest force left on an atom is 8.9 meV/Å. Its displaced cells returned these forces in eV/Å, with the shifts in Å:

```
at rest
O1 0.00445 0.00146 0.00471
O2 -0.00445 -0.00146 -0.00471
O3 0.00338 0.00324 0.00471
O4 -0.00338 -0.00324 -0.00471
F1 0.00008 0.00252 -0.00163
F2 0.00155 -0.00203 0.00015
F3 0.00038 -0.00171 0.00126
F4 0.00140 -0.00199 -0.00042
F5 0.00106 -0.00232 -0.00014
F6 0.00109 -0.00218 0.00042
F7 0.00001 0.00177 -0.00093
F8 0.00150 -0.00176 -0.00435
F9 0.00133 -0.00115 -0.00126
F10 -0.00106 0.00232 0.00014
F11 -0.00109 0.00218 -0.00042
F12 0.00085 -0.00217 0.00434
F13 -0.00150 0.00176 0.00435
F14 0.00321 0.00305 -0.00776
F15 -0.00157 0.00083 0.00093
F16 0.00226 -0.00112 -0.00162
F17 -0.00133 0.00115 0.00126
F18 -0.00038 0.00171 -0.00126
F19 -0.00226 0.00112 0.00162
F20 0.00420 0.00139 -0.00776
F21 -0.00155 0.00203 -0.00015
F22 -0.00008 -0.00252 0.00163
F23 -0.00085 0.00217 -0.00434
F24 -0.00420 -0.00139 0.00776
F25 -0.00001 -0.00177 0.00093
F26 -0.00140 0.00199 0.00042
F27 -0.00321 -0.00305 0.00776
F28 0.00157 -0.00083 -0.00093
Fe1 -0.00133 -0.00356 0.00288
Fe2 0.00133 0.00356 -0.00288
Fe3 -0.00376 0.00050 0.00287
Fe4 0.00376 -0.00050 -0.00287
Fe5 0.00057 -0.00010 0.00208
Fe6 0.00000 0.00000 0.00000
Fe7 0.00019 0.00055 0.00208
Fe8 -0.00057 0.00010 -0.00208
Fe9 0.00000 0.00000 0.00000
Fe10 -0.00019 -0.00055 -0.00208
Pd1 -0.00026 0.00012 -0.00029
Pd2 -0.00002 -0.00029 -0.00029
Pd3 0.00002 0.00029 0.00029
Pd4 0.00026 -0.00012 0.00029
Pd5 -0.00035 0.00058 0.00000
Pd6 0.00004 -0.00007 0.00000
Pd7 0.00035 -0.00058 0.00000
Pd8 -0.00004 0.00007 0.00000

O1 moved by 0.01500 0.00013 0.00018
O1 -0.14662 -0.01709 -0.02637
O2 -0.00440 -0.00138 -0.00433
O3 0.00351 0.00324 0.00526
O4 -0.02006 -0.00803 -0.00904
F1 0.00035 0.00274 -0.00137
F2 0.00128 -0.00219 0.00058
F3 0.00038 -0.00143 0.00171
F4 0.00114 -0.00219 0.00030
F5 0.00086 -0.00245 0.00020
F6 0.00067 -0.00238 -0.00719
F7 -0.00005 0.00208 -0.00048
F8 0.00137 -0.00169 -0.00381
F9 0.00152 -0.00125 -0.00090
F10 -0.00122 0.00209 0.00051
F11 -0.00132 0.00204 -0.00007
F12 0.00016 0.00126 0.00436
F13 -0.00124 0.00161 0.00478
F14 0.00313 0.00274 -0.00673
F15 -0.00137 0.00067 0.00129
F16 0.00251 -0.00127 -0.00117
F17 -0.00119 0.00122 0.00155
F18 -0.00040 0.00199 -0.00080
F19 -0.00202 0.00096 0.00209
F20 0.00415 0.00138 -0.00750
F21 -0.00181 0.00187 0.00028
F22 -0.00010 -0.00230 0.00201
F23 -0.00086 0.00241 -0.00399
F24 0.01400 0.01006 0.00594
F25 -0.00005 -0.00166 0.00131
F26 -0.00169 0.00183 0.00083
F27 -0.00327 -0.00310 0.00808
F28 0.00410 -0.00133 0.00220
Fe1 -0.00128 -0.00363 0.00191
Fe2 0.03103 0.02742 0.05795
Fe3 -0.00321 0.00028 0.00145
Fe4 0.00371 -0.00041 -0.00408
Fe5 0.00054 -0.00001 0.00099
Fe6 -0.00005 0.00013 -0.00134
Fe7 0.00039 0.00053 0.00064
Fe8 -0.00344 -0.00057 -0.00218
Fe9 0.00008 0.00000 -0.00108
Fe10 -0.00012 -0.00066 -0.00341
Pd1 0.06535 -0.02296 -0.05045
Pd2 -0.00004 -0.00015 -0.00036
Pd3 0.02349 -0.00208 0.00432
Pd4 0.00038 -0.00020 0.00022
Pd5 0.03171 0.01250 0.02252
Pd6 0.00008 -0.00005 -0.00025
Pd7 0.00027 -0.00062 -0.00012
Pd8 -0.00037 0.00003 0.00374

O1 moved by -0.01500 -0.00013 -0.00018
O1 0.15470 0.02319 0.03968
O2 -0.00451 -0.00155 -0.00512
O3 0.00327 0.00324 0.00420
O4 0.01360 0.00124 -0.00109
F1 -0.00019 0.00230 -0.00188
F2 0.00181 -0.00187 -0.00028
F3 0.00039 -0.00199 0.00081
F4 0.00166 -0.00179 -0.00112
F5 0.00125 -0.00220 -0.00049
F6 0.00161 -0.00197 0.00802
F7 0.00006 0.00145 -0.00138
F8 0.00164 -0.00184 -0.00489
F9 0.00115 -0.00104 -0.00162
F10 -0.00090 0.00256 -0.00022
F11 -0.00087 0.00232 -0.00076
F12 0.00151 -0.00557 0.00429
F13 -0.00177 0.00192 0.00392
F14 0.00329 0.00335 -0.00873
F15 -0.00176 0.00098 0.00056
F16 0.00201 -0.00097 -0.00208
F17 -0.00146 0.00107 0.00097
F18 -0.00037 0.00143 -0.00172
F19 -0.00250 0.00127 0.00116
F20 0.00426 0.00141 -0.00804
F21 -0.00129 0.00219 -0.00057
F22 -0.00006 -0.00273 0.00124
F23 -0.00084 0.00194 -0.00470
F24 -0.02204 -0.01251 0.00968
F25 0.00003 -0.00188 0.00054
F26 -0.00111 0.00216 0.00000
F27 -0.00317 -0.00301 0.00746
F28 -0.00096 -0.00033 -0.00403
Fe1 -0.00138 -0.00351 0.00383
Fe2 -0.02905 -0.02000 -0.06289
Fe3 -0.00424 0.00074 0.00431
Fe4 0.00383 -0.00058 -0.00169
Fe5 0.00061 -0.00018 0.00316
Fe6 0.00005 -0.00013 0.00133
Fe7 -0.00001 0.00058 0.00352
Fe8 0.00227 0.00075 -0.00197
Fe9 -0.00008 0.00000 0.00107
Fe10 -0.00027 -0.00044 -0.00076
Pd1 -0.06334 0.02151 0.04706
Pd2 0.00000 -0.00042 -0.00022
Pd3 -0.02350 0.00189 -0.00312
Pd4 0.00015 -0.00004 0.00037
Pd5 -0.03418 -0.01243 -0.02453
Pd6 0.00001 -0.00009 0.00025
Pd7 0.00041 -0.00054 0.00012
Pd8 0.00028 0.00012 -0.00369

O1 moved by 0.00718 0.01317 0.00018
O1 -0.08281 -0.15169 -0.06689
O2 -0.00437 -0.00125 -0.00338
O3 0.00355 0.00329 0.00503
O4 -0.01585 -0.01538 -0.01126
F1 0.00016 0.00334 -0.00046
F2 0.00131 -0.00217 0.00054
F3 0.00038 -0.00145 0.00168
F4 0.00127 -0.00213 0.00009
F5 0.00044 -0.00268 0.00087
F6 -0.00185 -0.00655 0.00014
F7 -0.00004 0.00205 -0.00052
F8 0.00134 -0.00175 -0.00378
F9 0.00190 -0.00146 -0.00017
F10 -0.00178 0.00174 0.00125
F11 -0.00175 0.00176 0.00059
F12 0.00110 0.00320 0.00631
F13 -0.00127 0.00162 0.00475
F14 0.00304 0.00325 -0.00669
F15 -0.00097 0.00037 0.00200
F16 0.00249 -0.00125 -0.00120
F17 -0.00064 0.00081 0.00211
F18 -0.00039 0.00197 -0.00083
F19 -0.00204 0.00098 0.00204
F20 0.00407 0.00136 -0.00703
F21 -0.00178 0.00188 0.00025
F22 -0.00013 -0.00186 0.00272
F23 -0.00088 0.00288 -0.00331
F24 0.01778 0.00949 0.00341
F25 0.00004 -0.00179 0.00125
F26 -0.00166 0.00184 0.00080
F27 -0.00328 -0.00311 0.00809
F28 0.00475 -0.00366 0.00220
Fe1 -0.00125 -0.00381 0.00000
Fe2 0.03511 0.05245 0.09251
Fe3 -0.00374 0.00102 0.00162
Fe4 0.00379 -0.00040 -0.00390
Fe5 0.00043 0.00018 -0.00110
Fe6 -0.00004 0.00011 -0.00123
Fe7 0.00029 0.00056 0.00076
Fe8 -0.00237 0.00064 -0.00387
Fe9 0.00035 -0.00032 -0.00305
Fe10 -0.00012 -0.00065 -0.00330
Pd1 0.00960 0.02051 0.00399
Pd2 -0.00004 -0.00004 -0.00043
Pd3 0.01010 0.06566 -0.04869
Pd4 0.00047 -0.00027 0.00014
Pd5 0.02520 0.02164 0.02241
Pd6 0.00011 -0.00003 -0.00047
Pd7 0.00021 -0.00065 -0.00023
Pd8 -0.00023 -0.00023 0.00429

O1 moved by -0.00718 -0.01317 -0.00018
O1 0.09330 0.15116 0.07682
O2 -0.00454 -0.00167 -0.00605
O3 0.00323 0.00319 0.00441
O4 0.00894 0.00949 0.00122
F1 0.00000 0.00172 -0.00277
F2 0.00179 -0.00189 -0.00023
F3 0.00039 -0.00196 0.00086
F4 0.00155 -0.00186 -0.00092
F5 0.00166 -0.00197 -0.00115
F6 0.00406 0.00219 0.00057
F7 0.00006 0.00149 -0.00132
F8 0.00167 -0.00177 -0.00490
F9 0.00077 -0.00084 -0.00233
F10 -0.00035 0.00290 -0.00094
F11 -0.00045 0.00259 -0.00141
F12 0.00058 -0.00742 0.00241
F13 -0.00173 0.00190 0.00396
F14 0.00335 0.00285 -0.00874
F15 -0.00214 0.00127 -0.00014
F16 0.00204 -0.00098 -0.00202
F17 -0.00200 0.00147 0.00043
F18 -0.00038 0.00145 -0.00167
F19 -0.00248 0.00126 0.00122
F20 0.00435 0.00144 -0.00849
F21 -0.00132 0.00218 -0.00052
F22 -0.00003 -0.00316 0.00055
F23 -0.00082 0.00147 -0.00536
F24 -0.02562 -0.01209 0.01202
F25 -0.00007 -0.00173 0.00064
F26 -0.00115 0.00214 0.00005
F27 -0.00316 -0.00300 0.00744
F28 -0.00155 0.00192 -0.00403
Fe1 -0.00140 -0.00333 0.00573
Fe2 -0.03178 -0.04454 -0.09395
Fe3 -0.00369 0.00002 0.00410
Fe4 0.00375 -0.00060 -0.00188
Fe5 0.00071 -0.00036 0.00520
Fe6 0.00004 -0.00011 0.00118
Fe7 0.00009 0.00054 0.00336
Fe8 0.00119 -0.00047 -0.00033
Fe9 -0.00034 0.00031 0.00299
Fe10 -0.00026 -0.00046 -0.00091
Pd1 -0.01098 -0.02004 -0.00395
Pd2 0.00000 -0.00053 -0.00017
Pd3 -0.01031 -0.06241 0.04655
Pd4 0.00006 0.00003 0.00044
Pd5 -0.02761 -0.02151 -0.02444
Pd6 -0.00002 -0.00011 0.00045
Pd7 0.00048 -0.00051 0.00022
Pd8 0.00015 0.00036 -0.00415

O1 moved by 0.00144 0.00086 0.01491
O1 -0.04251 -0.07481 -0.33797
O2 -0.00418 -0.00019 0.00481
O3 0.00377 0.00369 0.00221
O4 -0.01105 -0.00523 -0.02739
F1 -0.00039 0.00711 0.00605
F2 0.00202 -0.00175 -0.00062
F3 0.00040 -0.00221 0.00046
F4 0.00186 -0.00176 -0.00092
F5 -0.00303 -0.00474 0.00659
F6 -0.01631 -0.00630 0.02510
F7 0.00009 0.00116 -0.00178
F8 0.00083 -0.00143 -0.00521
F9 0.00510 -0.00322 0.00582
F10 -0.00515 -0.00031 0.00666
F11 -0.00544 -0.00057 0.00620
F12 -0.00003 0.00732 0.00614
F13 -0.00201 0.00205 0.00359
F14 0.00257 0.00246 -0.00552
F15 0.00236 -0.00219 0.00801
F16 0.00182 -0.00085 -0.00244
F17 0.00241 -0.00146 0.00783
F18 -0.00038 0.00121 -0.00207
F19 -0.00271 0.00138 0.00081
F20 0.00336 0.00115 -0.00316
F21 -0.00107 0.00231 -0.00092
F22 -0.00032 0.00188 0.00877
F23 -0.00105 0.00688 0.00242
F24 0.02107 0.01078 -0.01594
F25 0.00000 -0.00233 0.00007
F26 -0.00088 0.00229 -0.00036
F27 -0.00332 -0.00310 0.00765
F28 0.00965 -0.00424 0.00821
Fe1 -0.00105 -0.00534 -0.01633
Fe2 0.04771 0.06422 0.15273
Fe3 -0.00443 0.00049 0.00418
Fe4 0.00455 -0.00037 -0.00019
Fe5 -0.00032 0.00171 -0.01866
Fe6 0.00007 -0.00023 0.00237
Fe7 0.00025 0.00078 0.00448
Fe8 0.00092 0.00723 -0.02034
Fe9 0.00160 -0.00190 -0.02063
Fe10 -0.00035 -0.00036 0.00025
Pd1 -0.04144 0.02830 0.07338
Pd2 -0.00007 0.00072 -0.00077
Pd3 0.00478 -0.04736 0.07161
Pd4 0.00115 -0.00081 -0.00041
Pd5 0.03139 0.01973 0.04421
Pd6 0.00032 0.00008 -0.00196
Pd7 -0.00024 -0.00084 -0.00094
Pd8 -0.00233 -0.00103 0.01393

O1 moved by -0.00144 -0.00086 -0.01491
O1 0.04533 0.07010 0.34162
O2 -0.00471 -0.00269 -0.01396
O3 0.00302 0.00280 0.00718
O4 0.00460 -0.00110 0.01814
F1 0.00055 -0.00193 -0.00908
F2 0.00108 -0.00231 0.00092
F3 0.00037 -0.00121 0.00207
F4 0.00094 -0.00222 0.00009
F5 0.00503 0.00002 -0.00668
F6 0.01788 0.00179 -0.02365
F7 -0.00007 0.00238 -0.00007
F8 0.00219 -0.00210 -0.00348
F9 -0.00233 0.00087 -0.00813
F10 0.00291 0.00487 -0.00616
F11 0.00313 0.00485 -0.00683
F12 0.00166 -0.01112 0.00257
F13 -0.00099 0.00148 0.00511
F14 0.00385 0.00363 -0.00995
F15 -0.00537 0.00375 -0.00595
F16 0.00270 -0.00139 -0.00080
F17 -0.00495 0.00369 -0.00513
F18 -0.00038 0.00222 -0.00044
F19 -0.00181 0.00085 0.00245
F20 0.00503 0.00164 -0.01223
F21 -0.00203 0.00174 0.00064
F22 0.00016 -0.00679 -0.00530
F23 -0.00065 -0.00241 -0.01090
F24 -0.02867 -0.01327 0.03041
F25 -0.00003 -0.00120 0.00180
F26 -0.00194 0.00169 0.00119
F27 -0.00313 -0.00302 0.00790
F28 -0.00612 0.00233 -0.00968
Fe1 -0.00160 -0.00184 0.02150
Fe2 -0.04022 -0.05038 -0.14628
Fe3 -0.00303 0.00056 0.00163
Fe4 0.00301 -0.00062 -0.00555
Fe5 0.00144 -0.00185 0.02219
Fe6 -0.00007 0.00024 -0.00239
Fe7 0.00013 0.00032 -0.00033
Fe8 -0.00217 -0.00690 0.01573
Fe9 -0.00155 0.00185 0.02001
Fe10 -0.00003 -0.00075 -0.00445
Pd1 0.04310 -0.02939 -0.07627
Pd2 0.00003 -0.00125 0.00016
Pd3 -0.00484 0.05057 -0.07364
Pd4 -0.00059 0.00054 0.00095
Pd5 -0.03369 -0.01960 -0.04616
Pd6 -0.00023 -0.00022 0.00188
Pd7 0.00091 -0.00033 0.00090
Pd8 0.00217 0.00114 -0.01353

F1 moved by 0.01500 0.00013 0.00018
O1 0.00473 0.00143 0.00438
O2 -0.00446 -0.00148 -0.00485
O3 0.00337 0.00323 0.00473
O4 -0.00340 -0.00325 -0.00472
F1 -0.03971 0.00203 -0.00363
F2 0.00155 -0.00203 0.00014
F3 0.00038 -0.00171 0.00125
F4 0.00141 -0.00199 -0.00042
F5 0.00724 -0.00728 -0.00747
F6 0.00476 -0.00238 -0.00930
F7 0.00001 0.00176 -0.00094
F8 0.00150 -0.00177 -0.00436
F9 0.00306 0.00288 0.00547
F10 0.00466 0.01722 -0.00100
F11 -0.00099 0.00207 -0.00038
F12 0.00127 -0.00256 0.00378
F13 -0.00151 0.00177 0.00434
F14 0.00322 0.00306 -0.00777
F15 -0.00160 0.00116 0.00050
F16 0.00226 -0.00112 -0.00163
F17 0.00415 -0.00958 0.00286
F18 -0.00038 0.00171 -0.00127
F19 -0.00226 0.00112 0.00162
F20 0.00426 0.00144 -0.00781
F21 -0.00155 0.00203 -0.00015
F22 0.00502 -0.00397 0.00255
F23 -0.00054 0.00210 -0.00458
F24 -0.00431 -0.00160 0.00801
F25 -0.00001 -0.00177 0.00092
F26 -0.00140 0.00199 0.00041
F27 -0.00322 -0.00306 0.00776
F28 0.00846 0.00081 0.01084
Fe1 -0.00124 -0.00358 0.00315
Fe2 -0.00283 0.00459 -0.00359
Fe3 -0.00377 0.00050 0.00288
Fe4 0.00377 -0.00050 -0.00285
Fe5 -0.00468 -0.00128 0.00221
Fe6 0.00000 0.00000 0.00002
Fe7 0.00019 0.00055 0.00210
Fe8 0.00571 0.00160 0.00071
Fe9 0.00708 -0.00363 -0.00198
Fe10 -0.00019 -0.00055 -0.00207
Pd1 -0.00030 0.00017 -0.00027
Pd2 -0.00002 -0.00030 -0.00030
Pd3 0.00003 0.00025 0.00033
Pd4 0.00025 -0.00011 0.00028
Pd5 -0.00033 0.00059 0.00006
Pd6 0.00004 -0.00007 0.00001
Pd7 0.00036 -0.00057 0.00000
Pd8 -0.00004 0.00006 -0.00001

F1 moved by -0.01500 -0.00013 -0.00018
O1 0.00418 0.00150 0.00511
O2 -0.00445 -0.00144 -0.00459
O3 0.00340 0.00325 0.00470
O4 -0.00337 -0.00322 -0.00473
F1 0.03982 0.00309 -0.00004
F2 0.00155 -0.00203 0.00015
F3 0.00038 -0.00171 0.00126
F4 0.00140 -0.00199 -0.00041
F5 -0.00517 0.00276 0.00732
F6 -0.00264 -0.00200 0.01005
F7 0.00001 0.00177 -0.00093
F8 0.00151 -0.00177 -0.00435
F9 -0.00047 -0.00511 -0.00795
F10 -0.00672 -0.01245 0.00125
F11 -0.00119 0.00230 -0.00043
F12 0.00044 -0.00173 0.00496
F13 -0.00150 0.00176 0.00435
F14 0.00322 0.00306 -0.00777
F15 -0.00153 0.00049 0.00137
F16 0.00226 -0.00112 -0.00162
F17 -0.00679 0.01186 -0.00037
F18 -0.00038 0.00171 -0.00126
F19 -0.00226 0.00112 0.00163
F20 0.00417 0.00136 -0.00770
F21 -0.00155 0.00203 -0.00015
F22 -0.00513 -0.00123 0.00077
F23 -0.00116 0.00223 -0.00410
F24 -0.00412 -0.00120 0.00754
F25 -0.00001 -0.00177 0.00093
F26 -0.00141 0.00199 0.00042
F27 -0.00322 -0.00306 0.00776
F28 -0.00540 -0.00252 -0.01293
Fe1 -0.00142 -0.00355 0.00257
Fe2 0.00550 0.00251 -0.00219
Fe3 -0.00377 0.00050 0.00288
Fe4 0.00377 -0.00050 -0.00288
Fe5 0.00584 0.00107 0.00187
Fe6 0.00000 0.00000 0.00000
Fe7 0.00019 0.00055 0.00208
Fe8 -0.00684 -0.00074 -0.00405
Fe9 -0.00696 0.00280 0.00175
Fe10 -0.00019 -0.00055 -0.00209
Pd1 -0.00022 0.00006 -0.00031
Pd2 -0.00002 -0.00027 -0.00030
Pd3 0.00000 0.00033 0.00027
Pd4 0.00028 -0.00013 0.00028
Pd5 -0.00036 0.00056 -0.00005
Pd6 0.00005 -0.00007 -0.00002
Pd7 0.00034 -0.00058 -0.00001
Pd8 -0.00005 0.00008 0.00002

F1 moved by 0.00718 0.01317 0.00018
O1 0.00473 0.00213 0.00854
O2 -0.00432 -0.00095 -0.00098
O3 0.00362 0.00340 0.00425
O4 -0.00317 -0.00308 -0.00521
F1 -0.01678 -0.15996 -0.08590
F2 0.00150 -0.00206 0.00023
F3 0.00038 -0.00166 0.00135
F4 0.00136 -0.00201 -0.00034
F5 -0.00723 -0.00320 0.00463
F6 -0.00242 -0.00697 0.00095
F7 -0.00001 0.00180 -0.00086
F8 0.00153 -0.00179 -0.00426
F9 0.01126 0.00181 0.01418
F10 0.03157 0.04146 -0.01277
F11 -0.00309 0.00059 0.00215
F12 0.00131 0.00406 0.00901
F13 -0.00148 0.00174 0.00444
F14 0.00315 0.00300 -0.00753
F15 0.00046 -0.00056 0.00295
F16 0.00231 -0.00114 -0.00154
F17 -0.02161 0.01861 -0.01061
F18 -0.00038 0.00176 -0.00117
F19 -0.00222 0.00109 0.00171
F20 0.00389 0.00140 -0.00586
F21 -0.00160 0.00200 -0.00006
F22 0.00104 0.00598 0.00323
F23 -0.00059 0.00427 -0.00115
F24 -0.00502 -0.00177 0.00947
F25 -0.00002 -0.00173 0.00100
F26 -0.00145 0.00197 0.00049
F27 -0.00330 -0.00312 0.00799
F28 0.01224 -0.00354 0.01055
Fe1 -0.00102 -0.00485 -0.00437
Fe2 0.00048 0.00323 -0.00927
Fe3 -0.00353 0.00062 0.00284
Fe4 0.00401 -0.00038 -0.00289
Fe5 -0.00353 0.00458 -0.00474
Fe6 -0.00001 0.00002 -0.00025
Fe7 0.00020 0.00054 0.00183
Fe8 0.00167 0.02672 0.03833
Fe9 -0.00423 0.06632 0.03569
Fe10 -0.00019 -0.00057 -0.00234
Pd1 0.00016 -0.00018 -0.00059
Pd2 -0.00005 0.00019 -0.00054
Pd3 0.00000 0.00076 0.00009
Pd4 0.00067 -0.00043 -0.00003
Pd5 -0.00063 0.00045 -0.00042
Pd6 0.00018 0.00001 -0.00094
Pd7 0.00008 -0.00071 -0.00045
Pd8 0.00007 0.00013 -0.00082

F1 moved by -0.00718 -0.01317 -0.00018
O1 0.00418 0.00080 0.00095
O2 -0.00459 -0.00198 -0.00849
O3 0.00316 0.00307 0.00521
O4 -0.00362 -0.00340 -0.00424
F1 0.01751 0.16023 0.08316
F2 0.00160 -0.00200 0.00007
F3 0.00038 -0.00176 0.00118
F4 0.00145 -0.00197 -0.00049
F5 0.00930 -0.00159 -0.00494
F6 0.00451 0.00265 0.00006
F7 0.00002 0.00173 -0.00099
F8 0.00148 -0.00174 -0.00444
F9 -0.00843 -0.00414 -0.01634
F10 -0.03352 -0.03683 0.01280
F11 0.00089 0.00376 -0.00298
F12 0.00037 -0.00846 -0.00039
F13 -0.00153 0.00179 0.00426
F14 0.00329 0.00311 -0.00800
F15 -0.00358 0.00221 -0.00111
F16 0.00222 -0.00109 -0.00171
F17 0.01890 -0.01629 0.01301
F18 -0.00038 0.00166 -0.00135
F19 -0.00231 0.00114 0.00154
F20 0.00454 0.00140 -0.00966
F21 -0.00150 0.00206 -0.00023
F22 -0.00126 -0.01083 0.00006
F23 -0.00110 0.00007 -0.00752
F24 -0.00340 -0.00103 0.00606
F25 0.00000 -0.00180 0.00087
F26 -0.00136 0.00202 0.00035
F27 -0.00314 -0.00300 0.00754
F28 -0.00916 0.00202 -0.01247
Fe1 -0.00163 -0.00230 0.01011
Fe2 0.00220 0.00395 0.00348
Fe3 -0.00401 0.00038 0.00289
Fe4 0.00353 -0.00062 -0.00285
Fe5 0.00463 -0.00473 0.00891
Fe6 0.00001 -0.00002 0.00025
Fe7 0.00019 0.00057 0.00234
Fe8 -0.00239 -0.02902 -0.04577
Fe9 0.00323 -0.05928 -0.03301
Fe10 -0.00020 -0.00054 -0.00183
Pd1 -0.00068 0.00041 0.00001
Pd2 0.00001 -0.00077 -0.00006
Pd3 0.00004 -0.00018 0.00050
Pd4 -0.00015 0.00019 0.00060
Pd5 -0.00007 0.00070 0.00041
Pd6 -0.00009 -0.00015 0.00093
Pd7 0.00062 -0.00045 0.00044
Pd8 -0.00015 0.00001 0.00082

F1 moved by 0.00144 0.00086 0.01491
O1 0.00464 0.00261 0.01241
O2 -0.00416 -0.00046 0.00246
O3 0.00382 0.00355 0.00380
O4 -0.00295 -0.00292 -0.00564
F1 -0.00315 -0.09973 -0.13605
F2 0.00146 -0.00208 0.00029
F3 0.00038 -0.00162 0.00141
F4 0.00132 -0.00204 -0.00029
F5 -0.00869 0.00248 0.00545
F6 -0.01308 -0.00470 0.01794
F7 -0.00002 0.00183 -0.00082
F8 0.00156 -0.00181 -0.00420
F9 0.01277 0.00738 0.01434
F10 0.01359 0.01490 -0.01577
F11 -0.00386 0.00009 0.00420
F12 0.00103 0.00396 0.00975
F13 -0.00145 0.00172 0.00450
F14 0.00308 0.00295 -0.00734
F15 0.00059 -0.00138 0.00642
F16 0.00234 -0.00117 -0.00147
F17 -0.01260 0.00809 -0.01178
F18 -0.00038 0.00180 -0.00111
F19 -0.00218 0.00107 0.00178
F20 0.00355 0.00120 -0.00411
F21 -0.00164 0.00197 0.00000
F22 0.00121 -0.00076 0.00188
F23 -0.00077 0.00549 0.00071
F24 -0.00517 -0.00188 0.01098
F25 -0.00004 -0.00170 0.00104
F26 -0.00149 0.00195 0.00054
F27 -0.00336 -0.00316 0.00819
F28 0.01727 -0.00101 0.01377
Fe1 -0.00136 -0.00478 -0.01221
Fe2 0.00334 0.00431 -0.01567
Fe3 -0.00331 0.00073 0.00286
Fe4 0.00423 -0.00027 -0.00288
Fe5 -0.00237 0.00411 -0.00990
Fe6 -0.00001 0.00004 -0.00045
Fe7 0.00020 0.00052 0.00163
Fe8 -0.00257 0.04372 0.07675
Fe9 -0.00250 0.01520 0.03637
Fe10 -0.00018 -0.00058 -0.00254
Pd1 0.00057 -0.00052 -0.00090
Pd2 -0.00008 0.00062 -0.00075
Pd3 -0.00005 0.00123 -0.00017
Pd4 0.00105 -0.00071 -0.00031
Pd5 -0.00088 0.00031 -0.00086
Pd6 0.00030 0.00007 -0.00177
Pd7 -0.00017 -0.00082 -0.00085
Pd8 0.00018 0.00020 -0.00163

F1 moved by -0.00144 -0.00086 -0.01491
O1 0.00426 0.00030 -0.00299
O2 -0.00475 -0.00246 -0.01192
O3 0.00295 0.00293 0.00564
O4 -0.00382 -0.00356 -0.00381
F1 0.00313 0.10920 0.13794
F2 0.00164 -0.00197 0.00000
F3 0.00038 -0.00181 0.00111
F4 0.00149 -0.00195 -0.00054
F5 0.01069 -0.00703 -0.00576
F6 0.01565 0.00039 -0.01756
F7 0.00004 0.00170 -0.00104
F8 0.00145 -0.00172 -0.00450
F9 -0.00981 -0.00933 -0.01645
F10 -0.01587 -0.01043 0.01623
F11 0.00169 0.00428 -0.00506
F12 0.00066 -0.00834 -0.00112
F13 -0.00156 0.00181 0.00419
F14 0.00336 0.00316 -0.00819
F15 -0.00374 0.00304 -0.00458
F16 0.00218 -0.00107 -0.00177
F17 0.01011 -0.00594 0.01447
F18 -0.00038 0.00162 -0.00141
F19 -0.00234 0.00117 0.00147
F20 0.00487 0.00160 -0.01142
F21 -0.00146 0.00208 -0.00029
F22 -0.00135 -0.00431 0.00131
F23 -0.00093 -0.00117 -0.00941
F24 -0.00323 -0.00090 0.00453
F25 0.00002 -0.00183 0.00082
F26 -0.00132 0.00204 0.00029
F27 -0.00308 -0.00295 0.00734
F28 -0.01460 -0.00070 -0.01597
Fe1 -0.00129 -0.00234 0.01800
Fe2 -0.00072 0.00280 0.00995
Fe3 -0.00422 0.00027 0.00288
Fe4 0.00331 -0.00073 -0.00287
Fe5 0.00347 -0.00425 0.01419
Fe6 0.00001 -0.00004 0.00045
Fe7 0.00018 0.00058 0.00254
Fe8 0.00166 -0.04910 -0.08602
Fe9 0.00238 -0.01412 -0.03630
Fe10 -0.00020 -0.00052 -0.00164
Pd1 -0.00109 0.00076 0.00032
Pd2 0.00004 -0.00120 0.00016
Pd3 0.00009 -0.00066 0.00076
Pd4 -0.00053 0.00048 0.00090
Pd5 0.00020 0.00084 0.00086
Pd6 -0.00021 -0.00021 0.00177
Pd7 0.00086 -0.00033 0.00085
Pd8 -0.00027 -0.00006 0.00165

F2 moved by 0.01500 0.00013 0.00018
O1 0.00418 0.00133 0.00525
O2 -0.00472 -0.00159 -0.00420
O3 0.00260 0.00341 0.00060
O4 -0.00393 -0.00311 -0.00867
F1 0.00008 0.00247 -0.00171
F2 -0.15399 -0.06160 0.09256
F3 0.00593 0.03181 0.01287
F4 0.00367 -0.00108 -0.00305
F5 0.00111 -0.00229 -0.00023
F6 0.00113 -0.00215 0.00035
F7 0.00617 -0.01177 -0.01178
F8 -0.00046 -0.00086 -0.00748
F9 0.00128 -0.00112 -0.00135
F10 -0.00101 0.00235 0.00006
F11 -0.00105 0.00221 -0.00049
F12 0.00086 -0.00221 0.00426
F13 -0.00662 0.00532 -0.00312
F14 0.00341 0.00334 -0.00976
F15 -0.00159 0.00086 0.00086
F16 0.05196 -0.01055 0.01234
F17 -0.00138 0.00117 0.00118
F18 0.00260 -0.00328 -0.01465
F19 -0.00687 0.00196 0.00157
F20 0.00429 0.00144 -0.00800
F21 0.00374 0.00666 -0.00331
F22 -0.00008 -0.00257 0.00154
F23 -0.00084 0.00213 -0.00444
F24 -0.00412 -0.00136 0.00754
F25 0.00037 -0.00406 -0.00155
F26 0.00868 0.00435 -0.00193
F27 -0.00240 -0.00243 0.00596
F28 0.00154 -0.00080 -0.00098
Fe1 -0.00155 -0.00372 0.00290
Fe2 0.00110 0.00340 -0.00287
Fe3 -0.00291 -0.00022 0.01064
Fe4 0.00482 -0.00005 0.00311
Fe5 0.00059 -0.00011 0.00234
Fe6 0.02729 0.02622 -0.03506
Fe7 -0.00186 0.00529 0.00954
Fe8 -0.00056 0.00009 -0.00182
Fe9 -0.00002 0.00002 0.00025
Fe10 0.05897 0.01144 -0.05308
Pd1 -0.00069 0.00039 -0.00005
Pd2 0.00004 -0.00085 0.00002
Pd3 0.00010 -0.00025 0.00062
Pd4 -0.00017 0.00014 0.00053
Pd5 -0.00009 0.00076 0.00047
Pd6 -0.00006 -0.00014 0.00084
Pd7 0.00061 -0.00038 0.00043
Pd8 -0.00018 -0.00001 0.00097

F2 moved by -0.01500 -0.00013 -0.00018
O1 0.00473 0.00160 0.00422
O2 -0.00419 -0.00134 -0.00525
O3 0.00416 0.00307 0.00880
O4 -0.00286 -0.00337 -0.00080
F1 0.00008 0.00257 -0.00154
F2 0.15306 0.05856 -0.09000
F3 -0.00513 -0.03496 -0.01033
F4 -0.00086 -0.00290 0.00219
F5 0.00101 -0.00235 -0.00006
F6 0.00105 -0.00221 0.00049
F7 -0.00617 0.01504 0.00974
F8 0.00346 -0.00266 -0.00124
F9 0.00137 -0.00117 -0.00117
F10 -0.00110 0.00230 0.00023
F11 -0.00114 0.00215 -0.00034
F12 0.00084 -0.00213 0.00444
F13 0.00346 -0.00181 0.01186
F14 0.00303 0.00277 -0.00579
F15 -0.00154 0.00079 0.00099
F16 -0.04746 0.00815 -0.01533
F17 -0.00129 0.00112 0.00135
F18 -0.00326 0.00675 0.01221
F19 0.00235 0.00041 0.00156
F20 0.00414 0.00136 -0.00754
F21 -0.00692 -0.00269 0.00303
F22 -0.00008 -0.00247 0.00172
F23 -0.00086 0.00221 -0.00425
F24 -0.00431 -0.00145 0.00800
F25 -0.00039 0.00052 0.00338
F26 -0.01132 -0.00029 0.00265
F27 -0.00404 -0.00369 0.00955
F28 0.00159 -0.00085 -0.00086
Fe1 -0.00111 -0.00341 0.00285
Fe2 0.00155 0.00373 -0.00292
Fe3 -0.00461 0.00122 -0.00481
Fe4 0.00266 -0.00096 -0.00882
Fe5 0.00056 -0.00009 0.00182
Fe6 -0.02934 -0.02915 0.03737
Fe7 0.00227 -0.00419 -0.00527
Fe8 -0.00058 0.00010 -0.00235
Fe9 0.00002 -0.00002 -0.00026
Fe10 -0.05326 -0.01063 0.04428
Pd1 0.00016 -0.00015 -0.00054
Pd2 -0.00008 0.00027 -0.00061
Pd3 -0.00006 0.00082 -0.00003
Pd4 0.00069 -0.00037 0.00005
Pd5 -0.00060 0.00039 -0.00046
Pd6 0.00014 0.00000 -0.00084
Pd7 0.00009 -0.00077 -0.00044
Pd8 0.00009 0.00016 -0.00097

F2 moved by 0.00718 0.01317 0.00018
O1 0.00419 0.00133 0.00524
O2 -0.00472 -0.00159 -0.00422
O3 0.00273 0.00347 0.00079
O4 -0.00394 -0.00310 -0.00866
F1 0.00008 0.00246 -0.00171
F2 -0.12258 -0.11200 0.08769
F3 0.01595 0.04579 0.01441
F4 0.00377 -0.00076 -0.00340
F5 0.00111 -0.00229 -0.00022
F6 0.00114 -0.00215 0.00035
F7 -0.00230 -0.00226 0.00002
F8 -0.00056 -0.00076 -0.00749
F9 0.00128 -0.00112 -0.00134
F10 -0.00100 0.00235 0.00007
F11 -0.00105 0.00221 -0.00048
F12 0.00086 -0.00221 0.00426
F13 -0.00468 0.00536 -0.00753
F14 0.00345 0.00334 -0.00973
F15 -0.00159 0.00086 0.00087
F16 0.03479 -0.01244 0.01059
F17 -0.00138 0.00117 0.00118
F18 0.00107 -0.00496 -0.00965
F19 -0.01034 0.01256 -0.00781
F20 0.00429 0.00143 -0.00799
F21 0.00495 0.01017 -0.00230
F22 -0.00008 -0.00257 0.00155
F23 -0.00084 0.00213 -0.00442
F24 -0.00412 -0.00135 0.00754
F25 0.00019 -0.00425 -0.00173
F26 0.00528 0.00488 -0.00269
F27 -0.00286 -0.00237 0.00637
F28 0.00154 -0.00079 -0.00099
Fe1 -0.00155 -0.00373 0.00287
Fe2 0.00110 0.00340 -0.00287
Fe3 -0.00311 -0.00021 0.01055
Fe4 0.00623 -0.00442 0.00368
Fe5 0.00059 -0.00011 0.00233
Fe6 0.04167 0.05070 -0.05221
Fe7 0.00153 0.00233 0.00938
Fe8 -0.00056 0.00008 -0.00183
Fe9 -0.00002 0.00002 0.00025
Fe10 0.02989 0.00973 -0.03445
Pd1 -0.00068 0.00038 -0.00005
Pd2 0.00006 -0.00083 0.00001
Pd3 0.00010 -0.00025 0.00062
Pd4 -0.00017 0.00014 0.00052
Pd5 -0.00009 0.00076 0.00046
Pd6 -0.00007 -0.00013 0.00080
Pd7 0.00060 -0.00039 0.00047
Pd8 -0.00018 -0.00001 0.00096

F2 moved by -0.00718 -0.01317 -0.00018
O1 0.00472 0.00159 0.00422
O2 -0.00419 -0.00133 -0.00523
O3 0.00406 0.00301 0.00870
O4 -0.00283 -0.00338 -0.00076
F1 0.00008 0.00257 -0.00154
F2 0.12795 0.11259 -0.09038
F3 -0.01500 -0.04908 -0.01220
F4 -0.00098 -0.00324 0.00260
F5 0.00101 -0.00235 -0.00006
F6 0.00105 -0.00221 0.00049
F7 0.00218 0.00590 -0.00175
F8 0.00358 -0.00279 -0.00118
F9 0.00138 -0.00117 -0.00117
F10 -0.00111 0.00229 0.00023
F11 -0.00114 0.00215 -0.00034
F12 0.00084 -0.00213 0.00443
F13 0.00158 -0.00192 0.01617
F14 0.00298 0.00277 -0.00580
F15 -0.00154 0.00080 0.00099
F16 -0.03055 0.01029 -0.01388
F17 -0.00129 0.00112 0.00135
F18 -0.00174 0.00851 0.00708
F19 0.00605 -0.01047 0.01123
F20 0.00413 0.00136 -0.00754
F21 -0.00819 -0.00621 0.00213
F22 -0.00008 -0.00247 0.00171
F23 -0.00085 0.00220 -0.00425
F24 -0.00430 -0.00144 0.00800
F25 -0.00021 0.00074 0.00360
F26 -0.00797 -0.00087 0.00350
F27 -0.00358 -0.00375 0.00917
F28 0.00159 -0.00086 -0.00086
Fe1 -0.00111 -0.00341 0.00285
Fe2 0.00156 0.00373 -0.00289
Fe3 -0.00444 0.00122 -0.00487
Fe4 0.00129 0.00341 -0.00950
Fe5 0.00056 -0.00009 0.00182
Fe6 -0.04701 -0.05595 0.05734
Fe7 -0.00112 -0.00118 -0.00525
Fe8 -0.00059 0.00011 -0.00234
Fe9 0.00002 -0.00002 -0.00026
Fe10 -0.02722 -0.01041 0.02822
Pd1 0.00017 -0.00015 -0.00055
Pd2 -0.00010 0.00027 -0.00058
Pd3 -0.00007 0.00083 -0.00004
Pd4 0.00069 -0.00038 0.00008
Pd5 -0.00060 0.00039 -0.00047
Pd6 0.00015 -0.00001 -0.00079
Pd7 0.00009 -0.00077 -0.00045
Pd8 0.00009 0.00016 -0.00097

F2 moved by 0.00144 0.00086 0.01491
O1 0.00485 0.00166 0.00397
O2 -0.00405 -0.00126 -0.00549
O3 0.00431 0.00304 0.01052
O4 -0.00253 -0.00342 0.00131
F1 0.00007 0.00260 -0.00149
F2 0.07461 0.03933 -0.09957
F3 0.00019 -0.01086 -0.01175
F4 -0.00170 -0.00333 0.00375
F5 0.00098 -0.00237 -0.00001
F6 0.00102 -0.00223 0.00053
F7 -0.00850 0.01218 0.00631
F8 0.00424 -0.00311 -0.00001
F9 0.00140 -0.00118 -0.00112
F10 -0.00114 0.00228 0.00028
F11 -0.00116 0.00213 -0.00029
F12 0.00084 -0.00211 0.00449
F13 -0.00147 -0.00666 0.02144
F14 0.00287 0.00264 -0.00472
F15 -0.00153 0.00078 0.00104
F16 -0.00494 0.00333 -0.01508
F17 -0.00126 0.00111 0.00140
F18 -0.00966 0.00619 0.01693
F19 0.00169 -0.00919 0.00676
F20 0.00408 0.00134 -0.00742
F21 -0.00394 0.00208 0.00266
F22 -0.00008 -0.00244 0.00176
F23 -0.00086 0.00223 -0.00420
F24 -0.00435 -0.00146 0.00813
F25 -0.00045 0.00120 0.00506
F26 -0.00321 -0.00013 0.00297
F27 -0.00365 -0.00387 0.01052
F28 0.00160 -0.00087 -0.00082
Fe1 -0.00099 -0.00332 0.00283
Fe2 0.00167 0.00382 -0.00292
Fe3 -0.00483 0.00125 -0.00950
Fe4 -0.00003 0.00233 -0.01326
Fe5 0.00056 -0.00008 0.00166
Fe6 -0.01990 -0.02311 0.04231
Fe7 0.00103 -0.00452 -0.00917
Fe8 -0.00059 0.00012 -0.00250
Fe9 0.00003 -0.00003 -0.00041
Fe10 -0.02590 -0.00660 0.03915
Pd1 0.00039 -0.00029 -0.00068
Pd2 -0.00013 0.00052 -0.00076
Pd3 -0.00011 0.00111 -0.00021
Pd4 0.00090 -0.00051 -0.00005
Pd5 -0.00073 0.00029 -0.00072
Pd6 0.00023 0.00005 -0.00138
Pd7 -0.00003 -0.00086 -0.00070
Pd8 0.00016 0.00020 -0.00149

F2 moved by -0.00144 -0.00086 -0.01491
O1 0.00404 0.00126 0.00547
O2 -0.00486 -0.00166 -0.00394
O3 0.00247 0.00344 -0.00109
O4 -0.00423 -0.00305 -0.01076
F1 0.00008 0.00244 -0.00176
F2 -0.07199 -0.04278 0.10006
F3 0.00054 0.00744 0.01436
F4 0.00451 -0.00065 -0.00459
F5 0.00114 -0.00228 -0.00028
F6 0.00116 -0.00213 0.00030
F7 0.00870 -0.00879 -0.00821
F8 -0.00123 -0.00042 -0.00870
F9 0.00126 -0.00111 -0.00140
F10 -0.00098 0.00237 0.00002
F11 -0.00102 0.00223 -0.00053
F12 0.00086 -0.00223 0.00421
F13 -0.00143 0.01045 -0.01328
F14 0.00358 0.00348 -0.01081
F15 -0.00160 0.00087 0.00082
F16 0.00948 -0.00554 0.01175
F17 -0.00140 0.00118 0.00112
F18 0.00856 -0.00272 -0.01894
F19 -0.00619 0.01127 -0.00353
F20 0.00434 0.00146 -0.00811
F21 0.00087 0.00204 -0.00296
F22 -0.00008 -0.00260 0.00149
F23 -0.00084 0.00211 -0.00448
F24 -0.00407 -0.00134 0.00740
F25 0.00043 -0.00474 -0.00322
F26 0.00034 0.00411 -0.00214
F27 -0.00278 -0.00223 0.00501
F28 0.00153 -0.00078 -0.00103
Fe1 -0.00167 -0.00381 0.00291
Fe2 0.00098 0.00332 -0.00283
Fe3 -0.00270 -0.00025 0.01526
Fe4 0.00763 -0.00337 0.00749
Fe5 0.00059 -0.00011 0.00248
Fe6 0.01887 0.02205 -0.04208
Fe7 -0.00065 0.00555 0.01340
Fe8 -0.00056 0.00008 -0.00168
Fe9 -0.00003 0.00003 0.00040
Fe10 0.02705 0.00593 -0.04368
Pd1 -0.00091 0.00053 0.00008
Pd2 0.00009 -0.00110 0.00019
Pd3 0.00015 -0.00053 0.00079
Pd4 -0.00038 0.00027 0.00065
Pd5 0.00004 0.00086 0.00071
Pd6 -0.00014 -0.00019 0.00140
Pd7 0.00072 -0.00029 0.00071
Pd8 -0.00025 -0.00006 0.00148

F3 moved by 0.01500 0.00013 0.00018
O1 0.00446 0.00146 0.00472
O2 -0.00446 -0.00146 -0.00474
O3 0.00344 0.00337 0.00429
O4 -0.00338 -0.00324 -0.00466
F1 0.00008 0.00252 -0.00163
F2 0.00738 0.01300 -0.00167
F3 -0.04145 0.00090 0.00063
F4 0.00126 -0.00220 -0.00011
F5 0.00105 -0.00232 -0.00015
F6 0.00109 -0.00218 0.00041
F7 0.00517 0.00034 -0.00081
F8 0.00169 -0.00167 -0.00448
F9 0.00133 -0.00115 -0.00126
F10 -0.00106 0.00232 0.00015
F11 -0.00109 0.00218 -0.00041
F12 0.00085 -0.00217 0.00434
F13 -0.00051 0.00538 0.00957
F14 0.00320 0.00306 -0.00775
F15 -0.00156 0.00083 0.00093
F16 0.00783 -0.01186 -0.00094
F17 -0.00133 0.00114 0.00126
F18 0.00017 0.00163 -0.00138
F19 0.00512 0.00201 0.01400
F20 0.00421 0.00140 -0.00777
F21 0.00133 0.00204 -0.00930
F22 -0.00008 -0.00252 0.00163
F23 -0.00085 0.00217 -0.00434
F24 -0.00421 -0.00140 0.00777
F25 0.00037 -0.00161 0.00117
F26 0.00585 -0.00341 -0.00753
F27 -0.00305 -0.00326 0.00808
F28 0.00157 -0.00083 -0.00093
Fe1 -0.00132 -0.00356 0.00288
Fe2 0.00133 0.00357 -0.00287
Fe3 -0.00360 0.00043 0.00281
Fe4 -0.00193 -0.00164 -0.00402
Fe5 0.00057 -0.00010 0.00208
Fe6 0.00741 0.00294 0.00584
Fe7 -0.00434 0.00127 0.00118
Fe8 -0.00057 0.00010 -0.00208
Fe9 0.00000 0.00000 0.00000
Fe10 0.00798 -0.00753 -0.00493
Pd1 -0.00026 0.00011 -0.00030
Pd2 0.00001 -0.00034 -0.00025
Pd3 0.00002 0.00029 0.00029
Pd4 0.00023 -0.00008 0.00035
Pd5 -0.00035 0.00057 -0.00001
Pd6 0.00006 -0.00006 -0.00008
Pd7 0.00037 -0.00057 0.00004
Pd8 -0.00004 0.00007 -0.00001

F3 moved by -0.01500 -0.00013 -0.00018
O1 0.00446 0.00146 0.00473
O2 -0.00445 -0.00146 -0.00473
O3 0.00334 0.00310 0.00518
O4 -0.00340 -0.00324 -0.00480
F1 0.00008 0.00252 -0.00164
F2 -0.00431 -0.01718 0.00204
F3 0.04244 -0.00443 0.00226
F4 0.00156 -0.00179 -0.00070
F5 0.00106 -0.00232 -0.00016
F6 0.00109 -0.00218 0.00040
F7 -0.00518 0.00335 -0.00110
F8 0.00131 -0.00186 -0.00421
F9 0.00133 -0.00114 -0.00127
F10 -0.00105 0.00232 0.00013
F11 -0.00109 0.00218 -0.00043
F12 0.00085 -0.00217 0.00432
F13 -0.00244 -0.00190 -0.00087
F14 0.00324 0.00305 -0.00778
F15 -0.00157 0.00083 0.00091
F16 -0.00332 0.00967 -0.00225
F17 -0.00133 0.00115 0.00124
F18 -0.00094 0.00173 -0.00117
F19 -0.00958 0.00026 -0.01048
F20 0.00421 0.00140 -0.00778
F21 -0.00435 0.00204 0.00909
F22 -0.00008 -0.00252 0.00161
F23 -0.00085 0.00217 -0.00436
F24 -0.00421 -0.00140 0.00774
F25 -0.00038 -0.00193 0.00070
F26 -0.00860 0.00724 0.00822
F27 -0.00339 -0.00286 0.00746
F28 0.00156 -0.00083 -0.00094
Fe1 -0.00133 -0.00357 0.00292
Fe2 0.00133 0.00357 -0.00283
Fe3 -0.00395 0.00056 0.00291
Fe4 0.00946 0.00066 -0.00170
Fe5 0.00058 -0.00010 0.00212
Fe6 -0.00756 -0.00349 -0.00659
Fe7 0.00470 -0.00013 0.00295
Fe8 -0.00058 0.00009 -0.00204
Fe9 0.00000 0.00000 0.00004
Fe10 -0.00861 0.00713 0.00088
Pd1 -0.00027 0.00012 -0.00030
Pd2 -0.00004 -0.00023 -0.00034
Pd3 0.00002 0.00028 0.00029
Pd4 0.00029 -0.00016 0.00024
Pd5 -0.00034 0.00058 0.00000
Pd6 0.00002 -0.00008 0.00008
Pd7 0.00032 -0.00059 -0.00003
Pd8 -0.00004 0.00007 0.00000

F3 moved by 0.00718 0.01317 0.00018
O1 0.00471 0.00159 0.00425
O2 -0.00421 -0.00133 -0.00521
O3 0.00403 0.00300 0.00843
O4 -0.00286 -0.00337 -0.00098
F1 0.00008 0.00257 -0.00154
F2 0.03340 0.03674 -0.01338
F3 -0.01567 -0.14883 -0.07289
F4 -0.00080 -0.00318 0.00239
F5 0.00101 -0.00235 -0.00006
F6 0.00105 -0.00221 0.00049
F7 0.00251 0.00989 0.00018
F8 0.00344 -0.00269 -0.00144
F9 0.00137 -0.00117 -0.00117
F10 -0.00110 0.00230 0.00023
F11 -0.00113 0.00215 -0.00034
F12 0.00084 -0.00213 0.00443
F13 0.00704 0.00511 0.01770
F14 0.00298 0.00279 -0.00589
F15 -0.00154 0.00080 0.00099
F16 -0.01801 0.01620 -0.01216
F17 -0.00129 0.00112 0.00135
F18 -0.00027 0.00795 0.00348
F19 0.00770 -0.00238 0.01248
F20 0.00414 0.00137 -0.00755
F21 -0.00463 -0.00237 0.00008
F22 -0.00008 -0.00247 0.00171
F23 -0.00085 0.00220 -0.00425
F24 -0.00430 -0.00144 0.00799
F25 -0.00012 0.00054 0.00359
F26 -0.01009 0.00094 0.00496
F27 -0.00384 -0.00387 0.00893
F28 0.00159 -0.00085 -0.00086
Fe1 -0.00112 -0.00342 0.00284
Fe2 0.00154 0.00372 -0.00290
Fe3 -0.00437 0.00112 -0.00454
Fe4 0.00028 0.00398 -0.00897
Fe5 0.00056 -0.00008 0.00182
Fe6 0.00460 0.02409 0.03836
Fe7 -0.00094 -0.00062 -0.00534
Fe8 -0.00058 0.00011 -0.00234
Fe9 0.00002 -0.00002 -0.00026
Fe10 -0.00547 0.05420 0.02885
Pd1 0.00014 -0.00013 -0.00055
Pd2 -0.00009 0.00022 -0.00055
Pd3 -0.00006 0.00080 -0.00003
Pd4 0.00067 -0.00036 0.00012
Pd5 -0.00059 0.00040 -0.00046
Pd6 0.00013 -0.00002 -0.00068
Pd7 0.00011 -0.00075 -0.00042
Pd8 0.00008 0.00015 -0.00092

F3 moved by -0.00718 -0.01317 -0.00018
O1 0.00420 0.00134 0.00522
O2 -0.00471 -0.00159 -0.00422
O3 0.00275 0.00348 0.00100
O4 -0.00392 -0.00311 -0.00851
F1 0.00008 0.00247 -0.00170
F2 -0.03049 -0.04091 0.01394
F3 0.01551 0.14999 0.07468
F4 0.00362 -0.00080 -0.00323
F5 0.00110 -0.00230 -0.00022
F6 0.00113 -0.00215 0.00035
F7 -0.00243 -0.00653 -0.00209
F8 -0.00044 -0.00083 -0.00728
F9 0.00129 -0.00112 -0.00134
F10 -0.00101 0.00235 0.00007
F11 -0.00105 0.00221 -0.00048
F12 0.00086 -0.00220 0.00426
F13 -0.01020 -0.00158 -0.00933
F14 0.00345 0.00333 -0.00965
F15 -0.00159 0.00085 0.00087
F16 0.02253 -0.01846 0.00899
F17 -0.00137 0.00117 0.00118
F18 -0.00049 -0.00445 -0.00596
F19 -0.01220 0.00448 -0.00922
F20 0.00429 0.00143 -0.00798
F21 0.00162 0.00640 -0.00056
F22 -0.00008 -0.00257 0.00155
F23 -0.00084 0.00214 -0.00443
F24 -0.00412 -0.00136 0.00755
F25 0.00010 -0.00408 -0.00175
F26 0.00731 0.00320 -0.00410
F27 -0.00259 -0.00224 0.00661
F28 0.00154 -0.00080 -0.00098
Fe1 -0.00154 -0.00372 0.00289
Fe2 0.00111 0.00341 -0.00287
Fe3 -0.00316 -0.00013 0.01034
Fe4 0.00727 -0.00502 0.00320
Fe5 0.00059 -0.00011 0.00232
Fe6 -0.00478 -0.02175 -0.03520
Fe7 0.00128 0.00167 0.00957
Fe8 -0.00056 0.00009 -0.00184
Fe9 -0.00002 0.00002 0.00024
Fe10 0.00634 -0.06189 -0.03533
Pd1 -0.00067 0.00037 -0.00006
Pd2 0.00006 -0.00080 -0.00002
Pd3 0.00010 -0.00023 0.00061
Pd4 -0.00014 0.00012 0.00049
Pd5 -0.00010 0.00075 0.00044
Pd6 -0.00004 -0.00012 0.00068
Pd7 0.00058 -0.00041 0.00043
Pd8 -0.00017 -0.00001 0.00092

F3 moved by 0.00144 0.00086 0.01491
O1 0.00494 0.00170 0.00384
O2 -0.00397 -0.00121 -0.00564
O3 0.00419 0.00305 0.01138
O4 -0.00236 -0.00347 0.00242
F1 0.00007 0.00262 -0.00147
F2 0.01570 0.01049 -0.01563
F3 -0.00216 -0.09578 -0.13067
F4 -0.00238 -0.00415 0.00467
F5 0.00096 -0.00238 0.00001
F6 0.00101 -0.00223 0.00055
F7 0.00084 0.00347 -0.00103
F8 0.00483 -0.00382 0.00126
F9 0.00141 -0.00119 -0.00110
F10 -0.00115 0.00227 0.00030
F11 -0.00117 0.00213 -0.00028
F12 0.00083 -0.00210 0.00450
F13 0.00745 0.00907 0.01676
F14 0.00273 0.00253 -0.00422
F15 -0.00152 0.00077 0.00105
F16 -0.01041 0.00771 -0.01483
F17 -0.00125 0.00110 0.00142
F18 -0.00055 0.00751 0.00420
F19 0.01409 0.00018 0.01727
F20 0.00404 0.00132 -0.00735
F21 -0.01530 -0.00062 0.01889
F22 -0.00009 -0.00242 0.00178
F23 -0.00086 0.00224 -0.00418
F24 -0.00437 -0.00147 0.00819
F25 -0.00069 0.00266 0.00630
F26 -0.01192 0.00683 0.00555
F27 -0.00282 -0.00367 0.01151
F28 0.00161 -0.00088 -0.00080
Fe1 -0.00091 -0.00327 0.00283
Fe2 0.00174 0.00386 -0.00291
Fe3 -0.00496 0.00165 -0.01151
Fe4 -0.00118 0.00271 -0.01448
Fe5 0.00055 -0.00008 0.00160
Fe6 0.00317 0.04137 0.07829
Fe7 0.00271 0.00066 -0.01252
Fe8 -0.00060 0.00012 -0.00255
Fe9 0.00003 -0.00003 -0.00047
Fe10 -0.00315 0.01015 0.03450
Pd1 0.00051 -0.00036 -0.00075
Pd2 -0.00017 0.00065 -0.00089
Pd3 -0.00014 0.00126 -0.00031
Pd4 0.00102 -0.00059 -0.00014
Pd5 -0.00080 0.00024 -0.00085
Pd6 0.00032 0.00009 -0.00189
Pd7 -0.00011 -0.00091 -0.00086
Pd8 0.00020 0.00022 -0.00174

F3 moved by -0.00144 -0.00086 -0.01491
O1 0.00398 0.00123 0.00562
O2 -0.00494 -0.00171 -0.00381
O3 0.00260 0.00343 -0.00188
O4 -0.00441 -0.00301 -0.01185
F1 0.00009 0.00242 -0.00178
F2 -0.01241 -0.01432 0.01572
F3 0.00262 0.08811 0.12790
F4 0.00517 0.00015 -0.00548
F5 0.00115 -0.00227 -0.00030
F6 0.00117 -0.00212 0.00028
F7 -0.00086 0.00011 -0.00076
F8 -0.00180 0.00028 -0.00992
F9 0.00125 -0.00110 -0.00142
F10 -0.00096 0.00238 0.00000
F11 -0.00101 0.00223 -0.00054
F12 0.00086 -0.00224 0.00418
F13 -0.01066 -0.00585 -0.00836
F14 0.00369 0.00358 -0.01129
F15 -0.00161 0.00088 0.00081
F16 0.01477 -0.00982 0.01139
F17 -0.00142 0.00119 0.00110
F18 -0.00022 -0.00404 -0.00668
F19 -0.01814 0.00206 -0.01366
F20 0.00438 0.00147 -0.00818
F21 0.01182 0.00462 -0.01868
F22 -0.00007 -0.00262 0.00147
F23 -0.00083 0.00210 -0.00450
F24 -0.00405 -0.00132 0.00735
F25 0.00067 -0.00616 -0.00441
F26 0.00922 -0.00294 -0.00468
F27 -0.00363 -0.00244 0.00402
F28 0.00152 -0.00077 -0.00104
Fe1 -0.00175 -0.00387 0.00289
Fe2 0.00092 0.00328 -0.00283
Fe3 -0.00258 -0.00065 0.01718
Fe4 0.00878 -0.00375 0.00863
Fe5 0.00060 -0.00011 0.00255
Fe6 -0.00306 -0.03620 -0.07325
Fe7 -0.00229 0.00045 0.01665
Fe8 -0.00055 0.00007 -0.00161
Fe9 -0.00003 0.00003 0.00046
Fe10 0.00286 -0.01215 -0.03871
Pd1 -0.00103 0.00060 0.00015
Pd2 0.00013 -0.00122 0.00032
Pd3 0.00017 -0.00069 0.00088
Pd4 -0.00050 0.00035 0.00075
Pd5 0.00011 0.00091 0.00083
Pd6 -0.00023 -0.00023 0.00190
Pd7 0.00080 -0.00024 0.00088
Pd8 -0.00028 -0.00008 0.00172

F4 moved by 0.01500 0.00013 0.00018
O1 0.00419 0.00144 0.00520
O2 -0.00474 -0.00160 -0.00416
O3 0.00277 0.00337 0.00039
O4 -0.00846 -0.00081 -0.01595
F1 0.00008 0.00247 -0.00171
F2 0.00382 -0.00054 -0.00326
F3 0.00030 -0.00411 -0.00236
F4 -0.16267 -0.06210 0.08984
F5 0.00110 -0.00230 -0.00022
F6 0.00115 -0.00215 0.00034
F7 0.00041 -0.00048 -0.00421
F8 0.04973 -0.01013 0.00959
F9 0.00129 -0.00112 -0.00134
F10 -0.00101 0.00235 0.00007
F11 -0.00105 0.00221 -0.00048
F12 0.00087 -0.00222 0.00429
F13 -0.00339 0.00287 0.00119
F14 0.00668 0.00596 -0.00766
F15 -0.00158 0.00085 0.00087
F16 -0.00004 0.00012 -0.00462
F17 -0.00137 0.00117 0.00118
F18 0.00696 -0.01215 -0.01181
F19 -0.00817 0.00608 -0.00702
F20 0.00431 0.00145 -0.00801
F21 0.00853 0.00418 -0.00307
F22 -0.00008 -0.00257 0.00155
F23 -0.00084 0.00214 -0.00442
F24 -0.00413 -0.00136 0.00748
F25 0.00410 0.03178 0.01389
F26 0.00068 0.00314 -0.00264
F27 -0.00292 -0.00275 0.00559
F28 0.00154 -0.00079 -0.00098
Fe1 -0.00158 -0.00375 0.00284
Fe2 0.00109 0.00346 -0.00287
Fe3 0.01867 0.01760 -0.02242
Fe4 0.00441 -0.00102 0.00605
Fe5 0.00059 -0.00010 0.00231
Fe6 0.00233 0.00042 0.00831
Fe7 0.07825 0.01931 -0.06046
Fe8 -0.00057 0.00007 -0.00186
Fe9 -0.00002 0.00002 0.00023
Fe10 -0.00099 0.00039 0.00714
Pd1 -0.00067 0.00035 0.00014
Pd2 0.00007 -0.00088 0.00007
Pd3 0.00019 -0.00075 0.00055
Pd4 -0.00020 0.00017 0.00057
Pd5 -0.00002 0.00081 0.00002
Pd6 -0.00010 -0.00016 0.00106
Pd7 0.00062 -0.00037 0.00051
Pd8 -0.00013 0.00006 0.00023

F4 moved by -0.01500 -0.00013 -0.00018
O1 0.00471 0.00148 0.00425
O2 -0.00416 -0.00131 -0.00530
O3 0.00400 0.00310 0.00906
O4 0.00183 -0.00558 0.00637
F1 0.00008 0.00257 -0.00154
F2 -0.00071 -0.00352 0.00352
F3 0.00047 0.00067 0.00485
F4 0.16026 0.05791 -0.08727
F5 0.00101 -0.00235 -0.00005
F6 0.00104 -0.00221 0.00050
F7 -0.00039 0.00401 0.00233
F8 -0.04690 0.00661 -0.01801
F9 0.00137 -0.00117 -0.00116
F10 -0.00110 0.00230 0.00023
F11 -0.00113 0.00215 -0.00033
F12 0.00083 -0.00213 0.00441
F13 0.00038 0.00066 0.00749
F14 -0.00034 0.00002 -0.00786
F15 -0.00155 0.00080 0.00100
F16 0.00454 -0.00234 0.00135
F17 -0.00129 0.00112 0.00135
F18 -0.00770 0.01528 0.00909
F19 0.00348 -0.00388 0.01033
F20 0.00411 0.00135 -0.00751
F21 -0.01149 -0.00005 0.00266
F22 -0.00008 -0.00247 0.00172
F23 -0.00086 0.00220 -0.00424
F24 -0.00429 -0.00144 0.00803
F25 -0.00401 -0.03506 -0.01202
F26 -0.00348 0.00084 0.00344
F27 -0.00351 -0.00336 0.00992
F28 0.00159 -0.00086 -0.00086
Fe1 -0.00108 -0.00339 0.00286
Fe2 0.00155 0.00367 -0.00293
Fe3 -0.02852 -0.01908 0.03032
Fe4 0.00313 0.00002 -0.01173
Fe5 0.00056 -0.00008 0.00181
Fe6 -0.00238 -0.00042 -0.00827
Fe7 -0.07026 -0.01548 0.05915
Fe8 -0.00058 0.00011 -0.00233
Fe9 0.00001 -0.00001 -0.00026
Fe10 0.00059 -0.00149 -0.01125
Pd1 0.00014 -0.00009 -0.00071
Pd2 -0.00011 0.00029 -0.00065
Pd3 -0.00014 0.00132 0.00005
Pd4 0.00072 -0.00041 0.00003
Pd5 -0.00067 0.00035 0.00000
Pd6 0.00019 0.00002 -0.00105
Pd7 0.00007 -0.00078 -0.00050
Pd8 0.00004 0.00008 -0.00022

F4 moved by 0.00718 0.01317 0.00018
O1 0.00415 0.00141 0.00520
O2 -0.00473 -0.00160 -0.00417
O3 0.00279 0.00337 0.00052
O4 -0.00611 -0.00206 -0.02143
F1 0.00008 0.00247 -0.00169
F2 0.00342 -0.00052 -0.00275
F3 0.00019 -0.00391 -0.00225
F4 -0.12744 -0.09613 0.07905
F5 0.00110 -0.00230 -0.00021
F6 0.00115 -0.00215 0.00035
F7 0.00040 -0.00035 -0.00413
F8 0.03166 -0.01195 0.00727
F9 0.00129 -0.00113 -0.00132
F10 -0.00101 0.00235 0.00009
F11 -0.00105 0.00221 -0.00047
F12 0.00086 -0.00221 0.00431
F13 -0.00332 0.00282 0.00132
F14 0.00777 0.01075 -0.00505
F15 -0.00158 0.00085 0.00088
F16 0.00032 0.00009 -0.00426
F17 -0.00137 0.00117 0.00120
F18 -0.00171 -0.00338 -0.00150
F19 -0.00570 0.00721 -0.01273
F20 0.00430 0.00144 -0.00799
F21 0.00532 0.00482 -0.00368
F22 -0.00008 -0.00257 0.00156
F23 -0.00084 0.00214 -0.00441
F24 -0.00415 -0.00139 0.00751
F25 0.01383 0.04683 0.01617
F26 0.00058 0.00308 -0.00253
F27 -0.00293 -0.00277 0.00565
F28 0.00153 -0.00079 -0.00096
Fe1 -0.00157 -0.00375 0.00282
Fe2 0.00113 0.00345 -0.00290
Fe3 0.02704 0.03227 -0.03177
Fe4 0.00438 -0.00098 0.00579
Fe5 0.00059 -0.00010 0.00228
Fe6 0.00351 -0.00424 0.00787
Fe7 0.04788 0.01524 -0.04120
Fe8 -0.00057 0.00007 -0.00189
Fe9 -0.00002 0.00002 0.00020
Fe10 -0.00090 0.00047 0.00680
Pd1 -0.00086 0.00081 0.00012
Pd2 0.00007 -0.00086 0.00006
Pd3 0.00027 -0.00089 0.00069
Pd4 -0.00019 0.00016 0.00056
Pd5 0.00003 0.00093 0.00015
Pd6 -0.00010 -0.00016 0.00102
Pd7 0.00061 -0.00038 0.00049
Pd8 -0.00002 0.00011 -0.00057

F4 moved by -0.00718 -0.01317 -0.00018
O1 0.00475 0.00151 0.00423
O2 -0.00417 -0.00133 -0.00529
O3 0.00398 0.00310 0.00895
O4 -0.00052 -0.00430 0.01209
F1 0.00008 0.00257 -0.00156
F2 -0.00033 -0.00354 0.00307
F3 0.00057 0.00050 0.00479
F4 0.13064 0.09538 -0.08061
F5 0.00101 -0.00235 -0.00008
F6 0.00103 -0.00221 0.00048
F7 -0.00039 0.00390 0.00229
F8 -0.02874 0.00848 -0.01595
F9 0.00137 -0.00117 -0.00119
F10 -0.00110 0.00230 0.00021
F11 -0.00113 0.00215 -0.00036
F12 0.00083 -0.00212 0.00437
F13 0.00032 0.00070 0.00740
F14 -0.00146 -0.00471 -0.01040
F15 -0.00155 0.00080 0.00097
F16 0.00421 -0.00233 0.00103
F17 -0.00129 0.00112 0.00132
F18 0.00081 0.00686 -0.00089
F19 0.00106 -0.00503 0.01587
F20 0.00412 0.00135 -0.00753
F21 -0.00830 -0.00073 0.00337
F22 -0.00008 -0.00247 0.00169
F23 -0.00086 0.00220 -0.00427
F24 -0.00427 -0.00141 0.00801
F25 -0.01386 -0.05087 -0.01460
F26 -0.00340 0.00090 0.00337
F27 -0.00350 -0.00335 0.00989
F28 0.00160 -0.00086 -0.00089
Fe1 -0.00108 -0.00339 0.00292
Fe2 0.00153 0.00368 -0.00286
Fe3 -0.03892 -0.03478 0.04117
Fe4 0.00315 -0.00002 -0.01158
Fe5 0.00056 -0.00009 0.00187
Fe6 -0.00352 0.00421 -0.00796
Fe7 -0.04333 -0.01348 0.04262
Fe8 -0.00058 0.00012 -0.00227
Fe9 0.00002 -0.00002 -0.00021
Fe10 0.00052 -0.00158 -0.01102
Pd1 0.00034 -0.00056 -0.00070
Pd2 -0.00011 0.00028 -0.00064
Pd3 -0.00023 0.00146 -0.00010
Pd4 0.00071 -0.00040 0.00004
Pd5 -0.00072 0.00023 -0.00013
Pd6 0.00018 0.00002 -0.00102
Pd7 0.00008 -0.00077 -0.00049
Pd8 -0.00007 0.00004 0.00056

F4 moved by 0.00144 0.00086 0.01491
O1 0.00515 0.00166 0.00420
O2 -0.00407 -0.00127 -0.00548
O3 0.00423 0.00305 0.01059
O4 -0.00440 -0.01186 0.01863
F1 0.00008 0.00259 -0.00151
F2 -0.00082 -0.00384 0.00428
F3 0.00058 0.00098 0.00567
F4 0.07071 0.03117 -0.09032
F5 0.00099 -0.00236 -0.00004
F6 0.00102 -0.00222 0.00052
F7 -0.00052 0.00480 0.00355
F8 -0.00574 0.00261 -0.01701
F9 0.00139 -0.00118 -0.00114
F10 -0.00112 0.00228 0.00025
F11 -0.00115 0.00214 -0.00032
F12 0.00083 -0.00210 0.00443
F13 0.00104 0.00026 0.00859
F14 0.00232 0.00495 -0.00762
F15 -0.00154 0.00079 0.00100
F16 0.00450 -0.00236 0.00247
F17 -0.00127 0.00111 0.00137
F18 -0.00788 0.00984 0.00339
F19 -0.00248 -0.00937 0.01825
F20 0.00408 0.00134 -0.00743
F21 -0.00279 0.00006 0.00235
F22 -0.00008 -0.00245 0.00174
F23 -0.00086 0.00221 -0.00423
F24 -0.00429 -0.00144 0.00807
F25 0.00131 -0.00819 -0.01182
F26 -0.00420 0.00042 0.00456
F27 -0.00362 -0.00346 0.01070
F28 0.00160 -0.00087 -0.00085
Fe1 -0.00099 -0.00332 0.00289
Fe2 0.00162 0.00373 -0.00287
Fe3 -0.02027 -0.01371 0.03428
Fe4 0.00293 0.00018 -0.01495
Fe5 0.00056 -0.00008 0.00174
Fe6 -0.00393 0.00305 -0.01102
Fe7 -0.03257 -0.00840 0.04776
Fe8 -0.00059 0.00012 -0.00241
Fe9 0.00002 -0.00002 -0.00034
Fe10 0.00053 -0.00165 -0.01507
Pd1 0.00075 -0.00106 -0.00148
Pd2 -0.00014 0.00051 -0.00078
Pd3 -0.00096 0.00249 -0.00064
Pd4 0.00089 -0.00051 -0.00007
Pd5 -0.00116 0.00013 -0.00131
Pd6 0.00024 0.00005 -0.00142
Pd7 -0.00003 -0.00085 -0.00068
Pd8 0.00010 0.00006 -0.00049

F4 moved by -0.00144 -0.00086 -0.01491
O1 0.00378 0.00127 0.00526
O2 -0.00485 -0.00165 -0.00398
O3 0.00255 0.00342 -0.00115
O4 -0.00247 0.00508 -0.02754
F1 0.00008 0.00245 -0.00174
F2 0.00392 -0.00021 -0.00398
F3 0.00018 -0.00440 -0.00315
F4 -0.06882 -0.03506 0.08949
F5 0.00112 -0.00229 -0.00026
F6 0.00116 -0.00213 0.00031
F7 0.00054 -0.00126 -0.00540
F8 0.00875 -0.00611 0.00821
F9 0.00127 -0.00111 -0.00138
F10 -0.00099 0.00236 0.00003
F11 -0.00104 0.00222 -0.00051
F12 0.00087 -0.00223 0.00426
F13 -0.00405 0.00326 0.00011
F14 0.00412 0.00125 -0.00791
F15 -0.00159 0.00086 0.00084
F16 0.00003 0.00012 -0.00571
F17 -0.00139 0.00118 0.00114
F18 0.00724 -0.00650 -0.00588
F19 -0.00194 0.01192 -0.01545
F20 0.00434 0.00146 -0.00811
F21 -0.00038 0.00400 -0.00263
F22 -0.00008 -0.00259 0.00151
F23 -0.00084 0.00212 -0.00446
F24 -0.00412 -0.00136 0.00745
F25 -0.00132 0.00470 0.01377
F26 0.00139 0.00356 -0.00373
F27 -0.00281 -0.00265 0.00483
F28 0.00153 -0.00078 -0.00100
Fe1 -0.00166 -0.00381 0.00288
Fe2 0.00103 0.00340 -0.00288
Fe3 0.01198 0.01404 -0.02842
Fe4 0.00461 -0.00118 0.00920
Fe5 0.00059 -0.00011 0.00243
Fe6 0.00399 -0.00307 0.01096
Fe7 0.03449 0.00999 -0.04378
Fe8 -0.00056 0.00007 -0.00174
Fe9 -0.00002 0.00002 0.00035
Fe10 -0.00091 0.00054 0.01090
Pd1 -0.00126 0.00128 0.00088
Pd2 0.00011 -0.00109 0.00019
Pd3 0.00098 -0.00188 0.00122
Pd4 -0.00037 0.00027 0.00066
Pd5 0.00046 0.00102 0.00130
Pd6 -0.00015 -0.00020 0.00143
Pd7 0.00072 -0.00030 0.00069
Pd8 -0.00019 0.00008 0.00050

F7 moved by 0.01500 0.00013 0.00018
O1 0.00442 0.00145 0.00480
O2 -0.00449 -0.00138 -0.00476
O3 0.00247 0.00465 0.00576
O4 -0.00349 -0.00322 -0.00536
F1 0.00008 0.00250 -0.00165
F2 0.00762 -0.00774 -0.00852
F3 0.00555 -0.00169 0.00166
F4 0.00175 -0.00179 -0.00091
F5 0.00107 -0.00231 -0.00016
F6 0.00110 -0.00217 0.00039
F7 -0.04010 0.01166 0.02274
F8 0.00120 -0.00160 -0.00484
F9 0.00132 -0.00114 -0.00128
F10 -0.00104 0.00233 0.00013
F11 -0.00107 0.00219 -0.00043
F12 0.00085 -0.00218 0.00432
F13 0.00366 -0.01082 0.00810
F14 0.00326 0.00310 -0.00809
F15 -0.00158 0.00084 0.00090
F16 0.00494 0.00294 0.00562
F17 -0.00134 0.00115 0.00124
F18 0.00001 0.00144 -0.00187
F19 -0.00248 0.00156 0.00078
F20 0.00422 0.00144 -0.00782
F21 -0.00122 0.00202 -0.00054
F22 -0.00008 -0.00254 0.00161
F23 -0.00084 0.00215 -0.00435
F24 -0.00420 -0.00139 0.00771
F25 0.00002 -0.00214 0.00044
F26 0.00300 0.01607 0.00028
F27 0.00343 -0.00380 -0.00586
F28 0.00156 -0.00082 -0.00094
Fe1 -0.00140 -0.00360 0.00290
Fe2 0.00128 0.00353 -0.00287
Fe3 -0.00367 0.00041 0.00422
Fe4 0.01311 -0.01646 -0.02130
Fe5 0.00058 -0.00010 0.00214
Fe6 -0.00551 -0.00106 0.00197
Fe7 0.00027 0.00068 0.00367
Fe8 -0.00057 0.00009 -0.00201
Fe9 0.00000 0.00000 0.00007
Fe10 0.00642 0.00616 0.00069
Pd1 -0.00033 0.00016 -0.00024
Pd2 -0.00019 -0.00029 -0.00051
Pd3 0.00003 0.00020 0.00036
Pd4 0.00062 -0.00026 0.00019
Pd5 -0.00031 0.00061 0.00009
Pd6 -0.00002 -0.00029 0.00143
Pd7 0.00014 -0.00063 -0.00007
Pd8 -0.00007 0.00006 0.00018

F7 moved by -0.01500 -0.00013 -0.00018
O1 0.00450 0.00148 0.00466
O2 -0.00442 -0.00154 -0.00473
O3 0.00434 0.00182 0.00374
O4 -0.00329 -0.00326 -0.00406
F1 0.00008 0.00253 -0.00160
F2 -0.00455 0.00383 0.00896
F3 -0.00477 -0.00188 0.00094
F4 0.00105 -0.00220 0.00009
F5 0.00104 -0.00233 -0.00013
F6 0.00108 -0.00219 0.00043
F7 0.04078 -0.00797 -0.02493
F8 0.00181 -0.00194 -0.00385
F9 0.00134 -0.00115 -0.00124
F10 -0.00107 0.00231 0.00017
F11 -0.00111 0.00217 -0.00040
F12 0.00085 -0.00216 0.00436
F13 -0.00663 0.01443 0.00055
F14 0.00318 0.00302 -0.00742
F15 -0.00155 0.00081 0.00095
F16 -0.00047 -0.00511 -0.00880
F17 -0.00132 0.00114 0.00128
F18 -0.00078 0.00199 -0.00065
F19 -0.00204 0.00067 0.00248
F20 0.00420 0.00136 -0.00771
F21 -0.00189 0.00204 0.00026
F22 -0.00008 -0.00250 0.00165
F23 -0.00086 0.00219 -0.00434
F24 -0.00424 -0.00141 0.00781
F25 -0.00004 -0.00138 0.00143
F26 -0.00574 -0.01204 0.00053
F27 -0.00983 -0.00233 0.02112
F28 0.00157 -0.00083 -0.00091
Fe1 -0.00126 -0.00354 0.00285
Fe2 0.00137 0.00360 -0.00288
Fe3 -0.00387 0.00059 0.00148
Fe4 -0.00617 0.01599 0.01618
Fe5 0.00057 -0.00009 0.00202
Fe6 0.00553 0.00104 -0.00204
Fe7 0.00012 0.00042 0.00047
Fe8 -0.00058 0.00010 -0.00215
Fe9 0.00000 0.00000 -0.00006
Fe10 -0.00701 -0.00810 -0.00511
Pd1 -0.00019 0.00007 -0.00034
Pd2 0.00015 -0.00029 -0.00008
Pd3 0.00000 0.00037 0.00024
Pd4 -0.00011 0.00002 0.00040
Pd5 -0.00039 0.00055 -0.00008
Pd6 0.00010 0.00015 -0.00142
Pd7 0.00055 -0.00053 0.00007
Pd8 -0.00002 0.00009 -0.00017

F7 moved by 0.00718 0.01317 0.00018
O1 0.00471 0.00158 0.00419
O2 -0.00436 -0.00150 -0.00525
O3 0.00643 0.00438 0.01234
O4 -0.00283 -0.00336 -0.00081
F1 0.00008 0.00255 -0.00158
F2 -0.00750 -0.00257 0.00625
F3 0.00141 0.00737 0.00256
F4 -0.00044 -0.00298 0.00230
F5 0.00103 -0.00234 -0.00011
F6 0.00107 -0.00219 0.00045
F7 -0.00821 -0.17613 -0.08226
F8 0.00319 -0.00274 -0.00153
F9 0.00135 -0.00116 -0.00122
F10 -0.00109 0.00231 0.00019
F11 -0.00112 0.00217 -0.00037
F12 0.00084 -0.00216 0.00439
F13 -0.02198 0.02033 -0.01061
F14 0.00295 0.00278 -0.00581
F15 -0.00155 0.00080 0.00095
F16 0.01298 0.00093 0.01362
F17 -0.00131 0.00113 0.00130
F18 -0.00011 0.00381 0.00223
F19 -0.00024 -0.00005 0.00373
F20 0.00414 0.00138 -0.00748
F21 -0.00344 0.00059 0.00259
F22 -0.00008 -0.00249 0.00167
F23 -0.00086 0.00219 -0.00432
F24 -0.00429 -0.00144 0.00796
F25 -0.00039 0.00019 0.00388
F26 0.02985 0.04150 -0.01025
F27 -0.00434 -0.00718 0.00389
F28 0.00157 -0.00084 -0.00090
Fe1 -0.00113 -0.00343 0.00293
Fe2 0.00155 0.00374 -0.00278
Fe3 -0.00435 0.00094 -0.00519
Fe4 -0.00305 0.03268 0.04180
Fe5 0.00057 -0.00008 0.00196
Fe6 -0.00396 0.00501 -0.00692
Fe7 0.00099 -0.00061 -0.00602
Fe8 -0.00058 0.00010 -0.00220
Fe9 0.00001 -0.00001 -0.00012
Fe10 0.00190 0.07467 0.03699
Pd1 0.00015 -0.00014 -0.00054
Pd2 0.00024 0.00040 -0.00073
Pd3 -0.00006 0.00081 -0.00003
Pd4 0.00073 -0.00042 0.00001
Pd5 -0.00059 0.00039 -0.00045
Pd6 -0.00010 -0.00025 0.00051
Pd7 0.00013 -0.00082 -0.00028
Pd8 0.00009 0.00015 -0.00094

F7 moved by -0.00718 -0.01317 -0.00018
O1 0.00420 0.00134 0.00528
O2 -0.00455 -0.00142 -0.00422
O3 0.00031 0.00209 -0.00297
O4 -0.00394 -0.00312 -0.00862
F1 0.00008 0.00249 -0.00167
F2 0.01052 -0.00164 -0.00596
F3 -0.00073 -0.01057 0.00002
F4 0.00324 -0.00101 -0.00311
F5 0.00108 -0.00231 -0.00019
F6 0.00111 -0.00217 0.00038
F7 0.00780 0.17393 0.07990
F8 -0.00017 -0.00080 -0.00715
F9 0.00131 -0.00113 -0.00131
F10 -0.00103 0.00234 0.00010
F11 -0.00106 0.00219 -0.00046
F12 0.00086 -0.00218 0.00430
F13 0.01875 -0.01671 0.01911
F14 0.00348 0.00332 -0.00970
F15 -0.00158 0.00085 0.00089
F16 -0.00826 -0.00322 -0.01649
F17 -0.00135 0.00116 0.00121
F18 -0.00065 -0.00037 -0.00472
F19 -0.00426 0.00228 -0.00046
F20 0.00427 0.00141 -0.00807
F21 0.00032 0.00346 -0.00286
F22 -0.00008 -0.00254 0.00158
F23 -0.00084 0.00215 -0.00438
F24 -0.00413 -0.00136 0.00755
F25 0.00037 -0.00371 -0.00200
F26 -0.03262 -0.03793 0.01081
F27 -0.00223 0.00110 0.01188
F28 0.00157 -0.00081 -0.00095
Fe1 -0.00152 -0.00370 0.00284
Fe2 0.00111 0.00340 -0.00296
Fe3 -0.00319 0.00006 0.01086
Fe4 0.01163 -0.03572 -0.05022
Fe5 0.00058 -0.00011 0.00221
Fe6 0.00389 -0.00496 0.00687
Fe7 -0.00060 0.00170 0.01011
Fe8 -0.00057 0.00010 -0.00194
Fe9 -0.00001 0.00001 0.00014
Fe10 -0.00252 -0.06775 -0.03804
Pd1 -0.00067 0.00038 -0.00005
Pd2 -0.00027 -0.00098 0.00015
Pd3 0.00010 -0.00023 0.00061
Pd4 -0.00021 0.00019 0.00059
Pd5 -0.00010 0.00076 0.00045
Pd6 0.00019 0.00011 -0.00055
Pd7 0.00056 -0.00034 0.00029
Pd8 -0.00017 -0.00001 0.00093

F7 moved by 0.00144 0.00086 0.01491
O1 0.00493 0.00169 0.00377
O2 -0.00404 -0.00131 -0.00569
O3 0.00646 0.00514 0.01378
O4 -0.00239 -0.00347 0.00239
F1 0.00008 0.00259 -0.00151
F2 -0.00957 0.00445 0.00791
F3 0.00093 0.00009 0.00112
F4 -0.00198 -0.00392 0.00462
F5 0.00099 -0.00236 -0.00004
F6 0.00104 -0.00222 0.00051
F7 0.02193 -0.11085 -0.13285
F8 0.00458 -0.00358 0.00076
F9 0.00139 -0.00118 -0.00114
F10 -0.00112 0.00228 0.00026
F11 -0.00115 0.00214 -0.00033
F12 0.00084 -0.00213 0.00446
F13 -0.00986 0.00337 -0.00926
F14 0.00273 0.00257 -0.00421
F15 -0.00154 0.00078 0.00100
F16 0.01450 0.00657 0.01336
F17 -0.00127 0.00111 0.00138
F18 -0.00019 0.00469 0.00409
F19 -0.00018 -0.00056 0.00709
F20 0.00410 0.00130 -0.00730
F21 -0.00413 0.00022 0.00447
F22 -0.00008 -0.00245 0.00174
F23 -0.00087 0.00222 -0.00424
F24 -0.00437 -0.00148 0.00815
F25 -0.00061 0.00191 0.00633
F26 0.01379 0.01597 -0.01485
F27 -0.01750 -0.00349 0.02177
F28 0.00159 -0.00086 -0.00085
Fe1 -0.00091 -0.00326 0.00291
Fe2 0.00173 0.00386 -0.00280
Fe3 -0.00477 0.00133 -0.01170
Fe4 -0.01456 0.05621 0.08424
Fe5 0.00056 -0.00008 0.00174
Fe6 -0.00184 0.00473 -0.01190
Fe7 0.00082 -0.00058 -0.01392
Fe8 -0.00059 0.00011 -0.00242
Fe9 0.00002 -0.00002 -0.00034
Fe10 -0.00008 0.01775 0.03491
Pd1 0.00049 -0.00035 -0.00074
Pd2 0.00007 0.00062 -0.00103
Pd3 -0.00013 0.00125 -0.00029
Pd4 0.00096 -0.00049 -0.00010
Pd5 -0.00080 0.00025 -0.00083
Pd6 0.00001 0.00017 -0.00218
Pd7 -0.00020 -0.00095 -0.00051
Pd8 0.00019 0.00022 -0.00171

F7 moved by -0.00144 -0.00086 -0.01491
O1 0.00399 0.00124 0.00567
O2 -0.00486 -0.00161 -0.00380
O3 0.00025 0.00126 -0.00446
O4 -0.00439 -0.00301 -0.01179
F1 0.00008 0.00245 -0.00174
F2 0.01248 -0.00834 -0.00756
F3 -0.00016 -0.00353 0.00134
F4 0.00480 -0.00005 -0.00545
F5 0.00112 -0.00229 -0.00025
F6 0.00114 -0.00214 0.00032
F7 -0.02395 0.11870 0.13527
F8 -0.00158 0.00005 -0.00946
F9 0.00127 -0.00112 -0.00137
F10 -0.00099 0.00236 0.00003
F11 -0.00104 0.00222 -0.00050
F12 0.00086 -0.00221 0.00421
F13 0.00704 -0.00001 0.01816
F14 0.00370 0.00354 -0.01129
F15 -0.00159 0.00087 0.00085
F16 -0.00965 -0.00851 -0.01622
F17 -0.00139 0.00118 0.00114
F18 -0.00057 -0.00128 -0.00661
F19 -0.00436 0.00280 -0.00385
F20 0.00432 0.00150 -0.00824
F21 0.00104 0.00384 -0.00478
F22 -0.00008 -0.00259 0.00151
F23 -0.00083 0.00212 -0.00444
F24 -0.00406 -0.00133 0.00735
F25 0.00060 -0.00545 -0.00447
F26 -0.01670 -0.01208 0.01580
F27 0.01147 -0.00259 -0.00648
F28 0.00155 -0.00079 -0.00101
Fe1 -0.00174 -0.00387 0.00284
Fe2 0.00091 0.00325 -0.00296
Fe3 -0.00276 -0.00033 0.01744
Fe4 0.02366 -0.06290 -0.09470
Fe5 0.00059 -0.00011 0.00242
Fe6 0.00180 -0.00467 0.01200
Fe7 -0.00044 0.00169 0.01810
Fe8 -0.00056 0.00008 -0.00173
Fe9 -0.00002 0.00002 0.00035
Fe10 -0.00037 -0.01769 -0.03904
Pd1 -0.00102 0.00059 0.00018
Pd2 -0.00011 -0.00121 0.00043
Pd3 0.00017 -0.00067 0.00090
Pd4 -0.00046 0.00026 0.00068
Pd5 0.00011 0.00091 0.00085
Pd6 0.00008 -0.00031 0.00217
Pd7 0.00091 -0.00020 0.00050
Pd8 -0.00028 -0.00008 0.00174

F8 moved by 0.01500 0.00013 0.00018
O1 0.00434 0.00136 0.00401
O2 -0.00418 -0.00133 -0.00527
O3 0.00396 0.00311 0.00878
O4 0.00139 -0.00288 0.00271
F1 0.00008 0.00255 -0.00158
F2 -0.00047 -0.00336 0.00322
F3 0.00051 0.00041 0.00452
F4 0.04993 0.00621 -0.01309
F5 0.00102 -0.00234 -0.00010
F6 0.00106 -0.00220 0.00046
F7 -0.00036 0.00387 0.00213
F8 -0.14488 0.07857 -0.07950
F9 0.00136 -0.00116 -0.00121
F10 -0.00109 0.00230 0.00019
F11 -0.00112 0.00216 -0.00038
F12 0.00084 -0.00215 0.00437
F13 0.00026 0.00073 0.00729
F14 -0.00114 -0.00177 -0.00776
F15 -0.00156 0.00081 0.00095
F16 0.00424 -0.00213 0.00130
F17 -0.00130 0.00113 0.00131
F18 0.00055 0.01111 0.00745
F19 0.00344 -0.00225 0.00683
F20 0.00412 0.00136 -0.00755
F21 -0.00664 0.00107 0.00061
F22 -0.00008 -0.00248 0.00167
F23 -0.00086 0.00219 -0.00429
F24 -0.00431 -0.00139 0.00803
F25 0.00542 -0.02779 -0.00677
F26 -0.00334 0.00091 0.00327
F27 -0.00349 -0.00333 0.00978
F28 0.00158 -0.00084 -0.00089
Fe1 -0.00109 -0.00340 0.00296
Fe2 0.00156 0.00363 -0.00283
Fe3 0.06158 -0.05810 0.03816
Fe4 0.00316 -0.00002 -0.01119
Fe5 0.00057 -0.00009 0.00193
Fe6 -0.00175 0.00006 -0.00800
Fe7 0.02619 -0.00365 0.04249
Fe8 -0.00058 0.00011 -0.00222
Fe9 0.00001 -0.00001 -0.00015
Fe10 0.00046 -0.00137 -0.01085
Pd1 0.00049 0.00004 0.00063
Pd2 -0.00011 0.00026 -0.00061
Pd3 0.00010 0.00091 0.00014
Pd4 0.00069 -0.00039 0.00006
Pd5 -0.00072 0.00048 0.00022
Pd6 0.00018 0.00001 -0.00096
Pd7 0.00009 -0.00077 -0.00046
Pd8 -0.00013 -0.00013 0.00025

F8 moved by -0.01500 -0.00013 -0.00018
O1 0.00457 0.00156 0.00542
O2 -0.00473 -0.00159 -0.00415
O3 0.00282 0.00337 0.00065
O4 -0.00804 -0.00361 -0.01190
F1 0.00008 0.00248 -0.00168
F2 0.00356 -0.00070 -0.00291
F3 0.00025 -0.00383 -0.00199
F4 -0.04704 -0.01020 0.01202
F5 0.00109 -0.00231 -0.00020
F6 0.00113 -0.00216 0.00036
F7 0.00037 -0.00033 -0.00399
F8 0.14495 -0.07794 0.07239
F9 0.00130 -0.00113 -0.00132
F10 -0.00102 0.00234 0.00009
F11 -0.00107 0.00220 -0.00045
F12 0.00085 -0.00219 0.00430
F13 -0.00326 0.00280 0.00141
F14 0.00744 0.00802 -0.00783
F15 -0.00157 0.00084 0.00089
F16 0.00029 -0.00011 -0.00453
F17 -0.00136 0.00116 0.00120
F18 -0.00121 -0.00775 -0.00994
F19 -0.00804 0.00453 -0.00363
F20 0.00429 0.00144 -0.00797
F21 0.00354 0.00291 -0.00072
F22 -0.00008 -0.00255 0.00157
F23 -0.00084 0.00215 -0.00440
F24 -0.00411 -0.00141 0.00747
F25 -0.00536 0.02431 0.00856
F26 0.00053 0.00307 -0.00243
F27 -0.00294 -0.00277 0.00574
F28 0.00156 -0.00081 -0.00097
Fe1 -0.00155 -0.00374 0.00282
Fe2 0.00109 0.00350 -0.00289
Fe3 -0.06436 0.05390 -0.03043
Fe4 0.00436 -0.00099 0.00540
Fe5 0.00058 -0.00010 0.00225
Fe6 0.00182 -0.00005 0.00794
Fe7 -0.02786 0.00572 -0.04179
Fe8 -0.00056 0.00008 -0.00192
Fe9 -0.00001 0.00001 0.00017
Fe10 -0.00084 0.00027 0.00665
Pd1 -0.00101 0.00019 -0.00124
Pd2 0.00007 -0.00083 0.00003
Pd3 -0.00006 -0.00031 0.00042
Pd4 -0.00017 0.00015 0.00054
Pd5 0.00002 0.00067 -0.00023
Pd6 -0.00009 -0.00016 0.00097
Pd7 0.00060 -0.00039 0.00046
Pd8 0.00004 0.00027 -0.00024

F8 moved by 0.00718 0.01317 0.00018
O1 0.00447 0.00139 0.00467
O2 -0.00446 -0.00147 -0.00473
O3 0.00338 0.00324 0.00465
O4 -0.00306 -0.00416 -0.00546
F1 0.00008 0.00252 -0.00165
F2 0.00136 -0.00208 0.00035
F3 0.00056 -0.00164 0.00110
F4 0.01739 -0.00427 -0.00163
F5 0.00106 -0.00232 -0.00016
F6 0.00110 -0.00217 0.00039
F7 0.00001 0.00175 -0.00098
F8 0.00019 -0.05640 -0.00258
F9 0.00133 -0.00114 -0.00128
F10 -0.00105 0.00232 0.00013
F11 -0.00109 0.00218 -0.00043
F12 0.00086 -0.00218 0.00434
F13 -0.00153 0.00178 0.00431
F14 0.00109 0.01660 -0.01703
F15 -0.00157 0.00083 0.00091
F16 0.00256 -0.00093 -0.00149
F17 -0.00133 0.00115 0.00124
F18 0.00314 0.00783 0.00903
F19 -0.00167 0.00125 0.00189
F20 0.00421 0.00140 -0.00778
F21 -0.00086 0.00349 -0.00766
F22 -0.00008 -0.00252 0.00161
F23 -0.00085 0.00216 -0.00436
F24 -0.00416 -0.00143 0.00768
F25 -0.00873 0.01025 -0.00171
F26 -0.00137 0.00200 0.00037
F27 -0.00321 -0.00305 0.00773
F28 0.00156 -0.00082 -0.00095
Fe1 -0.00133 -0.00357 0.00293
Fe2 0.00125 0.00359 -0.00283
Fe3 -0.02332 0.02427 -0.00512
Fe4 0.00378 -0.00050 -0.00271
Fe5 0.00057 -0.00010 0.00213
Fe6 -0.00158 -0.00375 -0.00034
Fe7 0.01254 0.00483 0.01748
Fe8 -0.00058 0.00008 -0.00203
Fe9 0.00000 0.00000 0.00005
Fe10 -0.00016 -0.00041 -0.00190
Pd1 -0.00044 0.00007 -0.00013
Pd2 -0.00002 -0.00030 -0.00029
Pd3 0.00008 0.00035 0.00028
Pd4 0.00025 -0.00011 0.00030
Pd5 -0.00040 0.00055 0.00010
Pd6 0.00004 -0.00007 0.00002
Pd7 0.00035 -0.00057 0.00001
Pd8 -0.00036 0.00010 0.00151

F8 moved by -0.00718 -0.01317 -0.00018
O1 0.00444 0.00153 0.00479
O2 -0.00446 -0.00146 -0.00469
O3 0.00341 0.00324 0.00478
O4 -0.00374 -0.00233 -0.00403
F1 0.00008 0.00253 -0.00160
F2 0.00174 -0.00198 -0.00006
F3 0.00021 -0.00179 0.00142
F4 -0.01453 0.00028 0.00074
F5 0.00105 -0.00233 -0.00012
F6 0.00108 -0.00219 0.00044
F7 0.00001 0.00178 -0.00088
F8 0.00245 0.05227 -0.00651
F9 0.00134 -0.00115 -0.00124
F10 -0.00106 0.00232 0.00017
F11 -0.00110 0.00217 -0.00040
F12 0.00083 -0.00215 0.00434
F13 -0.00148 0.00176 0.00439
F14 0.00548 -0.01079 0.00177
F15 -0.00156 0.00082 0.00094
F16 0.00196 -0.00130 -0.00176
F17 -0.00132 0.00114 0.00128
F18 -0.00396 -0.00447 -0.01179
F19 -0.00281 0.00096 0.00140
F20 0.00421 0.00140 -0.00774
F21 -0.00229 0.00051 0.00735
F22 -0.00008 -0.00251 0.00165
F23 -0.00085 0.00218 -0.00433
F24 -0.00426 -0.00137 0.00783
F25 0.00856 -0.01368 0.00347
F26 -0.00144 0.00198 0.00046
F27 -0.00322 -0.00306 0.00780
F28 0.00158 -0.00084 -0.00090
Fe1 -0.00132 -0.00357 0.00283
Fe2 0.00140 0.00355 -0.00292
Fe3 0.01570 -0.02250 0.01083
Fe4 0.00376 -0.00050 -0.00304
Fe5 0.00057 -0.00009 0.00202
Fe6 0.00157 0.00379 0.00036
Fe7 -0.01161 -0.00356 -0.01268
Fe8 -0.00057 0.00011 -0.00213
Fe9 0.00000 0.00000 -0.00006
Fe10 -0.00023 -0.00069 -0.00228
Pd1 -0.00010 0.00017 -0.00049
Pd2 -0.00002 -0.00027 -0.00030
Pd3 -0.00004 0.00022 0.00029
Pd4 0.00027 -0.00013 0.00029
Pd5 -0.00029 0.00061 -0.00011
Pd6 0.00005 -0.00007 -0.00003
Pd7 0.00034 -0.00058 -0.00001
Pd8 0.00028 0.00004 -0.00155

F8 moved by 0.00144 0.00086 0.01491
O1 0.00500 0.00181 0.00373
O2 -0.00399 -0.00123 -0.00559
O3 0.00435 0.00302 0.01154
O4 -0.00113 -0.00434 -0.00266
F1 0.00008 0.00261 -0.00148
F2 -0.00172 -0.00403 0.00511
F3 0.00018 0.00177 0.00686
F4 0.01924 0.00416 -0.01545
F5 0.00097 -0.00238 0.00000
F6 0.00105 -0.00222 0.00051
F7 -0.00059 0.00532 0.00422
F8 -0.07974 0.04333 -0.12506
F9 0.00141 -0.00119 -0.00111
F10 -0.00115 0.00227 0.00029
F11 -0.00117 0.00213 -0.00029
F12 0.00086 -0.00214 0.00454
F13 0.00147 0.00002 0.00931
F14 0.00411 -0.00791 -0.00726
F15 -0.00152 0.00077 0.00104
F16 0.00552 -0.00320 0.00343
F17 -0.00125 0.00110 0.00142
F18 0.00478 0.01497 0.01119
F19 0.00275 -0.00234 0.00711
F20 0.00406 0.00133 -0.00736
F21 -0.00930 -0.00732 0.01776
F22 -0.00009 -0.00242 0.00178
F23 -0.00086 0.00224 -0.00419
F24 -0.00433 -0.00139 0.00804
F25 0.00385 -0.02144 -0.01263
F26 -0.00469 0.00016 0.00522
F27 -0.00368 -0.00353 0.01117
F28 0.00159 -0.00086 -0.00082
Fe1 -0.00093 -0.00329 0.00284
Fe2 0.00172 0.00386 -0.00284
Fe3 0.00803 -0.01356 0.03798
Fe4 0.00276 0.00033 -0.01685
Fe5 0.00055 -0.00008 0.00163
Fe6 0.00120 0.00269 -0.01384
Fe7 0.03965 -0.00729 0.08287
Fe8 -0.00060 0.00009 -0.00255
Fe9 0.00003 -0.00003 -0.00045
Fe10 0.00087 -0.00204 -0.01695
Pd1 0.00055 -0.00013 0.00157
Pd2 -0.00016 0.00064 -0.00086
Pd3 0.00008 0.00088 0.00037
Pd4 0.00099 -0.00058 -0.00013
Pd5 -0.00101 0.00021 -0.00010
Pd6 0.00027 0.00008 -0.00166
Pd7 -0.00009 -0.00090 -0.00080
Pd8 0.00004 0.00003 -0.00060

F8 moved by -0.00144 -0.00086 -0.01491
O1 0.00390 0.00111 0.00573
O2 -0.00491 -0.00169 -0.00385
O3 0.00241 0.00346 -0.00217
O4 -0.00560 -0.00218 -0.00685
F1 0.00008 0.00242 -0.00178
F2 0.00484 -0.00002 -0.00484
F3 0.00059 -0.00521 -0.00437
F4 -0.01674 -0.00821 0.01485
F5 0.00115 -0.00227 -0.00029
F6 0.00114 -0.00214 0.00032
F7 0.00061 -0.00180 -0.00610
F8 0.08792 -0.04841 0.12290
F9 0.00125 -0.00110 -0.00142
F10 -0.00097 0.00238 -0.00001
F11 -0.00101 0.00223 -0.00055
F12 0.00084 -0.00220 0.00414
F13 -0.00450 0.00352 -0.00063
F14 0.00231 0.01397 -0.00841
F15 -0.00161 0.00088 0.00081
F16 -0.00102 0.00098 -0.00670
F17 -0.00141 0.00119 0.00110
F18 -0.00569 -0.01191 -0.01397
F19 -0.00734 0.00461 -0.00393
F20 0.00437 0.00148 -0.00817
F21 0.00642 0.01164 -0.01858
F22 -0.00007 -0.00261 0.00147
F23 -0.00084 0.00210 -0.00450
F24 -0.00409 -0.00142 0.00749
F25 -0.00386 0.01807 0.01468
F26 0.00190 0.00383 -0.00442
F27 -0.00275 -0.00258 0.00433
F28 0.00154 -0.00079 -0.00103
Fe1 -0.00172 -0.00385 0.00294
Fe2 0.00094 0.00328 -0.00292
Fe3 -0.01521 0.01432 -0.03239
Fe4 0.00478 -0.00134 0.01119
Fe5 0.00059 -0.00012 0.00254
Fe6 -0.00122 -0.00273 0.01388
Fe7 -0.04452 0.01026 -0.08455
Fe8 -0.00054 0.00010 -0.00159
Fe9 -0.00003 0.00003 0.00046
Fe10 -0.00126 0.00095 0.01286
Pd1 -0.00107 0.00037 -0.00212
Pd2 0.00013 -0.00123 0.00028
Pd3 -0.00004 -0.00030 0.00022
Pd4 -0.00048 0.00034 0.00073
Pd5 0.00031 0.00094 0.00011
Pd6 -0.00019 -0.00022 0.00168
Pd7 0.00079 -0.00025 0.00081
Pd8 -0.00013 0.00011 0.00063

F14 moved by 0.01500 0.00013 0.00018
O1 0.00439 0.00134 0.00411
O2 -0.00449 -0.00150 -0.00485
O3 0.00329 0.00324 0.00420
O4 0.01627 0.00711 0.01536
F1 0.00008 0.00244 -0.00177
F2 0.00173 -0.00187 -0.00020
F3 0.00037 -0.00195 0.00084
F4 0.00496 0.00150 -0.00183
F5 0.00113 -0.00228 -0.00029
F6 0.00113 -0.00213 0.00033
F7 0.00006 0.00147 -0.00136
F8 -0.00285 -0.00197 -0.00306
F9 0.00126 -0.00111 -0.00140
F10 -0.00099 0.00237 0.00002
F11 -0.00101 0.00223 -0.00055
F12 0.00085 -0.00220 0.00430
F13 -0.00176 0.00191 0.00394
F14 -0.10070 -0.07257 0.03313
F15 -0.00164 0.00088 0.00078
F16 0.00213 -0.00098 -0.00207
F17 -0.00139 0.00118 0.00111
F18 -0.00021 0.00090 -0.00078
F19 -0.00294 0.00125 0.00082
F20 0.00424 0.00141 -0.00788
F21 -0.00074 0.00200 -0.00063
F22 -0.00008 -0.00260 0.00148
F23 -0.00084 0.00208 -0.00448
F24 -0.00599 -0.00106 0.00695
F25 0.00669 -0.00654 -0.01399
F26 -0.00113 0.00215 0.00001
F27 -0.00318 -0.00302 0.00747
F28 0.00153 -0.00076 -0.00107
Fe1 -0.00137 -0.00356 0.00323
Fe2 0.00077 0.00338 -0.00273
Fe3 0.06977 0.06310 -0.04547
Fe4 0.00384 -0.00057 -0.00170
Fe5 0.00059 -0.00013 0.00250
Fe6 0.00008 -0.00061 0.00063
Fe7 -0.00074 0.00601 0.00248
Fe8 -0.00055 0.00002 -0.00168
Fe9 -0.00002 0.00003 0.00043
Fe10 -0.00023 -0.00046 -0.00078
Pd1 0.00116 0.00071 -0.00046
Pd2 0.00000 -0.00038 -0.00024
Pd3 0.00215 0.00178 0.00123
Pd4 0.00018 -0.00007 0.00035
Pd5 -0.00214 -0.00102 -0.00137
Pd6 0.00002 -0.00009 0.00018
Pd7 0.00039 -0.00054 0.00009
Pd8 0.00593 -0.00053 0.00468

F14 moved by -0.01500 -0.00013 -0.00018
O1 0.00451 0.00157 0.00534
O2 -0.00442 -0.00143 -0.00465
O3 0.00348 0.00323 0.00527
O4 -0.02271 -0.01327 -0.02437
F1 0.00008 0.00260 -0.00149
F2 0.00137 -0.00218 0.00049
F3 0.00039 -0.00148 0.00168
F4 -0.00209 -0.00542 0.00101
F5 0.00098 -0.00237 -0.00001
F6 0.00105 -0.00223 0.00050
F7 -0.00004 0.00206 -0.00050
F8 0.00583 -0.00169 -0.00555
F9 0.00140 -0.00118 -0.00112
F10 -0.00112 0.00228 0.00027
F11 -0.00117 0.00213 -0.00029
F12 0.00085 -0.00213 0.00439
F13 -0.00126 0.00162 0.00476
F14 0.10305 0.07358 -0.04543
F15 -0.00150 0.00077 0.00106
F16 0.00239 -0.00126 -0.00119
F17 -0.00127 0.00111 0.00140
F18 -0.00055 0.00251 -0.00174
F19 -0.00159 0.00099 0.00242
F20 0.00419 0.00139 -0.00765
F21 -0.00235 0.00206 0.00033
F22 -0.00008 -0.00244 0.00177
F23 -0.00085 0.00226 -0.00422
F24 -0.00241 -0.00173 0.00863
F25 -0.00666 0.00292 0.01556
F26 -0.00168 0.00184 0.00082
F27 -0.00326 -0.00310 0.00805
F28 0.00160 -0.00089 -0.00078
Fe1 -0.00129 -0.00357 0.00255
Fe2 0.00189 0.00376 -0.00302
Fe3 -0.07360 -0.05712 0.04809
Fe4 0.00370 -0.00043 -0.00403
Fe5 0.00056 -0.00007 0.00168
Fe6 -0.00008 0.00060 -0.00061
Fe7 0.00112 -0.00489 0.00165
Fe8 -0.00060 0.00017 -0.00246
Fe9 0.00002 -0.00003 -0.00041
Fe10 -0.00015 -0.00064 -0.00337
Pd1 -0.00164 -0.00051 -0.00018
Pd2 -0.00003 -0.00019 -0.00036
Pd3 -0.00207 -0.00114 -0.00064
Pd4 0.00034 -0.00017 0.00024
Pd5 0.00142 0.00214 0.00132
Pd6 0.00007 -0.00006 -0.00018
Pd7 0.00030 -0.00061 -0.00009
Pd8 -0.00612 0.00065 -0.00493

F14 moved by 0.00718 0.01317 0.00018
O1 0.00415 0.00175 0.00394
O2 -0.00451 -0.00151 -0.00483
O3 0.00325 0.00325 0.00395
O4 0.01828 0.00545 0.01785
F1 0.00009 0.00243 -0.00178
F2 0.00188 -0.00180 -0.00041
F3 0.00039 -0.00209 0.00062
F4 0.00569 0.00599 -0.00015
F5 0.00115 -0.00227 -0.00029
F6 0.00115 -0.00212 0.00032
F7 0.00008 0.00134 -0.00155
F8 -0.00499 0.01438 -0.01402
F9 0.00125 -0.00110 -0.00141
F10 -0.00098 0.00237 0.00000
F11 -0.00100 0.00224 -0.00056
F12 0.00090 -0.00231 0.00423
F13 -0.00186 0.00197 0.00376
F14 -0.11314 -0.11622 0.04243
F15 -0.00165 0.00089 0.00078
F16 0.00196 -0.00090 -0.00223
F17 -0.00140 0.00118 0.00110
F18 -0.00046 0.00060 -0.00150
F19 -0.00305 0.00145 0.00073
F20 0.00424 0.00141 -0.00790
F21 -0.00061 0.00241 -0.00117
F22 -0.00008 -0.00262 0.00147
F23 -0.00084 0.00207 -0.00449
F24 -0.00487 -0.00305 0.00720
F25 0.00244 -0.00786 -0.00615
F26 -0.00101 0.00221 -0.00016
F27 -0.00316 -0.00300 0.00735
F28 0.00151 -0.00078 -0.00104
Fe1 -0.00138 -0.00357 0.00325
Fe2 0.00085 0.00330 -0.00256
Fe3 0.08509 0.08736 -0.05972
Fe4 0.00388 -0.00060 -0.00121
Fe5 0.00059 -0.00013 0.00253
Fe6 -0.00003 -0.00050 0.00129
Fe7 0.00380 0.00175 0.00354
Fe8 -0.00057 0.00006 -0.00164
Fe9 -0.00003 0.00003 0.00046
Fe10 -0.00029 -0.00039 -0.00027
Pd1 0.00216 0.00179 0.00137
Pd2 0.00000 -0.00042 -0.00023
Pd3 0.00129 0.00164 0.00031
Pd4 0.00015 -0.00005 0.00035
Pd5 -0.00283 -0.00028 -0.00134
Pd6 0.00001 -0.00009 0.00023
Pd7 0.00041 -0.00053 0.00010
Pd8 0.00208 0.00486 0.00744

F14 moved by -0.00718 -0.01317 -0.00018
O1 0.00473 0.00115 0.00551
O2 -0.00440 -0.00141 -0.00466
O3 0.00351 0.00322 0.00549
O4 -0.02453 -0.01182 -0.02675
F1 0.00008 0.00261 -0.00148
F2 0.00123 -0.00224 0.00069
F3 0.00038 -0.00135 0.00188
F4 -0.00275 -0.00996 -0.00081
F5 0.00097 -0.00238 -0.00001
F6 0.00103 -0.00224 0.00050
F7 -0.00006 0.00218 -0.00033
F8 0.00776 -0.01756 0.00506
F9 0.00141 -0.00119 -0.00112
F10 -0.00114 0.00228 0.00028
F11 -0.00118 0.00212 -0.00029
F12 0.00080 -0.00203 0.00445
F13 -0.00116 0.00157 0.00493
F14 0.11105 0.11534 -0.05249
F15 -0.00149 0.00076 0.00106
F16 0.00255 -0.00133 -0.00103
F17 -0.00126 0.00111 0.00141
F18 -0.00030 0.00279 -0.00103
F19 -0.00149 0.00080 0.00250
F20 0.00418 0.00139 -0.00764
F21 -0.00247 0.00166 0.00086
F22 -0.00008 -0.00242 0.00177
F23 -0.00086 0.00226 -0.00421
F24 -0.00354 0.00029 0.00838
F25 -0.00255 0.00421 0.00805
F26 -0.00178 0.00178 0.00098
F27 -0.00328 -0.00311 0.00817
F28 0.00162 -0.00087 -0.00082
Fe1 -0.00127 -0.00356 0.00253
Fe2 0.00180 0.00383 -0.00317
Fe3 -0.08432 -0.07956 0.05998
Fe4 0.00366 -0.00040 -0.00449
Fe5 0.00056 -0.00006 0.00165
Fe6 0.00003 0.00048 -0.00125
Fe7 -0.00343 -0.00067 0.00067
Fe8 -0.00058 0.00013 -0.00250
Fe9 0.00003 -0.00003 -0.00044
Fe10 -0.00010 -0.00070 -0.00385
Pd1 -0.00260 -0.00153 -0.00192
Pd2 -0.00004 -0.00016 -0.00037
Pd3 -0.00125 -0.00099 0.00023
Pd4 0.00037 -0.00019 0.00023
Pd5 0.00208 0.00142 0.00130
Pd6 0.00008 -0.00005 -0.00023
Pd7 0.00028 -0.00062 -0.00011
Pd8 -0.00227 -0.00491 -0.00761

F14 moved by 0.00144 0.00086 0.01491
O1 0.00541 0.00208 0.00676
O2 -0.00414 -0.00126 -0.00490
O3 0.00403 0.00311 0.00909
O4 -0.00479 -0.00167 -0.02486
F1 0.00007 0.00276 -0.00123
F2 -0.00041 -0.00318 0.00339
F3 0.00035 0.00033 0.00460
F4 0.00199 0.00172 -0.00052
F5 0.00083 -0.00246 0.00023
F6 0.00083 -0.00234 0.00075
F7 -0.00038 0.00409 0.00243
F8 0.00089 -0.01140 -0.00365
F9 0.00154 -0.00126 -0.00087
F10 -0.00128 0.00219 0.00051
F11 -0.00132 0.00203 -0.00006
F12 0.00078 -0.00181 0.00460
F13 0.00042 0.00062 0.00757
F14 0.02934 0.02419 -0.11180
F15 -0.00138 0.00067 0.00129
F16 0.00409 -0.00220 0.00183
F17 -0.00113 0.00103 0.00164
F18 -0.00012 0.00271 0.00239
F19 -0.00069 0.00046 0.00460
F20 0.00408 0.00134 -0.00731
F21 -0.00324 0.00142 0.00270
F22 -0.00009 -0.00228 0.00202
F23 -0.00087 0.00241 -0.00397
F24 -0.00491 -0.00209 0.00521
F25 -0.01280 0.00017 0.01462
F26 -0.00353 0.00078 0.00356
F27 -0.00353 -0.00337 0.00999
F28 0.00185 -0.00105 -0.00047
Fe1 -0.00106 -0.00346 0.00207
Fe2 0.00147 0.00349 -0.00363
Fe3 -0.01123 -0.01133 0.04312
Fe4 0.00315 0.00005 -0.01194
Fe5 0.00052 -0.00001 0.00094
Fe6 -0.00034 0.00046 -0.01041
Fe7 0.00055 -0.00340 -0.00498
Fe8 -0.00064 0.00025 -0.00319
Fe9 0.00008 -0.00009 -0.00115
Fe10 0.00037 -0.00129 -0.01197
Pd1 -0.00179 0.00334 0.00333
Pd2 -0.00012 0.00036 -0.00068
Pd3 0.00191 -0.00282 0.00422
Pd4 0.00078 -0.00045 -0.00001
Pd5 0.00043 0.00109 0.00325
Pd6 0.00020 0.00003 -0.00117
Pd7 0.00003 -0.00080 -0.00056
Pd8 -0.00623 -0.00319 0.06267

F14 moved by -0.00144 -0.00086 -0.01491
O1 0.00350 0.00084 0.00282
O2 -0.00479 -0.00167 -0.00452
O3 0.00274 0.00337 0.00029
O4 -0.00203 -0.00484 0.01519
F1 0.00009 0.00228 -0.00201
F2 0.00352 -0.00087 -0.00312
F3 0.00042 -0.00376 -0.00211
F4 0.00083 -0.00575 -0.00032
F5 0.00128 -0.00219 -0.00051
F6 0.00135 -0.00202 0.00010
F7 0.00040 -0.00057 -0.00432
F8 0.00209 0.00795 -0.00493
F9 0.00113 -0.00103 -0.00164
F10 -0.00084 0.00246 -0.00021
F11 -0.00087 0.00232 -0.00076
F12 0.00092 -0.00251 0.00409
F13 -0.00345 0.00292 0.00111
F14 -0.02276 -0.01780 0.09115
F15 -0.00175 0.00098 0.00057
F16 0.00042 -0.00002 -0.00511
F17 -0.00153 0.00126 0.00089
F18 -0.00066 0.00071 -0.00495
F19 -0.00384 0.00177 -0.00138
F20 0.00435 0.00146 -0.00820
F21 0.00015 0.00264 -0.00302
F22 -0.00007 -0.00276 0.00124
F23 -0.00083 0.00194 -0.00471
F24 -0.00349 -0.00071 0.01010
F25 0.01318 -0.00379 -0.01307
F26 0.00074 0.00321 -0.00275
F27 -0.00291 -0.00274 0.00550
F28 0.00129 -0.00061 -0.00136
Fe1 -0.00159 -0.00367 0.00367
Fe2 0.00113 0.00361 -0.00216
Fe3 0.00406 0.01262 -0.03719
Fe4 0.00438 -0.00105 0.00627
Fe5 0.00062 -0.00018 0.00320
Fe6 0.00035 -0.00046 0.01049
Fe7 -0.00017 0.00455 0.00914
Fe8 -0.00051 -0.00005 -0.00100
Fe9 -0.00008 0.00008 0.00112
Fe10 -0.00076 0.00019 0.00788
Pd1 0.00127 -0.00305 -0.00386
Pd2 0.00008 -0.00094 0.00009
Pd3 -0.00182 0.00337 -0.00358
Pd4 -0.00026 0.00021 0.00060
Pd5 -0.00113 0.00006 -0.00321
Pd6 -0.00012 -0.00017 0.00117
Pd7 0.00066 -0.00036 0.00056
Pd8 0.00526 0.00281 -0.05729

Fe1 moved by 0.01500 0.00013 0.00018
O1 0.00450 0.00149 0.00476
O2 0.02555 0.02146 0.03788
O3 0.00379 0.00305 0.00436
O4 -0.00331 -0.00325 -0.00422
F1 0.00018 0.00270 -0.00187
F2 0.00132 -0.00217 0.00052
F3 0.00038 -0.00147 0.00166
F4 0.00115 -0.00214 -0.00004
F5 -0.00111 0.00003 0.00046
F6 0.00107 -0.00222 0.00048
F7 -0.00007 0.00203 -0.00051
F8 0.00173 -0.00190 -0.00397
F9 0.00354 -0.00664 -0.00082
F10 -0.00128 0.00230 0.00018
F11 0.04662 0.00995 -0.02668
F12 0.00086 -0.00212 0.00442
F13 -0.00127 0.00155 0.00474
F14 0.00319 0.00302 -0.00749
F15 0.02473 -0.02472 0.04298
F16 0.00248 -0.00125 -0.00122
F17 -0.00116 0.00108 0.00153
F18 -0.00039 0.00196 -0.00086
F19 -0.00204 0.00099 0.00203
F20 0.11225 0.03666 -0.03213
F21 -0.00178 0.00189 0.00024
F22 -0.00429 -0.00136 0.00386
F23 0.01025 -0.02506 -0.01017
F24 -0.00424 -0.00141 0.00785
F25 -0.00006 -0.00149 0.00133
F26 -0.00164 0.00189 0.00074
F27 -0.00377 -0.00329 0.00799
F28 0.00158 -0.00085 -0.00085
Fe1 -0.27184 -0.02003 -0.00606
Fe2 0.00135 0.00357 -0.00309
Fe3 -0.00383 0.00057 0.00179
Fe4 0.00454 -0.00008 -0.00383
Fe5 0.04789 0.00557 -0.00588
Fe6 -0.00004 0.00011 -0.00119
Fe7 0.00026 0.00046 0.00091
Fe8 -0.00079 0.00028 -0.00217
Fe9 0.00182 -0.00159 0.00036
Fe10 -0.00013 -0.00065 -0.00327
Pd1 -0.00020 0.00008 -0.00034
Pd2 0.00054 -0.00436 0.00468
Pd3 0.00001 0.00037 0.00024
Pd4 -0.00483 0.00183 0.00070
Pd5 -0.00039 0.00055 -0.00007
Pd6 0.00505 0.00220 -0.02177
Pd7 0.00183 0.00036 0.00198
Pd8 -0.00002 0.00008 -0.00015

Fe1 moved by -0.01500 -0.00013 -0.00018
O1 0.00442 0.00143 0.00471
O2 -0.03499 -0.02402 -0.04648
O3 0.00296 0.00344 0.00511
O4 -0.00347 -0.00322 -0.00524
F1 -0.00001 0.00234 -0.00138
F2 0.00178 -0.00189 -0.00023
F3 0.00039 -0.00195 0.00085
F4 0.00166 -0.00185 -0.00079
F5 0.00329 -0.00462 -0.00080
F6 0.00112 -0.00214 0.00036
F7 0.00009 0.00151 -0.00135
F8 0.00127 -0.00163 -0.00473
F9 -0.00095 0.00436 -0.00166
F10 -0.00084 0.00235 0.00012
F11 -0.04341 -0.00339 0.02217
F12 0.00084 -0.00221 0.00427
F13 -0.00174 0.00199 0.00397
F14 0.00326 0.00310 -0.00803
F15 -0.02881 0.02811 -0.04382
F16 0.00205 -0.00099 -0.00203
F17 -0.00150 0.00121 0.00100
F18 -0.00038 0.00147 -0.00166
F19 -0.00248 0.00125 0.00122
F20 -0.11399 -0.03799 0.02176
F21 -0.00132 0.00217 -0.00053
F22 0.00411 -0.00373 -0.00061
F23 -0.01256 0.02958 0.00149
F24 -0.00419 -0.00139 0.00768
F25 0.00004 -0.00204 0.00053
F26 -0.00117 0.00209 0.00009
F27 -0.00265 -0.00282 0.00752
F28 0.00155 -0.00080 -0.00099
Fe1 0.27587 0.01211 0.01231
Fe2 0.00130 0.00356 -0.00267
Fe3 -0.00370 0.00043 0.00395
Fe4 0.00298 -0.00093 -0.00193
Fe5 -0.04643 -0.00532 0.00989
Fe6 0.00004 -0.00011 0.00119
Fe7 0.00013 0.00064 0.00326
Fe8 -0.00036 -0.00009 -0.00200
Fe9 -0.00185 0.00158 -0.00042
Fe10 -0.00026 -0.00045 -0.00090
Pd1 -0.00033 0.00016 -0.00025
Pd2 -0.00064 0.00387 -0.00533
Pd3 0.00003 0.00020 0.00035
Pd4 0.00545 -0.00213 -0.00019
Pd5 -0.00030 0.00061 0.00007
Pd6 -0.00504 -0.00238 0.02195
Pd7 -0.00118 -0.00152 -0.00195
Pd8 -0.00006 0.00006 0.00015

Fe1 moved by 0.00718 0.01317 0.00018
O1 0.00443 0.00126 0.00309
O2 0.03071 0.04710 0.06459
O3 0.00332 0.00382 0.00402
O4 -0.00339 -0.00333 -0.00390
F1 0.00015 0.00129 -0.00284
F2 0.00130 -0.00218 0.00057
F3 0.00038 -0.00145 0.00171
F4 0.00112 -0.00215 0.00000
F5 0.00364 -0.00231 -0.00436
F6 0.00182 -0.00171 -0.00067
F7 -0.00006 0.00204 -0.00046
F8 0.00177 -0.00192 -0.00394
F9 -0.00213 -0.00570 -0.00572
F10 -0.00029 0.00299 -0.00118
F11 0.03356 0.01152 -0.02117
F12 0.00088 -0.00297 0.00320
F13 -0.00133 0.00164 0.00479
F14 0.00320 0.00304 -0.00756
F15 -0.00799 0.01484 -0.01673
F16 0.00250 -0.00126 -0.00118
F17 -0.00201 0.00173 -0.00007
F18 -0.00039 0.00198 -0.00082
F19 -0.00202 0.00097 0.00208
F20 0.08568 0.03654 -0.02380
F21 -0.00181 0.00187 0.00028
F22 -0.00119 -0.00290 0.00322
F23 -0.01989 0.08131 0.00381
F24 -0.00408 -0.00136 0.00703
F25 -0.00006 -0.00145 0.00138
F26 -0.00161 0.00189 0.00072
F27 -0.00364 -0.00334 0.00784
F28 0.00090 -0.00031 -0.00208
Fe1 -0.14466 -0.23362 -0.02544
Fe2 0.00130 0.00391 0.00031
Fe3 -0.00396 0.00053 0.00159
Fe4 0.00448 0.00000 -0.00372
Fe5 0.01813 0.04894 0.01748
Fe6 -0.00004 0.00012 -0.00131
Fe7 0.00027 0.00045 0.00079
Fe8 -0.00047 -0.00045 0.00123
Fe9 0.00020 -0.00179 0.00460
Fe10 -0.00015 -0.00067 -0.00342
Pd1 -0.00037 0.00021 -0.00021
Pd2 0.00012 -0.00804 0.00454
Pd3 0.00002 0.00017 0.00034
Pd4 -0.00451 0.00487 0.00665
Pd5 -0.00027 0.00060 0.00011
Pd6 0.00412 0.00152 -0.01839
Pd7 0.00240 0.00169 0.00276
Pd8 -0.00008 0.00005 0.00023

Fe1 moved by -0.00718 -0.01317 -0.00018
O1 0.00446 0.00165 0.00635
O2 -0.03875 -0.04921 -0.07007
O3 0.00339 0.00264 0.00544
O4 -0.00338 -0.00314 -0.00557
F1 0.00002 0.00374 -0.00042
F2 0.00180 -0.00188 -0.00028
F3 0.00038 -0.00197 0.00080
F4 0.00169 -0.00183 -0.00084
F5 -0.00149 -0.00227 0.00406
F6 0.00038 -0.00264 0.00149
F7 0.00008 0.00149 -0.00141
F8 0.00124 -0.00161 -0.00478
F9 0.00476 0.00344 0.00334
F10 -0.00181 0.00165 0.00147
F11 -0.03237 -0.00646 0.01822
F12 0.00082 -0.00139 0.00548
F13 -0.00167 0.00189 0.00390
F14 0.00323 0.00308 -0.00799
F15 0.00484 -0.01376 0.01898
F16 0.00202 -0.00098 -0.00208
F17 -0.00066 0.00056 0.00258
F18 -0.00038 0.00144 -0.00171
F19 -0.00250 0.00126 0.00117
F20 -0.08345 -0.03495 0.01139
F21 -0.00129 0.00218 -0.00058
F22 0.00101 -0.00221 -0.00003
F23 0.02061 -0.08376 -0.01458
F24 -0.00434 -0.00143 0.00850
F25 0.00004 -0.00208 0.00047
F26 -0.00120 0.00210 0.00010
F27 -0.00277 -0.00277 0.00766
F28 0.00222 -0.00133 0.00022
Fe1 0.14112 0.23390 0.02812
Fe2 0.00135 0.00323 -0.00603
Fe3 -0.00357 0.00047 0.00418
Fe4 0.00305 -0.00100 -0.00201
Fe5 -0.01641 -0.04954 -0.01354
Fe6 0.00004 -0.00012 0.00133
Fe7 0.00011 0.00065 0.00340
Fe8 -0.00068 0.00064 -0.00534
Fe9 -0.00027 0.00185 -0.00462
Fe10 -0.00024 -0.00043 -0.00073
Pd1 -0.00016 0.00004 -0.00039
Pd2 -0.00017 0.00753 -0.00521
Pd3 0.00002 0.00039 0.00024
Pd4 0.00512 -0.00518 -0.00604
Pd5 -0.00041 0.00055 -0.00012
Pd6 -0.00407 -0.00164 0.01840
Pd7 -0.00176 -0.00288 -0.00269
Pd8 -0.00001 0.00009 -0.00023

Fe1 moved by 0.00144 0.00086 0.01491
O1 0.00375 -0.00117 -0.01422
O2 0.06052 0.07898 0.14809
O3 0.00213 0.00230 0.00609
O4 -0.00443 -0.00407 -0.00172
F1 0.00063 -0.00588 -0.01640
F2 0.00155 -0.00203 0.00015
F3 0.00038 -0.00170 0.00127
F4 0.00136 -0.00203 -0.00037
F5 0.00776 0.00118 -0.01165
F6 0.00987 0.00335 -0.01291
F7 0.00003 0.00182 -0.00086
F8 0.00161 -0.00179 -0.00437
F9 -0.00475 0.00034 -0.01267
F10 0.00678 0.00708 -0.01337
F11 -0.03191 -0.00690 0.03217
F12 0.00126 -0.01165 -0.00927
F13 -0.00146 0.00175 0.00442
F14 0.00356 0.00329 -0.00860
F15 0.04247 -0.04467 0.08779
F16 0.00227 -0.00112 -0.00161
F17 -0.00865 0.00527 -0.01271
F18 -0.00039 0.00172 -0.00126
F19 -0.00225 0.00111 0.00164
F20 -0.04305 -0.01491 0.03641
F21 -0.00156 0.00203 -0.00015
F22 -0.00090 -0.00931 -0.01053
F23 -0.00998 0.04843 0.02966
F24 -0.00245 -0.00088 -0.00161
F25 0.00002 -0.00164 0.00103
F26 -0.00141 0.00199 0.00045
F27 -0.00315 -0.00279 0.00700
F28 -0.00636 0.00524 -0.01518
Fe1 -0.03393 -0.04832 -0.38096
Fe2 0.00062 0.00703 0.03565
Fe3 -0.00504 -0.00002 0.00184
Fe4 0.00305 -0.00106 -0.00383
Fe5 0.01491 -0.01015 0.01920
Fe6 -0.00001 0.00001 -0.00002
Fe7 0.00024 0.00053 0.00209
Fe8 0.00106 -0.00333 0.04008
Fe9 -0.00253 0.00225 0.04095
Fe10 -0.00016 -0.00054 -0.00212
Pd1 -0.00227 0.00165 0.00125
Pd2 0.00433 -0.00926 0.01632
Pd3 0.00016 -0.00202 0.00143
Pd4 -0.00561 0.00817 0.01266
Pd5 0.00097 0.00119 0.00214
Pd6 -0.00182 -0.00107 -0.00180
Pd7 0.00345 0.00189 0.00397
Pd8 -0.00068 -0.00028 0.00445

Fe1 moved by -0.00144 -0.00086 -0.01491
O1 0.00513 0.00404 0.02334
O2 -0.06354 -0.07445 -0.14516
O3 0.00461 0.00419 0.00333
O4 -0.00232 -0.00240 -0.00758
F1 -0.00046 0.01082 0.01305
F2 0.00156 -0.00202 0.00014
F3 0.00039 -0.00173 0.00124
F4 0.00146 -0.00195 -0.00047
F5 -0.00554 -0.00570 0.01118
F6 -0.00761 -0.00766 0.01362
F7 -0.00001 0.00171 -0.00101
F8 0.00140 -0.00174 -0.00434
F9 0.00728 -0.00248 0.01000
F10 -0.00881 -0.00239 0.01356
F11 0.03097 0.01182 -0.03299
F12 0.00043 0.00725 0.01783
F13 -0.00156 0.00178 0.00427
F14 0.00288 0.00282 -0.00694
F15 -0.05028 0.05081 -0.09092
F16 0.00225 -0.00111 -0.00165
F17 0.00593 -0.00295 0.01511
F18 -0.00038 0.00169 -0.00127
F19 -0.00228 0.00113 0.00160
F20 0.05069 0.01746 -0.05195
F21 -0.00153 0.00203 -0.00016
F22 0.00076 0.00414 0.01360
F23 0.00846 -0.04473 -0.03776
F24 -0.00591 -0.00190 0.01701
F25 -0.00003 -0.00190 0.00081
F26 -0.00139 0.00200 0.00037
F27 -0.00329 -0.00332 0.00850
F28 0.00943 -0.00684 0.01322
Fe1 0.02960 0.02953 0.37837
Fe2 0.00200 0.00012 -0.04100
Fe3 -0.00251 0.00102 0.00393
Fe4 0.00449 0.00005 -0.00188
Fe5 -0.01377 0.00990 -0.01430
Fe6 0.00001 -0.00001 0.00005
Fe7 0.00014 0.00058 0.00211
Fe8 -0.00220 0.00348 -0.04390
Fe9 0.00248 -0.00219 -0.04060
Fe10 -0.00023 -0.00056 -0.00202
Pd1 0.00172 -0.00137 -0.00178
Pd2 -0.00431 0.00862 -0.01659
Pd3 -0.00014 0.00256 -0.00083
Pd4 0.00613 -0.00837 -0.01205
Pd5 -0.00164 -0.00004 -0.00211
Pd6 0.00193 0.00094 0.00144
Pd7 -0.00295 -0.00310 -0.00404
Pd8 0.00058 0.00042 -0.00438

Fe5 moved by 0.01500 0.00013 0.00018
O1 0.00441 0.00129 0.00365
O2 -0.00734 -0.00194 -0.00300
O3 0.00343 0.00328 0.00496
O4 -0.00344 -0.00328 -0.00461
F1 -0.00513 0.00069 -0.00399
F2 0.00156 -0.00202 0.00012
F3 0.00038 -0.00173 0.00123
F4 0.00142 -0.00198 -0.00045
F5 0.02401 0.02803 -0.02279
F6 0.00176 -0.00190 -0.00044
F7 0.00002 0.00176 -0.00095
F8 0.00150 -0.00176 -0.00439
F9 0.04731 -0.02851 0.00348
F10 0.00126 0.00485 -0.00439
F11 0.03169 0.03942 -0.02830
F12 0.00101 -0.00283 0.00338
F13 -0.00152 0.00177 0.00432
F14 0.00324 0.00307 -0.00785
F15 0.06618 -0.02550 0.01387
F16 0.00225 -0.00111 -0.00165
F17 -0.00299 0.00024 0.00256
F18 -0.00038 0.00170 -0.00129
F19 -0.00227 0.00113 0.00160
F20 0.00702 0.00488 -0.01169
F21 -0.00154 0.00204 -0.00017
F22 0.00625 -0.00252 0.00065
F23 0.00843 0.00727 0.00764
F24 -0.00409 -0.00136 0.00726
F25 -0.00001 -0.00177 0.00090
F26 -0.00139 0.00200 0.00040
F27 -0.00320 -0.00306 0.00768
F28 0.00084 -0.00022 -0.00178
Fe1 0.04588 -0.00928 0.01337
Fe2 0.00109 0.00383 -0.00076
Fe3 -0.00384 0.00046 0.00290
Fe4 0.00367 -0.00053 -0.00284
Fe5 -0.27794 -0.01387 0.00746
Fe6 0.00000 -0.00001 0.00008
Fe7 0.00019 0.00056 0.00217
Fe8 -0.00204 0.00019 0.00038
Fe9 0.05279 -0.00244 0.01297
Fe10 -0.00019 -0.00055 -0.00200
Pd1 -0.00038 0.00021 -0.00020
Pd2 -0.00022 -0.00007 -0.00057
Pd3 0.00003 0.00015 0.00036
Pd4 0.00045 -0.00055 0.00020
Pd5 -0.00026 0.00062 0.00013
Pd6 -0.00003 0.00001 0.00058
Pd7 0.00024 -0.00069 -0.00041
Pd8 -0.00008 0.00005 0.00026

Fe5 moved by -0.01500 -0.00013 -0.00018
O1 0.00449 0.00162 0.00580
O2 -0.00156 -0.00094 -0.00645
O3 0.00334 0.00319 0.00449
O4 -0.00332 -0.00319 -0.00483
F1 0.00531 0.00432 0.00087
F2 0.00153 -0.00204 0.00018
F3 0.00038 -0.00169 0.00129
F4 0.00139 -0.00200 -0.00039
F5 -0.02030 -0.03026 0.02046
F6 0.00042 -0.00245 0.00127
F7 0.00000 0.00178 -0.00091
F8 0.00151 -0.00177 -0.00432
F9 -0.05009 0.03050 -0.00829
F10 -0.00332 -0.00021 0.00469
F11 -0.03622 -0.03838 0.03023
F12 0.00069 -0.00152 0.00531
F13 -0.00149 0.00176 0.00439
F14 0.00320 0.00304 -0.00769
F15 -0.06203 0.02304 -0.00899
F16 0.00227 -0.00113 -0.00159
F17 0.00027 0.00205 -0.00011
F18 -0.00038 0.00173 -0.00123
F19 -0.00225 0.00111 0.00166
F20 0.00136 -0.00205 -0.00392
F21 -0.00156 0.00202 -0.00011
F22 -0.00641 -0.00196 0.00337
F23 -0.01047 -0.00332 -0.01692
F24 -0.00433 -0.00144 0.00828
F25 -0.00001 -0.00176 0.00095
F26 -0.00142 0.00199 0.00044
F27 -0.00324 -0.00305 0.00786
F28 0.00229 -0.00142 -0.00007
Fe1 -0.04819 0.00156 -0.00724
Fe2 0.00157 0.00331 -0.00499
Fe3 -0.00370 0.00054 0.00286
Fe4 0.00386 -0.00047 -0.00293
Fe5 0.27823 0.01423 -0.00501
Fe6 0.00000 0.00001 -0.00009
Fe7 0.00019 0.00055 0.00199
Fe8 0.00092 -0.00006 -0.00458
Fe9 -0.05301 0.00308 -0.01323
Fe10 -0.00019 -0.00056 -0.00217
Pd1 -0.00014 0.00003 -0.00039
Pd2 0.00018 -0.00051 -0.00001
Pd3 0.00001 0.00043 0.00022
Pd4 0.00007 0.00031 0.00040
Pd5 -0.00043 0.00054 -0.00013
Pd6 0.00011 -0.00015 -0.00056
Pd7 0.00046 -0.00047 0.00042
Pd8 -0.00001 0.00009 -0.00026

Fe5 moved by 0.00718 0.01317 0.00018
O1 0.00448 0.00159 0.00563
O2 -0.00646 -0.00086 0.00219
O3 0.00346 0.00339 0.00480
O4 -0.00333 -0.00320 -0.00486
F1 -0.00354 0.00677 0.00063
F2 0.00155 -0.00203 0.00015
F3 0.00038 -0.00171 0.00126
F4 0.00140 -0.00199 -0.00042
F5 0.03165 0.04839 -0.03424
F6 0.00049 -0.00262 0.00106
F7 0.00000 0.00178 -0.00093
F8 0.00150 -0.00177 -0.00435
F9 -0.00355 0.01074 -0.00388
F10 0.00043 -0.00066 0.00083
F11 0.04115 0.05922 -0.03883
F12 0.00087 -0.00158 0.00519
F13 -0.00150 0.00175 0.00432
F14 0.00319 0.00304 -0.00773
F15 0.00128 0.00697 0.00088
F16 0.00226 -0.00112 -0.00162
F17 -0.00256 -0.00339 0.00397
F18 -0.00038 0.00171 -0.00126
F19 -0.00226 0.00112 0.00163
F20 0.00783 -0.00162 -0.00770
F21 -0.00155 0.00203 -0.00014
F22 0.00349 0.02354 0.03903
F23 0.01080 0.02764 0.03805
F24 -0.00428 -0.00138 0.00822
F25 -0.00001 -0.00177 0.00093
F26 -0.00142 0.00198 0.00043
F27 -0.00327 -0.00305 0.00786
F28 0.00225 -0.00109 -0.00054
Fe1 0.02544 0.04075 -0.00393
Fe2 0.00141 0.00310 -0.00459
Fe3 -0.00371 0.00053 0.00291
Fe4 0.00380 -0.00046 -0.00284
Fe5 -0.14213 -0.26104 0.00435
Fe6 0.00000 0.00000 -0.00001
Fe7 0.00019 0.00055 0.00207
Fe8 -0.00114 0.00200 -0.00415
Fe9 0.03181 0.04370 -0.00979
Fe10 -0.00018 -0.00056 -0.00208
Pd1 -0.00016 0.00004 -0.00037
Pd2 -0.00029 0.00027 -0.00096
Pd3 0.00001 0.00040 0.00024
Pd4 0.00083 -0.00086 -0.00017
Pd5 -0.00041 0.00055 -0.00010
Pd6 0.00016 -0.00002 -0.00042
Pd7 0.00002 -0.00085 -0.00049
Pd8 -0.00001 0.00009 -0.00022

Fe5 moved by -0.00718 -0.01317 -0.00018
O1 0.00443 0.00134 0.00383
O2 -0.00240 -0.00203 -0.01167
O3 0.00330 0.00308 0.00465
O4 -0.00344 -0.00328 -0.00458
F1 0.00367 -0.00178 -0.00386
F2 0.00155 -0.00203 0.00015
F3 0.00038 -0.00171 0.00126
F4 0.00140 -0.00199 -0.00041
F5 -0.02491 -0.04837 0.02931
F6 0.00170 -0.00173 -0.00023
F7 0.00002 0.00176 -0.00093
F8 0.00151 -0.00177 -0.00435
F9 0.00662 -0.01355 0.00153
F10 -0.00245 0.00534 -0.00058
F11 -0.04936 -0.06042 0.04350
F12 0.00082 -0.00276 0.00350
F13 -0.00151 0.00178 0.00438
F14 0.00323 0.00307 -0.00781
F15 -0.00513 -0.00504 0.00073
F16 0.00226 -0.00112 -0.00162
F17 -0.00016 0.00568 -0.00147
F18 -0.00038 0.00171 -0.00126
F19 -0.00226 0.00112 0.00163
F20 0.00051 0.00438 -0.00783
F21 -0.00155 0.00203 -0.00014
F22 -0.00323 -0.03084 -0.03902
F23 -0.01240 -0.02122 -0.04333
F24 -0.00413 -0.00141 0.00732
F25 -0.00001 -0.00176 0.00094
F26 -0.00139 0.00200 0.00041
F27 -0.00317 -0.00306 0.00768
F28 0.00088 -0.00055 -0.00131
Fe1 -0.02849 -0.04777 0.00992
Fe2 0.00124 0.00403 -0.00117
Fe3 -0.00383 0.00048 0.00283
Fe4 0.00374 -0.00054 -0.00291
Fe5 0.14443 0.26206 -0.00112
Fe6 0.00000 0.00000 0.00000
Fe7 0.00019 0.00055 0.00209
Fe8 -0.00002 -0.00182 -0.00004
Fe9 -0.03131 -0.04369 0.00960
Fe10 -0.00020 -0.00055 -0.00209
Pd1 -0.00036 0.00019 -0.00022
Pd2 0.00026 -0.00085 0.00037
Pd3 0.00003 0.00018 0.00035
Pd4 -0.00031 0.00063 0.00076
Pd5 -0.00028 0.00061 0.00011
Pd6 -0.00008 -0.00013 0.00043
Pd7 0.00068 -0.00030 0.00049
Pd8 -0.00007 0.00005 0.00022

Fe5 moved by 0.00144 0.00086 0.01491
O1 0.00364 -0.00138 -0.01552
O2 -0.00460 -0.00323 -0.02199
O3 0.00204 0.00230 0.00731
O4 -0.00460 -0.00411 -0.00216
F1 -0.00010 -0.00513 -0.01326
F2 0.00181 -0.00187 -0.00029
F3 0.00038 -0.00199 0.00080
F4 0.00166 -0.00186 -0.00079
F5 -0.02637 -0.03518 0.04288
F6 0.01004 0.00353 -0.01376
F7 0.00008 0.00159 -0.00127
F8 0.00134 -0.00163 -0.00481
F9 0.03543 -0.02299 0.03383
F10 0.00658 0.00681 -0.01238
F11 -0.03845 -0.03747 0.04741
F12 0.00131 -0.01210 -0.01002
F13 -0.00166 0.00189 0.00386
F14 0.00362 0.00336 -0.00897
F15 0.04019 -0.01795 0.03588
F16 0.00202 -0.00097 -0.00208
F17 -0.00879 0.00394 -0.01255
F18 -0.00039 0.00143 -0.00172
F19 -0.00251 0.00127 0.00117
F20 0.00611 0.00118 -0.01516
F21 -0.00128 0.00219 -0.00059
F22 0.00173 0.04223 0.07993
F23 0.01469 0.04607 0.08211
F24 -0.00231 -0.00080 -0.00237
F25 0.00007 -0.00196 0.00059
F26 -0.00116 0.00212 0.00005
F27 -0.00283 -0.00277 0.00662
F28 -0.00632 0.00550 -0.01653
Fe1 -0.00465 0.02081 0.01911
Fe2 0.00070 0.00702 0.03900
Fe3 -0.00505 -0.00014 0.00300
Fe4 0.00245 -0.00112 -0.00276
Fe5 -0.01740 -0.01610 -0.33077
Fe6 0.00004 -0.00013 0.00136
Fe7 0.00017 0.00064 0.00345
Fe8 0.00129 -0.00378 0.04111
Fe9 -0.00626 0.02247 0.02057
Fe10 -0.00020 -0.00047 -0.00071
Pd1 -0.00249 0.00181 0.00140
Pd2 0.00011 -0.00282 0.00096
Pd3 0.00019 -0.00228 0.00156
Pd4 -0.00179 0.00146 0.00188
Pd5 0.00111 0.00127 0.00237
Pd6 -0.00060 -0.00046 0.00460
Pd7 0.00174 0.00012 0.00276
Pd8 -0.00075 -0.00032 0.00493

Fe5 moved by -0.00144 -0.00086 -0.01491
O1 0.00523 0.00427 0.02482
O2 -0.00424 0.00038 0.01275
O3 0.00470 0.00415 0.00207
O4 -0.00214 -0.00235 -0.00720
F1 0.00030 0.01007 0.00995
F2 0.00128 -0.00219 0.00059
F3 0.00039 -0.00143 0.00172
F4 0.00115 -0.00213 -0.00004
F5 0.02972 0.03179 -0.04339
F6 -0.00784 -0.00787 0.01458
F7 -0.00007 0.00195 -0.00059
F8 0.00167 -0.00190 -0.00389
F9 -0.03338 0.02120 -0.03601
F10 -0.00861 -0.00217 0.01261
F11 0.03494 0.04056 -0.04819
F12 0.00037 0.00778 0.01868
F13 -0.00135 0.00164 0.00483
F14 0.00282 0.00276 -0.00657
F15 -0.04238 0.01904 -0.03432
F16 0.00251 -0.00127 -0.00117
F17 0.00609 -0.00162 0.01500
F18 -0.00038 0.00199 -0.00080
F19 -0.00202 0.00097 0.00208
F20 0.00224 0.00160 -0.00032
F21 -0.00181 0.00187 0.00029
F22 -0.00162 -0.05309 -0.08199
F23 -0.01550 -0.03601 -0.08478
F24 -0.00607 -0.00199 0.01786
F25 -0.00009 -0.00157 0.00127
F26 -0.00165 0.00187 0.00078
F27 -0.00361 -0.00335 0.00893
F28 0.00943 -0.00714 0.01470
Fe1 0.00214 -0.02774 -0.01387
Fe2 0.00193 0.00012 -0.04464
Fe3 -0.00249 0.00114 0.00274
Fe4 0.00509 0.00012 -0.00297
Fe5 0.01702 0.01599 0.33434
Fe6 -0.00004 0.00013 -0.00135
Fe7 0.00022 0.00047 0.00072
Fe8 -0.00243 0.00393 -0.04525
Fe9 0.00618 -0.02256 -0.02014
Fe10 -0.00018 -0.00063 -0.00345
Pd1 0.00195 -0.00154 -0.00195
Pd2 -0.00013 0.00226 -0.00154
Pd3 -0.00016 0.00283 -0.00099
Pd4 0.00232 -0.00172 -0.00132
Pd5 -0.00178 -0.00012 -0.00237
Pd6 0.00068 0.00032 -0.00461
Pd7 -0.00106 -0.00126 -0.00276
Pd8 0.00066 0.00046 -0.00491

Fe6 moved by 0.01500 0.00013 0.00018
O1 0.00439 0.00143 0.00480
O2 -0.00450 -0.00148 -0.00462
O3 0.00325 0.00335 0.00361
O4 -0.00352 -0.00312 -0.00584
F1 0.00008 0.00251 -0.00165
F2 0.03058 0.03464 -0.02495
F3 0.00798 0.00044 0.00513
F4 0.00386 0.00078 -0.00491
F5 0.00107 -0.00232 -0.00017
F6 0.00110 -0.00217 0.00040
F7 -0.00547 0.00025 -0.00218
F8 -0.00036 -0.00259 -0.00301
F9 0.00132 -0.00114 -0.00129
F10 -0.00105 0.00233 0.00012
F11 -0.00108 0.00219 -0.00044
F12 0.00085 -0.00218 0.00433
F13 -0.00341 0.00094 0.00563
F14 0.00331 0.00299 -0.00824
F15 -0.00157 0.00083 0.00090
F16 0.05319 -0.02790 0.00580
F17 -0.00134 0.00115 0.00124
F18 0.00708 0.00338 0.00192
F19 0.05463 -0.02998 0.01166
F20 0.00423 0.00141 -0.00783
F21 0.02564 0.03582 -0.02296
F22 -0.00008 -0.00253 0.00160
F23 -0.00085 0.00216 -0.00437
F24 -0.00419 -0.00139 0.00771
F25 -0.00549 -0.00326 -0.00045
F26 0.00111 0.00475 -0.00406
F27 -0.00313 -0.00312 0.00730
F28 0.00156 -0.00082 -0.00094
Fe1 -0.00138 -0.00360 0.00288
Fe2 0.00128 0.00354 -0.00286
Fe3 -0.00524 0.00073 0.00426
Fe4 0.00233 -0.00034 -0.00155
Fe5 0.00058 -0.00010 0.00215
Fe6 -0.27258 -0.01171 0.00752
Fe7 0.05356 -0.00270 0.01437
Fe8 -0.00057 0.00009 -0.00201
Fe9 0.00000 0.00000 0.00007
Fe10 0.05292 -0.00317 0.00992
Pd1 -0.00036 0.00019 -0.00024
Pd2 0.00002 -0.00043 -0.00020
Pd3 0.00006 0.00014 0.00036
Pd4 0.00016 -0.00005 0.00038
Pd5 -0.00028 0.00062 0.00009
Pd6 0.00000 -0.00009 0.00024
Pd7 0.00041 -0.00053 0.00012
Pd8 -0.00008 0.00005 0.00022

Fe6 moved by 0.00718 0.01317 0.00018
O1 0.00453 0.00149 0.00459
O2 -0.00438 -0.00143 -0.00487
O3 0.00369 0.00314 0.00602
O4 -0.00309 -0.00334 -0.00342
F1 0.00008 0.00254 -0.00160
F2 0.04168 0.05755 -0.03816
F3 0.00636 0.01952 0.03450
F4 0.00297 -0.00511 0.00029
F5 0.00104 -0.00233 -0.00012
F6 0.00108 -0.00219 0.00044
F7 -0.00363 0.00642 0.00229
F8 0.00063 -0.00595 -0.00120
F9 0.00135 -0.00115 -0.00124
F10 -0.00107 0.00231 0.00017
F11 -0.00111 0.00217 -0.00040
F12 0.00085 -0.00216 0.00437
F13 -0.00244 -0.00242 0.00748
F14 0.00273 0.00283 -0.00758
F15 -0.00156 0.00082 0.00094
F16 -0.00028 0.00815 -0.00369
F17 -0.00132 0.00114 0.00129
F18 0.00539 0.02508 0.03507
F19 -0.00538 0.01086 -0.00067
F20 0.00419 0.00139 -0.00770
F21 0.03315 0.05614 -0.03332
F22 -0.00008 -0.00250 0.00165
F23 -0.00085 0.00218 -0.00432
F24 -0.00423 -0.00141 0.00782
F25 -0.00361 0.00293 0.00413
F26 0.00025 -0.00108 0.00109
F27 -0.00371 -0.00328 0.00795
F28 0.00157 -0.00084 -0.00091
Fe1 -0.00126 -0.00352 0.00288
Fe2 0.00139 0.00361 -0.00287
Fe3 -0.00348 0.00246 0.00072
Fe4 0.00404 0.00145 -0.00506
Fe5 0.00057 -0.00009 0.00201
Fe6 -0.13876 -0.26225 0.01731
Fe7 0.03153 0.04389 -0.00921
Fe8 -0.00058 0.00010 -0.00215
Fe9 0.00001 -0.00001 -0.00007
Fe10 0.03164 0.04277 -0.01357
Pd1 -0.00013 0.00004 -0.00036
Pd2 -0.00004 -0.00011 -0.00039
Pd3 0.00000 0.00046 0.00021
Pd4 0.00039 -0.00020 0.00022
Pd5 -0.00042 0.00052 -0.00013
Pd6 0.00005 -0.00006 -0.00014
Pd7 0.00027 -0.00063 -0.00014
Pd8 -0.00004 0.00008 -0.00014

Fe6 moved by 0.00144 0.00086 0.01491
O1 0.00308 0.00078 0.00725
O2 -0.00580 -0.00212 -0.00216
O3 0.00062 0.00379 -0.01539
O4 -0.00609 -0.00266 -0.02470
F1 0.00010 0.00224 -0.00208
F2 -0.02976 -0.03825 0.04436
F3 0.00618 0.03505 0.07413
F4 0.00995 0.00253 -0.01266
F5 0.00132 -0.00217 -0.00059
F6 0.00132 -0.00202 0.00003
F7 0.00160 -0.00690 -0.01246
F8 -0.00644 0.00194 -0.01732
F9 0.00109 -0.00102 -0.00173
F10 -0.00079 0.00248 -0.00030
F11 -0.00086 0.00234 -0.00079
F12 0.00089 -0.00237 0.00388
F13 -0.00948 0.00548 -0.00871
F14 0.00390 0.00419 -0.01834
F15 -0.00169 0.00099 0.00058
F16 0.03899 -0.02307 0.03320
F17 -0.00157 0.00127 0.00079
F18 0.00553 0.04389 0.07684
F19 0.03525 -0.02143 0.03615
F20 0.00468 0.00162 -0.00897
F21 -0.03400 -0.03538 0.04411
F22 -0.00006 -0.00280 0.00117
F23 -0.00080 0.00197 -0.00480
F24 -0.00375 -0.00118 0.00657
F25 0.00158 -0.01034 -0.01053
F26 0.00722 0.00652 -0.01190
F27 -0.00248 -0.00188 -0.00282
F28 0.00144 -0.00067 -0.00127
Fe1 -0.00250 -0.00440 0.00300
Fe2 0.00016 0.00273 -0.00274
Fe3 0.00026 -0.00168 0.04320
Fe4 0.00778 -0.00273 0.03759
Fe5 0.00064 -0.00016 0.00345
Fe6 -0.01556 -0.00019 -0.31792
Fe7 -0.00427 0.02324 0.02201
Fe8 -0.00051 0.00004 -0.00072
Fe9 -0.00009 0.00009 0.00135
Fe10 -0.00476 0.02201 0.01832
Pd1 -0.00242 0.00148 0.00099
Pd2 0.00043 -0.00304 0.00141
Pd3 0.00045 -0.00243 0.00196
Pd4 -0.00193 0.00124 0.00157
Pd5 0.00095 0.00152 0.00237
Pd6 -0.00068 -0.00053 0.00513
Pd7 0.00165 0.00039 0.00239
Pd8 -0.00076 -0.00039 0.00511

Pd1 moved by 0.01500 0.00013 0.00018
O1 0.06741 -0.01977 -0.03967
O2 -0.00436 -0.00130 -0.00388
O3 0.00359 0.00326 0.00554
O4 0.05900 -0.02624 -0.05131
F1 0.00003 0.00301 -0.00082
F2 0.00112 -0.00228 0.00084
F3 0.00038 -0.00126 0.00199
F4 0.00100 -0.00245 0.00063
F5 0.00062 -0.00258 0.00058
F6 0.00016 -0.00264 0.00200
F7 -0.00008 0.00227 -0.00021
F8 0.00226 -0.00237 -0.00354
F9 0.00173 -0.00137 -0.00050
F10 -0.00151 0.00203 0.00087
F11 -0.00155 0.00189 0.00029
F12 0.00092 -0.00155 0.00485
F13 -0.00109 0.00152 0.00505
F14 0.00460 0.00506 -0.00943
F15 -0.00116 0.00051 0.00168
F16 0.00266 -0.00136 -0.00089
F17 -0.00093 0.00087 0.00199
F18 -0.00042 0.00218 -0.00053
F19 -0.00187 0.00086 0.00238
F20 0.00409 0.00136 -0.00722
F21 -0.00198 0.00177 0.00055
F22 -0.00011 -0.00205 0.00239
F23 -0.00087 0.00266 -0.00362
F24 -0.00239 0.00028 0.00565
F25 0.00035 -0.00146 0.00157
F26 -0.00187 0.00173 0.00110
F27 -0.00330 -0.00313 0.00828
F28 0.00229 -0.00133 -0.00011
Fe1 -0.00124 -0.00371 0.00089
Fe2 -0.00379 0.00098 -0.00798
Fe3 -0.01033 0.00048 -0.00211
Fe4 0.00369 -0.00036 -0.00480
Fe5 0.00048 0.00010 -0.00013
Fe6 -0.00007 0.00022 -0.00216
Fe7 0.00056 0.00049 -0.00012
Fe8 -0.00037 0.00066 -0.00418
Fe9 0.00017 -0.00019 -0.00221
Fe10 -0.00007 -0.00072 -0.00423
Pd1 -0.28145 0.04269 0.09195
Pd2 -0.00005 -0.00004 -0.00043
Pd3 0.02268 -0.04473 -0.00192
Pd4 0.00047 -0.00026 0.00015
Pd5 0.12112 0.00220 0.00797
Pd6 0.00011 -0.00003 -0.00046
Pd7 0.00022 -0.00066 -0.00022
Pd8 0.01915 0.04475 0.00350

Pd1 moved by -0.01500 -0.00013 -0.00018
O1 -0.06122 0.02519 0.05294
O2 -0.00454 -0.00162 -0.00560
O3 0.00319 0.00322 0.00394
O4 -0.06353 0.01761 0.03819
F1 0.00013 0.00203 -0.00243
F2 0.00198 -0.00177 -0.00055
F3 0.00039 -0.00216 0.00053
F4 0.00182 -0.00152 -0.00146
F5 0.00149 -0.00206 -0.00087
F6 0.00201 -0.00173 -0.00115
F7 0.00009 0.00127 -0.00165
F8 0.00074 -0.00114 -0.00512
F9 0.00093 -0.00092 -0.00202
F10 -0.00061 0.00261 -0.00058
F11 -0.00063 0.00247 -0.00112
F12 0.00077 -0.00276 0.00382
F13 -0.00192 0.00201 0.00365
F14 0.00179 0.00106 -0.00597
F15 -0.00198 0.00114 0.00017
F16 0.00186 -0.00088 -0.00236
F17 -0.00173 0.00142 0.00053
F18 -0.00034 0.00124 -0.00198
F19 -0.00266 0.00138 0.00086
F20 0.00432 0.00144 -0.00830
F21 -0.00112 0.00229 -0.00084
F22 -0.00005 -0.00299 0.00086
F23 -0.00083 0.00167 -0.00507
F24 -0.00595 -0.00310 0.00976
F25 -0.00036 -0.00211 0.00028
F26 -0.00094 0.00225 -0.00026
F27 -0.00313 -0.00298 0.00724
F28 0.00086 -0.00034 -0.00173
Fe1 -0.00142 -0.00343 0.00487
Fe2 0.00629 0.00606 0.00217
Fe3 0.00297 0.00054 0.00783
Fe4 0.00384 -0.00064 -0.00096
Fe5 0.00067 -0.00029 0.00430
Fe6 0.00008 -0.00022 0.00215
Fe7 -0.00019 0.00062 0.00426
Fe8 -0.00078 -0.00046 0.00003
Fe9 -0.00017 0.00019 0.00221
Fe10 -0.00031 -0.00038 0.00006
Pd1 0.28118 -0.04276 -0.09253
Pd2 0.00001 -0.00053 -0.00015
Pd3 -0.02267 0.04534 0.00248
Pd4 0.00006 0.00002 0.00044
Pd5 -0.12158 -0.00105 -0.00805
Pd6 -0.00002 -0.00011 0.00046
Pd7 0.00047 -0.00050 0.00022
Pd8 -0.01925 -0.04464 -0.00352

Pd1 moved by 0.00718 0.01317 0.00018
O1 0.01487 0.02173 0.00879
O2 -0.00447 -0.00149 -0.00489
O3 0.00337 0.00324 0.00466
O4 0.00666 0.01803 -0.00191
F1 0.00011 0.00244 -0.00178
F2 0.00159 -0.00200 0.00008
F3 0.00038 -0.00175 0.00119
F4 0.00142 -0.00161 -0.00102
F5 0.00113 -0.00228 -0.00028
F6 0.00133 -0.00214 -0.00055
F7 0.00002 0.00172 -0.00100
F8 0.00180 -0.00207 -0.00417
F9 0.00126 -0.00111 -0.00140
F10 -0.00099 0.00235 0.00004
F11 -0.00101 0.00223 -0.00054
F12 0.00091 -0.00209 0.00440
F13 -0.00154 0.00179 0.00428
F14 0.00434 0.00533 -0.00585
F15 -0.00164 0.00088 0.00079
F16 0.00222 -0.00110 -0.00169
F17 -0.00140 0.00121 0.00112
F18 -0.00036 0.00167 -0.00133
F19 -0.00229 0.00115 0.00155
F20 0.00423 0.00141 -0.00785
F21 -0.00152 0.00205 -0.00020
F22 -0.00008 -0.00260 0.00149
F23 -0.00085 0.00208 -0.00447
F24 -0.00290 0.00037 0.00940
F25 0.00003 -0.00186 0.00092
F26 -0.00136 0.00202 0.00035
F27 -0.00321 -0.00305 0.00771
F28 0.00184 -0.00117 -0.00083
Fe1 -0.00133 -0.00354 0.00324
Fe2 0.00040 0.00635 0.00158
Fe3 -0.00355 0.00114 0.00737
Fe4 0.00377 -0.00052 -0.00269
Fe5 0.00059 -0.00013 0.00248
Fe6 0.00002 -0.00002 0.00020
Fe7 -0.00009 0.00048 0.00226
Fe8 -0.00086 -0.00019 -0.00163
Fe9 -0.00002 0.00005 0.00040
Fe10 -0.00020 -0.00054 -0.00188
Pd1 -0.09462 -0.17579 -0.01941
Pd2 -0.00002 -0.00032 -0.00028
Pd3 -0.04005 0.04748 -0.00039
Pd4 0.00023 -0.00010 0.00031
Pd5 0.06037 -0.00868 0.00081
Pd6 0.00003 -0.00008 0.00006
Pd7 0.00037 -0.00057 0.00003
Pd8 0.05106 0.08960 0.00051

Pd1 moved by -0.00718 -0.01317 -0.00018
O1 -0.00611 -0.01859 0.00109
O2 -0.00444 -0.00143 -0.00450
O3 0.00341 0.00325 0.00474
O4 -0.01328 -0.02457 -0.00808
F1 0.00004 0.00261 -0.00144
F2 0.00152 -0.00205 0.00019
F3 0.00038 -0.00168 0.00130
F4 0.00141 -0.00235 0.00015
F5 0.00096 -0.00238 0.00001
F6 0.00082 -0.00224 0.00144
F7 0.00000 0.00180 -0.00089
F8 0.00119 -0.00144 -0.00453
F9 0.00142 -0.00119 -0.00109
F10 -0.00114 0.00229 0.00028
F11 -0.00119 0.00212 -0.00026
F12 0.00079 -0.00222 0.00430
F13 -0.00148 0.00175 0.00439
F14 0.00201 0.00069 -0.00961
F15 -0.00148 0.00076 0.00109
F16 0.00229 -0.00113 -0.00158
F17 -0.00125 0.00107 0.00142
F18 -0.00040 0.00173 -0.00122
F19 -0.00225 0.00109 0.00168
F20 0.00419 0.00139 -0.00764
F21 -0.00157 0.00202 -0.00012
F22 -0.00008 -0.00242 0.00179
F23 -0.00085 0.00228 -0.00419
F24 -0.00539 -0.00309 0.00606
F25 -0.00006 -0.00170 0.00090
F26 -0.00143 0.00197 0.00045
F27 -0.00323 -0.00306 0.00779
F28 0.00132 -0.00049 -0.00099
Fe1 -0.00131 -0.00361 0.00243
Fe2 0.00199 0.00063 -0.00752
Fe3 -0.00371 -0.00006 -0.00145
Fe4 0.00377 -0.00049 -0.00298
Fe5 0.00055 -0.00006 0.00160
Fe6 -0.00001 0.00002 -0.00013
Fe7 0.00047 0.00063 0.00198
Fe8 -0.00028 0.00040 -0.00261
Fe9 0.00003 -0.00005 -0.00049
Fe10 -0.00019 -0.00056 -0.00221
Pd1 0.09405 0.17592 0.01900
Pd2 -0.00002 -0.00025 -0.00030
Pd3 0.04009 -0.04693 0.00095
Pd4 0.00029 -0.00014 0.00028
Pd5 -0.06104 0.00983 -0.00081
Pd6 0.00005 -0.00007 -0.00006
Pd7 0.00033 -0.00059 -0.00002
Pd8 -0.05115 -0.08941 -0.00059

Pd1 moved by 0.00144 0.00086 0.01491
O1 -0.04208 0.03291 0.08090
O2 -0.00451 -0.00157 -0.00533
O3 0.00327 0.00322 0.00430
O4 -0.04522 0.02508 0.06669
F1 0.00011 0.00221 -0.00216
F2 0.00179 -0.00189 -0.00024
F3 0.00039 -0.00196 0.00085
F4 0.00183 -0.00175 -0.00162
F5 0.00135 -0.00215 -0.00064
F6 0.00143 -0.00213 -0.00049
F7 0.00006 0.00149 -0.00133
F8 0.00243 -0.00212 -0.00258
F9 0.00106 -0.00099 -0.00178
F10 -0.00079 0.00249 -0.00032
F11 -0.00078 0.00238 -0.00090
F12 0.00086 -0.00226 0.00448
F13 -0.00174 0.00190 0.00396
F14 0.00316 0.00516 -0.00424
F15 -0.00185 0.00104 0.00041
F16 0.00204 -0.00099 -0.00204
F17 -0.00156 0.00133 0.00072
F18 -0.00032 0.00148 -0.00167
F19 -0.00246 0.00126 0.00120
F20 0.00429 0.00142 -0.00813
F21 -0.00133 0.00215 -0.00051
F22 -0.00006 -0.00284 0.00109
F23 -0.00083 0.00183 -0.00484
F24 -0.00399 -0.00010 0.01158
F25 -0.00007 -0.00205 0.00057
F26 -0.00114 0.00214 0.00004
F27 -0.00317 -0.00301 0.00747
F28 0.00122 -0.00088 -0.00155
Fe1 -0.00138 -0.00347 0.00424
Fe2 0.00110 0.01046 0.00900
Fe3 0.00049 0.00346 0.01858
Fe4 0.00380 -0.00058 -0.00180
Fe5 0.00064 -0.00023 0.00359
Fe6 0.00006 -0.00012 0.00121
Fe7 -0.00048 0.00059 0.00331
Fe8 -0.00070 -0.00036 -0.00059
Fe9 -0.00010 0.00012 0.00153
Fe10 -0.00026 -0.00046 -0.00088
Pd1 0.06952 -0.07917 -0.16929
Pd2 0.00000 -0.00044 -0.00021
Pd3 -0.00177 -0.00167 0.00015
Pd4 0.00013 -0.00003 0.00039
Pd5 0.00996 -0.00153 -0.00824
Pd6 0.00000 -0.00010 0.00029
Pd7 0.00043 -0.00053 0.00014
Pd8 0.00519 0.01124 -0.00529

Pd1 moved by -0.00144 -0.00086 -0.01491
O1 0.04731 -0.02768 -0.06904
O2 -0.00438 -0.00134 -0.00409
O3 0.00349 0.00325 0.00512
O4 0.04234 -0.03394 -0.07883
F1 0.00005 0.00285 -0.00106
F2 0.00134 -0.00215 0.00050
F3 0.00038 -0.00149 0.00163
F4 0.00100 -0.00221 0.00078
F5 0.00074 -0.00251 0.00037
F6 0.00073 -0.00226 0.00137
F7 -0.00003 0.00202 -0.00056
F8 0.00047 -0.00137 -0.00626
F9 0.00162 -0.00131 -0.00072
F10 -0.00134 0.00214 0.00064
F11 -0.00143 0.00197 0.00009
F12 0.00085 -0.00204 0.00424
F13 -0.00130 0.00164 0.00471
F14 0.00320 0.00078 -0.01127
F15 -0.00126 0.00059 0.00147
F16 0.00246 -0.00123 -0.00124
F17 -0.00108 0.00095 0.00182
F18 -0.00044 0.00191 -0.00089
F19 -0.00210 0.00099 0.00201
F20 0.00413 0.00137 -0.00738
F21 -0.00174 0.00192 0.00018
F22 -0.00010 -0.00218 0.00218
F23 -0.00087 0.00253 -0.00382
F24 -0.00433 -0.00257 0.00395
F25 0.00005 -0.00154 0.00123
F26 -0.00163 0.00186 0.00076
F27 -0.00326 -0.00310 0.00804
F28 0.00194 -0.00079 -0.00026
Fe1 -0.00127 -0.00368 0.00143
Fe2 0.00138 -0.00334 -0.01476
Fe3 -0.00794 -0.00244 -0.01299
Fe4 0.00374 -0.00042 -0.00384
Fe5 0.00051 0.00004 0.00048
Fe6 -0.00005 0.00011 -0.00110
Fe7 0.00087 0.00053 0.00096
Fe8 -0.00046 0.00058 -0.00365
Fe9 0.00010 -0.00012 -0.00161
Fe10 -0.00013 -0.00063 -0.00317
Pd1 -0.07005 0.07945 0.16924
Pd2 -0.00003 -0.00013 -0.00037
Pd3 0.00180 0.00232 0.00041
Pd4 0.00039 -0.00021 0.00021
Pd5 -0.01072 0.00268 0.00825
Pd6 0.00008 -0.00005 -0.00028
Pd7 0.00026 -0.00062 -0.00013
Pd8 -0.00528 -0.01110 0.00527

Pd5 moved by 0.01500 0.00013 0.00018
O1 0.03826 0.01451 0.03545
O2 -0.00452 -0.00157 -0.00532
O3 0.00326 0.00323 0.00423
O4 0.02703 0.00924 0.02388
F1 0.00011 0.00219 -0.00217
F2 0.00182 -0.00187 -0.00029
F3 0.00039 -0.00199 0.00080
F4 0.00175 -0.00172 -0.00129
F5 0.00135 -0.00215 -0.00063
F6 0.00158 -0.00204 -0.00044
F7 0.00006 0.00145 -0.00138
F8 0.00113 -0.00161 -0.00498
F9 0.00106 -0.00100 -0.00177
F10 -0.00076 0.00251 -0.00034
F11 -0.00079 0.00237 -0.00089
F12 0.00081 -0.00241 0.00371
F13 -0.00177 0.00192 0.00391
F14 0.00139 0.00120 -0.00662
F15 -0.00184 0.00104 0.00042
F16 0.00201 -0.00097 -0.00208
F17 -0.00159 0.00132 0.00075
F18 -0.00035 0.00142 -0.00171
F19 -0.00251 0.00128 0.00114
F20 0.00428 0.00142 -0.00813
F21 -0.00127 0.00219 -0.00057
F22 -0.00006 -0.00283 0.00111
F23 -0.00083 0.00184 -0.00483
F24 -0.00612 -0.00292 0.00887
F25 -0.00020 -0.00192 0.00039
F26 -0.00111 0.00216 -0.00001
F27 -0.00316 -0.00301 0.00744
F28 0.00127 -0.00083 -0.00150
Fe1 -0.00138 -0.00347 0.00422
Fe2 0.00281 0.00513 0.00022
Fe3 -0.00076 0.00061 0.00631
Fe4 0.00381 -0.00059 -0.00168
Fe5 0.00064 -0.00022 0.00357
Fe6 0.00006 -0.00014 0.00135
Fe7 -0.00023 0.00060 0.00343
Fe8 -0.00071 -0.00024 -0.00060
Fe9 -0.00010 0.00012 0.00150
Fe10 -0.00027 -0.00045 -0.00074
Pd1 0.12105 0.00305 -0.00184
Pd2 0.00000 -0.00045 -0.00020
Pd3 0.02050 0.05700 -0.00195
Pd4 0.00013 -0.00003 0.00039
Pd5 -0.22498 -0.04077 -0.05852
Pd6 0.00000 -0.00010 0.00030
Pd7 0.00043 -0.00053 0.00015
Pd8 0.01836 -0.04198 -0.00305

Pd5 moved by -0.01500 -0.00013 -0.00018
O1 -0.02750 -0.01006 -0.02364
O2 -0.00440 -0.00136 -0.00410
O3 0.00351 0.00325 0.00517
O4 -0.03575 -0.01720 -0.03572
F1 0.00005 0.00285 -0.00107
F2 0.00129 -0.00219 0.00057
F3 0.00038 -0.00143 0.00171
F4 0.00108 -0.00224 0.00045
F5 0.00076 -0.00250 0.00035
F6 0.00059 -0.00233 0.00128
F7 -0.00004 0.00208 -0.00049
F8 0.00185 -0.00190 -0.00371
F9 0.00160 -0.00130 -0.00074
F10 -0.00136 0.00213 0.00064
F11 -0.00141 0.00198 0.00007
F12 0.00088 -0.00188 0.00497
F13 -0.00125 0.00161 0.00478
F14 0.00500 0.00491 -0.00886
F15 -0.00129 0.00061 0.00144
F16 0.00251 -0.00127 -0.00118
F17 -0.00107 0.00097 0.00178
F18 -0.00042 0.00200 -0.00082
F19 -0.00202 0.00095 0.00210
F20 0.00413 0.00137 -0.00738
F21 -0.00182 0.00187 0.00027
F22 -0.00010 -0.00220 0.00215
F23 -0.00086 0.00251 -0.00385
F24 -0.00225 0.00012 0.00660
F25 0.00019 -0.00165 0.00145
F26 -0.00169 0.00183 0.00083
F27 -0.00327 -0.00310 0.00807
F28 0.00189 -0.00085 -0.00033
Fe1 -0.00127 -0.00366 0.00151
Fe2 -0.00017 0.00199 -0.00593
Fe3 -0.00675 0.00039 -0.00064
Fe4 0.00373 -0.00041 -0.00404
Fe5 0.00051 0.00003 0.00056
Fe6 -0.00006 0.00014 -0.00132
Fe7 0.00061 0.00052 0.00076
Fe8 -0.00045 0.00043 -0.00358
Fe9 0.00011 -0.00012 -0.00153
Fe10 -0.00012 -0.00066 -0.00339
Pd1 -0.12185 -0.00282 0.00135
Pd2 -0.00004 -0.00013 -0.00039
Pd3 -0.02047 -0.05638 0.00253
Pd4 0.00040 -0.00021 0.00019
Pd5 0.22466 0.04187 0.05850
Pd6 0.00009 -0.00005 -0.00031
Pd7 0.00026 -0.00063 -0.00015
Pd8 -0.01844 0.04210 0.00305

Pd5 moved by 0.00144 0.00086 0.01491
O1 0.03244 0.01803 0.05176
O2 -0.00457 -0.00165 -0.00572
O3 0.00315 0.00322 0.00376
O4 0.02159 0.01198 0.04021
F1 0.00015 0.00198 -0.00253
F2 0.00205 -0.00173 -0.00068
F3 0.00039 -0.00224 0.00039
F4 0.00149 -0.00180 -0.00183
F5 0.00157 -0.00202 -0.00098
F6 0.00129 -0.00221 -0.00102
F7 0.00011 0.00118 -0.00179
F8 0.00168 -0.00174 -0.00456
F9 0.00086 -0.00089 -0.00214
F10 -0.00055 0.00259 -0.00069
F11 -0.00056 0.00252 -0.00124
F12 0.00095 -0.00200 0.00414
F13 -0.00199 0.00206 0.00352
F14 0.00157 0.00204 -0.00421
F15 -0.00204 0.00120 0.00005
F16 0.00180 -0.00084 -0.00250
F17 -0.00179 0.00145 0.00035
F18 -0.00033 0.00117 -0.00215
F19 -0.00270 0.00143 0.00073
F20 0.00432 0.00143 -0.00840
F21 -0.00108 0.00234 -0.00097
F22 -0.00005 -0.00307 0.00074
F23 -0.00082 0.00159 -0.00519
F24 -0.00582 -0.00235 0.01133
F25 -0.00008 -0.00209 0.00036
F26 -0.00086 0.00230 -0.00039
F27 -0.00310 -0.00296 0.00715
F28 0.00126 -0.00075 -0.00149
Fe1 -0.00143 -0.00340 0.00519
Fe2 0.00343 0.00586 0.00127
Fe3 -0.00081 0.00124 0.00698
Fe4 0.00386 -0.00067 -0.00060
Fe5 0.00068 -0.00032 0.00464
Fe6 0.00009 -0.00025 0.00255
Fe7 -0.00037 0.00034 0.00506
Fe8 -0.00104 -0.00030 0.00094
Fe9 -0.00018 0.00020 0.00258
Fe10 -0.00033 -0.00035 0.00045
Pd1 0.01959 -0.00362 -0.00936
Pd2 0.00002 -0.00058 -0.00013
Pd3 0.00605 0.01953 -0.00875
Pd4 0.00002 0.00005 0.00045
Pd5 -0.08110 -0.04786 -0.07915
Pd6 -0.00003 -0.00012 0.00054
Pd7 0.00050 -0.00049 0.00026
Pd8 0.00074 0.00054 -0.00893

Pd6 moved by 0.01500 0.00013 0.00018
O1 0.00449 0.00151 0.00496
O2 -0.00466 -0.00147 -0.00676
O3 0.00305 0.00327 0.00283
O4 -0.00334 -0.00324 -0.00448
F1 0.00007 0.00266 -0.00139
F2 0.00145 -0.00209 0.00032
F3 0.00040 -0.00164 0.00151
F4 0.00127 -0.00207 -0.00023
F5 0.00096 -0.00239 0.00005
F6 0.00096 -0.00227 0.00063
F7 -0.00005 0.00163 -0.00097
F8 0.00162 -0.00184 -0.00416
F9 0.00140 -0.00117 -0.00101
F10 -0.00119 0.00224 0.00037
F11 -0.00106 0.00211 -0.00035
F12 0.00084 -0.00202 0.00457
F13 -0.00159 0.00146 0.00445
F14 0.00319 0.00303 -0.00761
F15 -0.00178 0.00071 0.00113
F16 0.00235 -0.00118 -0.00143
F17 -0.00121 0.00108 0.00149
F18 -0.00039 0.00184 -0.00105
F19 -0.00215 0.00105 0.00184
F20 0.00974 0.00126 -0.01302
F21 -0.00167 0.00196 0.00006
F22 -0.00008 -0.00241 0.00183
F23 -0.00095 0.00199 -0.00432
F24 -0.00424 -0.00141 0.00793
F25 -0.00003 -0.00163 0.00113
F26 -0.00148 0.00206 0.00054
F27 0.00290 -0.00375 0.00218
F28 0.00169 -0.00092 -0.00070
Fe1 0.00340 -0.00176 0.00032
Fe2 0.00135 0.00352 -0.00348
Fe3 -0.00378 0.00054 0.00234
Fe4 0.00698 0.00261 -0.00511
Fe5 0.00052 0.00008 0.00146
Fe6 -0.00003 0.00003 -0.00065
Fe7 0.00023 0.00050 0.00147
Fe8 -0.00060 0.00015 -0.00275
Fe9 0.00002 -0.00004 -0.00070
Fe10 -0.00009 -0.00056 -0.00267
Pd1 -0.00020 0.00008 -0.00034
Pd2 0.10300 -0.00120 0.00219
Pd3 0.00001 0.00036 0.00025
Pd4 0.01945 0.04842 0.00093
Pd5 -0.00038 0.00056 -0.00007
Pd6 -0.15909 -0.00909 0.01528
Pd7 0.01870 -0.04266 0.00135
Pd8 -0.00002 0.00008 -0.00014

Pd6 moved by -0.01500 -0.00013 -0.00018
O1 0.00442 0.00141 0.00450
O2 -0.00416 -0.00150 -0.00256
O3 0.00361 0.00327 0.00650
O4 -0.00344 -0.00324 -0.00498
F1 0.00009 0.00238 -0.00185
F2 0.00165 -0.00196 -0.00004
F3 0.00037 -0.00179 0.00100
F4 0.00154 -0.00191 -0.00062
F5 0.00115 -0.00226 -0.00033
F6 0.00123 -0.00209 0.00021
F7 0.00005 0.00190 -0.00089
F8 0.00138 -0.00169 -0.00456
F9 0.00126 -0.00112 -0.00151
F10 -0.00093 0.00240 -0.00007
F11 -0.00114 0.00225 -0.00046
F12 0.00086 -0.00231 0.00413
F13 -0.00143 0.00206 0.00424
F14 0.00325 0.00308 -0.00792
F15 -0.00133 0.00095 0.00073
F16 0.00217 -0.00106 -0.00183
F17 -0.00145 0.00121 0.00104
F18 -0.00038 0.00158 -0.00148
F19 -0.00238 0.00119 0.00140
F20 -0.00122 0.00157 -0.00261
F21 -0.00142 0.00210 -0.00036
F22 -0.00008 -0.00263 0.00143
F23 -0.00074 0.00236 -0.00436
F24 -0.00418 -0.00139 0.00761
F25 0.00002 -0.00191 0.00071
F26 -0.00132 0.00194 0.00026
F27 -0.00939 -0.00244 0.01345
F28 0.00145 -0.00073 -0.00114
Fe1 -0.00623 -0.00543 0.00530
Fe2 0.00130 0.00361 -0.00230
Fe3 -0.00375 0.00046 0.00344
Fe4 0.00072 -0.00353 -0.00054
Fe5 0.00064 -0.00027 0.00266
Fe6 0.00003 -0.00003 0.00068
Fe7 0.00016 0.00060 0.00272
Fe8 -0.00055 0.00004 -0.00144
Fe9 -0.00002 0.00004 0.00068
Fe10 -0.00030 -0.00055 -0.00146
Pd1 -0.00032 0.00016 -0.00025
Pd2 -0.10307 0.00067 -0.00269
Pd3 0.00003 0.00021 0.00033
Pd4 -0.01895 -0.04867 -0.00035
Pd5 -0.00031 0.00060 0.00007
Pd6 0.15919 0.00897 -0.01531
Pd7 -0.01800 0.04148 -0.00135
Pd8 -0.00006 0.00006 0.00014

Pd6 moved by 0.00144 0.00086 0.01491
O1 0.00422 0.00109 0.00291
O2 -0.00101 0.00120 0.00820
O3 0.00741 0.00507 0.01773
O4 -0.00381 -0.00326 -0.00659
F1 0.00013 0.00148 -0.00330
F2 0.00239 -0.00158 -0.00134
F3 0.00034 -0.00242 -0.00055
F4 0.00245 -0.00140 -0.00195
F5 0.00184 -0.00180 -0.00162
F6 0.00209 -0.00154 -0.00111
F7 0.00145 0.00161 -0.00324
F8 0.00056 -0.00121 -0.00593
F9 0.00069 -0.00086 -0.00306
F10 -0.00011 0.00290 -0.00144
F11 -0.00164 0.00275 -0.00088
F12 0.00090 -0.00325 0.00277
F13 -0.00127 0.00336 0.00362
F14 0.00341 0.00323 -0.00894
F15 -0.00105 0.00217 -0.00138
F16 0.00146 -0.00068 -0.00318
F17 -0.00220 0.00163 -0.00038
F18 -0.00037 0.00070 -0.00291
F19 -0.00316 0.00166 -0.00006
F20 0.01191 0.00298 0.04792
F21 -0.00058 0.00260 -0.00174
F22 -0.00007 -0.00342 0.00008
F23 0.00065 0.00160 -0.00506
F24 -0.00397 -0.00132 0.00658
F25 0.00018 -0.00290 -0.00071
F26 -0.00118 0.00121 -0.00004
F27 0.00090 0.00244 0.06903
F28 0.00067 -0.00013 -0.00255
Fe1 -0.02225 -0.01232 0.00352
Fe2 0.00112 0.00386 0.00144
Fe3 -0.00360 0.00018 0.00722
Fe4 -0.01402 -0.01501 -0.00216
Fe5 0.00109 -0.00090 0.00657
Fe6 0.00017 -0.00032 0.00505
Fe7 -0.00008 0.00092 0.00693
Fe8 -0.00038 -0.00032 0.00273
Fe9 -0.00020 0.00030 0.00500
Fe10 -0.00067 0.00029 0.00245
Pd1 -0.00072 0.00044 0.00001
Pd2 0.01061 0.00299 -0.00564
Pd3 0.00008 -0.00027 0.00060
Pd4 0.00816 0.00769 -0.00502
Pd5 -0.00006 0.00075 0.00049
Pd6 0.00091 0.00051 -0.12256
Pd7 -0.00322 -0.00271 -0.00836
Pd8 -0.00019 -0.00001 0.00103
```

### The modes' shifts

Each relaxed mode's eigenvector was applied to the two cells' dynamical matrices, which gives its frequency in each to first order and keeps the modes paired. The bulk modulus from the two cells is 0.6271/0.02400 = 26.1 GPa. For the highest mode the slope is (714.03 − 712.99)/0.6271 = 1.66 cm⁻¹ per GPa, and its Grüneisen parameter, the modulus times the slope over the frequency, is 26.1 × 1.66/713.9 = 0.06. An error bar is half the difference between the slopes from squeezing and from stretching, so it holds both the noise and the curvature.

| cm⁻¹ | Symmetry | Squeezed | Stretched | Slope (cm⁻¹ per GPa) | Grüneisen parameter | Kinetic energy and motion |
| --- | --- | --- | --- | --- | --- | --- |
| 20.49 | Bg | 20.47 | 20.77 | -0.48 ± 0.37 | -0.61 | Pd 84% |
| 23.37 | Bu | 23.38 | 23.67 | -0.46 ± 0.48 | -0.51 | F 47%, Fe 46% |
| 25.23 | Ag | 25.47 | 25.21 | 0.42 ± 0.37 | 0.43 | Pd 88% |
| 27.73 | Bg | 29.19 | 27.25 | 3.10 ± 1.78 | 2.92 | Pd 63%, F 18% |
| 29.26 | Bu | 29.02 | 29.80 | -1.25 ± 0.42 | -1.11 | Pd 54%, F 28%, Fe 16% |
| 34.41 | Au | 34.81 | 34.53 | 0.45 ± 0.85 | 0.34 | Pd 35%, F 32%, Fe 32% |
| 36.22 | Au | 36.04 | 36.48 | -0.70 ± 0.10 | -0.50 | F 50%, Fe 44% |
| 54.37 | Au | 54.88 | 54.43 | 0.72 ± 0.98 | 0.34 | F 49%, Fe 40% |
| 55.56 | Bg | 56.47 | 54.97 | 2.40 ± 0.67 | 1.13 | Pd 42%, F 35%, Fe 22% |
| 64.44 | Bu | 65.53 | 64.29 | 1.98 ± 1.62 | 0.80 | F 46%, Fe 28%, Pd 25% |
| 71.31 | Bg | 71.76 | 71.28 | 0.76 ± 0.74 | 0.28 | F 60%, Fe 39% |
| 72.66 | Ag | 73.48 | 72.34 | 1.81 ± 0.94 | 0.65 | F 57%, Fe 39% |
| 77.41 | Ag | 79.07 | 76.17 | 4.62 ± 0.96 | 1.56 | F 59%, Fe 37% |
| 80.27 | Bu | 81.55 | 79.49 | 3.28 ± 0.99 | 1.07 | F 47%, Pd 40% |
| 84.68 | Bg | 85.60 | 84.08 | 2.43 ± 0.68 | 0.75 | Pd 81%, F 17% |
| 85.51 | Bu | 85.97 | 85.30 | 1.06 ± 0.46 | 0.32 | Pd 85% |
| 94.90 | Bg | 98.90 | 91.82 | 11.30 ± 2.21 | 3.11 | F 83% |
| 96.10 | Au | 98.69 | 94.15 | 7.23 ± 1.50 | 1.97 | F 75%, Fe 16% |
| 96.75 | Ag | 101.64 | 92.87 | 13.97 ± 2.52 | 3.77 | F 95% |
| 104.28 | Bu | 105.51 | 103.33 | 3.48 ± 0.69 | 0.87 | F 71%, Pd 22% |
| 105.72 | Bg | 106.26 | 105.43 | 1.31 ± 0.51 | 0.32 | Pd 44%, F 41% |
| 106.37 | Au | 109.74 | 103.89 | 9.33 ± 2.00 | 2.29 | F 88% |
| 108.20 | Ag | 110.71 | 106.50 | 6.70 ± 1.72 | 1.62 | F 62%, Fe 26% |
| 114.76 | Bu | 116.80 | 113.30 | 5.57 ± 1.30 | 1.27 | F 65%, Pd 24% |
| 115.52 | Bg | 119.63 | 112.19 | 11.87 ± 2.02 | 2.69 | F 87% |
| 118.22 | Au | 118.56 | 118.18 | 0.60 ± 0.52 | 0.13 | F 60%, Pd 31% |
| 119.19 | Ag | 121.60 | 117.24 | 6.94 ± 1.17 | 1.52 | F 73%, Pd 17% |
| 120.09 | Au | 120.51 | 119.89 | 1.00 ± 0.41 | 0.22 | Pd 51%, F 35% |
| 120.96 | Ag | 121.87 | 120.18 | 2.70 ± 0.40 | 0.58 | Pd 63%, F 27% |
| 123.46 | Bu | 123.93 | 123.39 | 0.86 ± 0.68 | 0.18 | F 83% |
| 131.26 | Bg | 134.15 | 128.96 | 8.29 ± 1.48 | 1.65 | F 76% |
| 134.56 | Au | 135.88 | 133.32 | 4.09 ± 0.39 | 0.79 | Pd 85% |
| 134.84 | Ag | 137.01 | 132.85 | 6.63 ± 0.69 | 1.28 | Pd 72%, F 26% |
| 135.16 | Bg | 136.97 | 133.74 | 5.16 ± 0.94 | 1.00 | F 73% |
| 136.56 | Bu | 138.78 | 134.83 | 6.30 ± 1.21 | 1.21 | F 78%, Fe 15% |
| 138.85 | Ag | 141.13 | 136.87 | 6.80 ± 0.93 | 1.28 | Pd 51%, F 40% |
| 140.57 | Au | 142.67 | 138.79 | 6.18 ± 0.90 | 1.15 | Pd 51%, F 37% |
| 146.54 | Au | 147.53 | 145.72 | 2.89 ± 0.44 | 0.51 | Pd 50%, F 42% |
| 147.18 | Ag | 149.08 | 145.49 | 5.73 ± 0.69 | 1.02 | Pd 62%, F 31% |
| 150.09 | Bg | 151.44 | 148.78 | 4.23 ± 0.35 | 0.74 | Pd 89% |
| 150.26 | Bu | 151.38 | 149.18 | 3.51 ± 0.29 | 0.61 | Pd 89% |
| 163.30 | Ag | 166.43 | 160.46 | 9.51 ± 1.09 | 1.52 | F 83% |
| 164.54 | Au | 165.76 | 163.63 | 3.40 ± 0.74 | 0.54 | F 58%, Fe 31% |
| 164.54 | Bg | 167.24 | 162.07 | 8.24 ± 0.89 | 1.31 | F 91% |
| 170.57 | Ag | 171.44 | 170.01 | 2.28 ± 0.66 | 0.35 | F 70%, Fe 24% |
| 173.79 | Bu | 175.60 | 172.28 | 5.28 ± 0.82 | 0.79 | F 85% |
| 174.90 | Au | 176.98 | 173.23 | 5.97 ± 1.04 | 0.89 | F 84% |
| 178.87 | Bu | 179.38 | 178.51 | 1.38 ± 0.32 | 0.20 | F 88% |
| 179.32 | Au | 179.60 | 179.17 | 0.69 ± 0.27 | 0.10 | F 88% |
| 184.93 | Bg | 188.10 | 182.14 | 9.51 ± 1.22 | 1.34 | F 78%, Fe 21% |
| 185.81 | Ag | 189.54 | 182.49 | 11.25 ± 1.36 | 1.58 | F 78%, Fe 21% |
| 191.63 | Bu | 193.35 | 190.18 | 5.04 ± 0.75 | 0.69 | F 60%, Fe 29% |
| 193.54 | Bg | 197.19 | 190.17 | 11.20 ± 1.16 | 1.51 | F 64%, Fe 22% |
| 195.17 | Bu | 196.86 | 193.77 | 4.94 ± 0.78 | 0.66 | F 63%, Fe 32% |
| 195.21 | Au | 197.24 | 193.53 | 5.93 ± 0.94 | 0.79 | F 70%, Fe 28% |
| 199.24 | Ag | 201.37 | 197.29 | 6.51 ± 0.74 | 0.85 | F 80%, Fe 19% |
| 199.34 | Bg | 200.07 | 198.81 | 2.01 ± 0.46 | 0.26 | F 61%, Fe 33% |
| 208.69 | Bu | 208.96 | 208.73 | 0.37 ± 0.52 | 0.05 | F 58%, Fe 38% |
| 208.97 | Ag | 210.98 | 207.24 | 5.97 ± 0.84 | 0.75 | F 68%, Fe 32% |
| 210.32 | Au | 211.79 | 209.21 | 4.12 ± 0.84 | 0.51 | F 62%, Fe 37% |
| 210.40 | Bg | 212.41 | 208.63 | 6.03 ± 0.76 | 0.75 | F 67%, Fe 27% |
| 213.13 | Au | 214.41 | 212.28 | 3.40 ± 0.91 | 0.42 | F 58%, Fe 42% |
| 213.30 | Bu | 214.87 | 212.16 | 4.33 ± 0.97 | 0.53 | F 57%, Fe 39% |
| 220.59 | Au | 221.97 | 219.60 | 3.77 ± 0.86 | 0.45 | F 68%, Fe 30% |
| 222.68 | Bu | 223.40 | 222.19 | 1.93 ± 0.51 | 0.23 | F 63%, Fe 32% |
| 233.96 | Bg | 235.59 | 232.59 | 4.79 ± 0.72 | 0.53 | F 84%, Fe 16% |
| 234.12 | Ag | 235.69 | 232.80 | 4.61 ± 0.69 | 0.51 | F 82%, Fe 16% |
| 234.27 | Bu | 235.38 | 233.22 | 3.45 ± 0.31 | 0.38 | F 76%, Fe 22% |
| 234.93 | Au | 235.88 | 234.03 | 2.96 ± 0.26 | 0.33 | F 72%, Fe 28% |
| 240.28 | Au | 242.47 | 238.27 | 6.70 ± 0.73 | 0.73 | F 72%, Fe 19% |
| 240.97 | Au | 244.10 | 237.90 | 9.88 ± 0.75 | 1.07 | Pd 90% |
| 240.97 | Ag | 244.20 | 237.79 | 10.21 ± 0.74 | 1.11 | Pd 97% |
| 241.68 | Bu | 243.54 | 240.01 | 5.64 ± 0.67 | 0.61 | F 67%, Fe 23% |
| 249.56 | Bg | 252.43 | 246.75 | 9.05 ± 0.66 | 0.95 | Pd 74%, F 17% |
| 252.00 | Bu | 254.50 | 249.53 | 7.93 ± 0.55 | 0.82 | Pd 96% |
| 255.07 | Bg | 257.20 | 252.97 | 6.75 ± 0.49 | 0.69 | Pd 69%, F 18% |
| 258.77 | Ag | 260.88 | 256.76 | 6.58 ± 0.59 | 0.66 | F 68%, Fe 30% |
| 264.16 | Bg | 266.48 | 262.10 | 6.98 ± 0.85 | 0.69 | F 87% |
| 264.55 | Ag | 266.24 | 263.03 | 5.13 ± 0.59 | 0.51 | F 77%, Fe 21% |
| 265.77 | Bu | 267.82 | 263.77 | 6.47 ± 0.49 | 0.64 | Pd 73% |
| 274.94 | Bg | 276.28 | 273.59 | 4.29 ± 0.26 | 0.41 | Pd 33%, Fe 31%, F 31% |
| 282.58 | Au | 286.00 | 279.21 | 10.83 ± 0.78 | 1.00 | F 77%, Fe 21% |
| 285.46 | Bu | 289.53 | 281.50 | 12.80 ± 1.02 | 1.17 | F 78%, Fe 20% |
| 290.38 | Ag | 293.66 | 287.23 | 10.26 ± 0.87 | 0.92 | F 88% |
| 292.22 | Bg | 295.94 | 288.60 | 11.70 ± 0.91 | 1.05 | F 88% |
| 294.33 | Au | 298.05 | 290.49 | 12.05 ± 0.56 | 1.07 | F 69%, Fe 31% |
| 296.39 | Ag | 299.65 | 293.29 | 10.14 ± 0.91 | 0.89 | F 86% |
| 298.15 | Au | 300.28 | 296.22 | 6.49 ± 0.75 | 0.57 | F 63%, Fe 34% |
| 298.33 | Bu | 301.66 | 294.81 | 10.92 ± 0.38 | 0.96 | Fe 49%, F 44% |
| 300.24 | Bg | 304.14 | 296.40 | 12.35 ± 0.90 | 1.07 | F 83% |
| 300.66 | Ag | 303.70 | 297.76 | 9.47 ± 0.81 | 0.82 | F 82% |
| 311.54 | Ag | 314.98 | 308.03 | 11.07 ± 0.58 | 0.93 | F 58%, Fe 40% |
| 312.89 | Bg | 316.34 | 309.38 | 11.09 ± 0.62 | 0.93 | F 58%, Fe 41% |
| 321.18 | Au | 325.28 | 317.05 | 13.13 ± 0.78 | 1.07 | F 69%, Fe 30% |
| 322.32 | Bu | 323.89 | 320.86 | 4.82 ± 0.47 | 0.39 | F 65%, Fe 23% |
| 324.24 | Bu | 327.88 | 320.57 | 11.67 ± 0.71 | 0.94 | F 71%, Fe 25% |
| 328.03 | Bg | 330.40 | 325.78 | 7.37 ± 0.65 | 0.59 | F 73% |
| 330.06 | Ag | 332.93 | 326.98 | 9.48 ± 0.28 | 0.75 | Fe 54%, F 42% |
| 335.74 | Bg | 337.62 | 333.64 | 6.34 ± 0.06 | 0.49 | Fe 58%, F 34% |
| 348.27 | Au | 350.83 | 345.38 | 8.70 ± 0.04 | 0.65 | Fe 64%, F 33% |
| 350.60 | Bu | 353.18 | 347.70 | 8.74 ± 0.05 | 0.65 | Fe 64%, F 34% |
| 353.96 | Au | 355.75 | 351.80 | 6.30 ± 0.18 | 0.47 | Fe 66%, F 33%; stretches Fe–F |
| 355.01 | Bu | 356.69 | 352.97 | 5.93 ± 0.20 | 0.44 | Fe 68%, F 30%; stretches Fe–F |
| 363.78 | Bg | 367.18 | 360.01 | 11.44 ± 0.13 | 0.82 | F 57%, Fe 38% |
| 364.85 | Ag | 368.28 | 361.02 | 11.57 ± 0.10 | 0.83 | F 60%, Fe 40%; stretches Fe–F |
| 379.96 | Bu | 382.46 | 377.25 | 8.31 ± 0.18 | 0.57 | O 46%, Fe 40% |
| 382.87 | Au | 386.47 | 378.80 | 12.23 ± 0.03 | 0.83 | Fe 74%, F 23%; stretches Fe–F |
| 384.17 | Bg | 385.54 | 382.88 | 4.25 ± 0.40 | 0.29 | O 92% |
| 386.77 | Bu | 388.79 | 384.59 | 6.70 ± 0.18 | 0.45 | O 50%, Fe 36% |
| 405.73 | Au | 407.56 | 403.88 | 5.87 ± 0.34 | 0.38 | O 80% |
| 409.12 | Ag | 410.62 | 407.50 | 4.97 ± 0.13 | 0.32 | O 86% |
| 425.94 | Ag | 425.70 | 425.14 | 0.89 ± 1.60 | 0.05 | F 96%; stretches Fe–F |
| 426.91 | Bg | 426.61 | 426.20 | 0.66 ± 1.58 | 0.04 | F 96%; stretches Fe–F |
| 444.86 | Au | 444.81 | 444.98 | -0.27 ± 0.10 | -0.02 | O 74%, Pd 18% |
| 446.21 | Ag | 446.32 | 446.17 | 0.24 ± 0.14 | 0.01 | O 74%, Pd 18% |
| 451.11 | Ag | 451.04 | 450.24 | 1.27 ± 1.43 | 0.07 | F 77%, Fe 17%; stretches Fe–F |
| 451.32 | Bg | 451.24 | 450.37 | 1.39 ± 1.55 | 0.08 | F 83%, Fe 16%; stretches Fe–F |
| 452.77 | Au | 453.66 | 450.99 | 4.25 ± 1.15 | 0.25 | F 71%, Fe 20%; stretches Fe–F |
| 454.93 | Bu | 455.70 | 453.24 | 3.93 ± 1.23 | 0.23 | F 75%, Fe 21%; stretches Fe–F |
| 469.53 | Bu | 470.63 | 467.89 | 4.37 ± 0.59 | 0.24 | F 49%, O 28%, Fe 17%; stretches Fe–F |
| 472.31 | Bg | 473.93 | 470.12 | 6.08 ± 0.54 | 0.34 | F 46%, O 29%, Fe 20%; stretches Fe–F |
| 473.42 | Ag | 474.84 | 471.11 | 5.95 ± 1.04 | 0.33 | F 73%, Fe 23%; stretches Fe–F |
| 477.87 | Au | 477.71 | 477.12 | 0.94 ± 1.41 | 0.05 | F 81%, Fe 18%; stretches Fe–F |
| 479.54 | Bu | 479.42 | 478.83 | 0.94 ± 1.27 | 0.05 | F 65%, O 17%; stretches Fe–F |
| 481.04 | Bg | 482.52 | 479.10 | 5.46 ± 0.39 | 0.30 | O 44%, F 36%; stretches Fe–F |
| 486.99 | Au | 487.54 | 485.43 | 3.36 ± 1.42 | 0.18 | F 79%, Fe 19%; stretches Fe–F |
| 489.03 | Bu | 489.62 | 487.75 | 2.99 ± 0.93 | 0.16 | F 56%, O 27%; stretches Fe–F |
| 503.21 | Ag | 503.11 | 502.23 | 1.40 ± 1.66 | 0.07 | F 80%, Fe 18%; stretches Fe–F |
| 504.91 | Bg | 504.60 | 504.21 | 0.61 ± 1.59 | 0.03 | F 77%, Fe 17%; stretches Fe–F |
| 509.85 | Au | 509.75 | 508.78 | 1.55 ± 1.79 | 0.08 | F 83%, Fe 17%; stretches Fe–F |
| 510.91 | Bu | 510.94 | 509.74 | 1.93 ± 1.70 | 0.10 | F 81%, Fe 16%; stretches Fe–F |
| 513.44 | Ag | 513.90 | 512.00 | 3.03 ± 1.39 | 0.15 | F 84%, Fe 16%; stretches Fe–F |
| 513.94 | Bg | 514.59 | 512.34 | 3.59 ± 1.29 | 0.18 | F 82%, Fe 16%; stretches Fe–F |
| 516.28 | Bu | 516.30 | 515.21 | 1.73 ± 1.57 | 0.09 | F 83%, Fe 15%; stretches Fe–F |
| 516.48 | Au | 516.54 | 515.40 | 1.82 ± 1.53 | 0.09 | F 84%, Fe 16%; stretches Fe–F |
| 530.50 | Au | 533.09 | 526.92 | 9.84 ± 0.98 | 0.48 | F 72%, Fe 17%; stretches Fe–F |
| 533.46 | Bu | 533.03 | 532.84 | 0.30 ± 1.65 | 0.01 | F 79%, Fe 16%; stretches Fe–F |
| 630.47 | Ag | 628.29 | 631.75 | -5.52 ± 1.81 | -0.23 | F 92%; stretches Fe–F |
| 630.51 | Bg | 628.29 | 631.76 | -5.54 ± 1.91 | -0.23 | F 93%; stretches Fe–F |
| 635.48 | Au | 633.64 | 636.36 | -4.33 ± 1.80 | -0.18 | F 90%; stretches Fe–F |
| 636.12 | Bu | 634.16 | 637.14 | -4.75 ± 1.82 | -0.19 | F 90%; stretches Fe–F |
| 638.59 | Ag | 637.12 | 639.15 | -3.23 ± 1.67 | -0.13 | F 83%; stretches Fe–F |
| 641.12 | Bg | 639.38 | 641.96 | -4.11 ± 1.70 | -0.17 | F 86%; stretches Fe–F |
| 663.10 | Au | 662.96 | 662.19 | 1.24 ± 1.60 | 0.05 | O 72%, F 15%; stretches Fe–O |
| 677.97 | Ag | 677.80 | 676.97 | 1.33 ± 1.80 | 0.05 | O 74%, Fe 17%; stretches Fe–O |
| 702.45 | Bu | 702.52 | 701.48 | 1.66 ± 1.36 | 0.06 | O 82%; stretches Fe–O |
| 713.95 | Bg | 714.03 | 712.99 | 1.66 ± 1.29 | 0.06 | O 83%; stretches Fe–O |

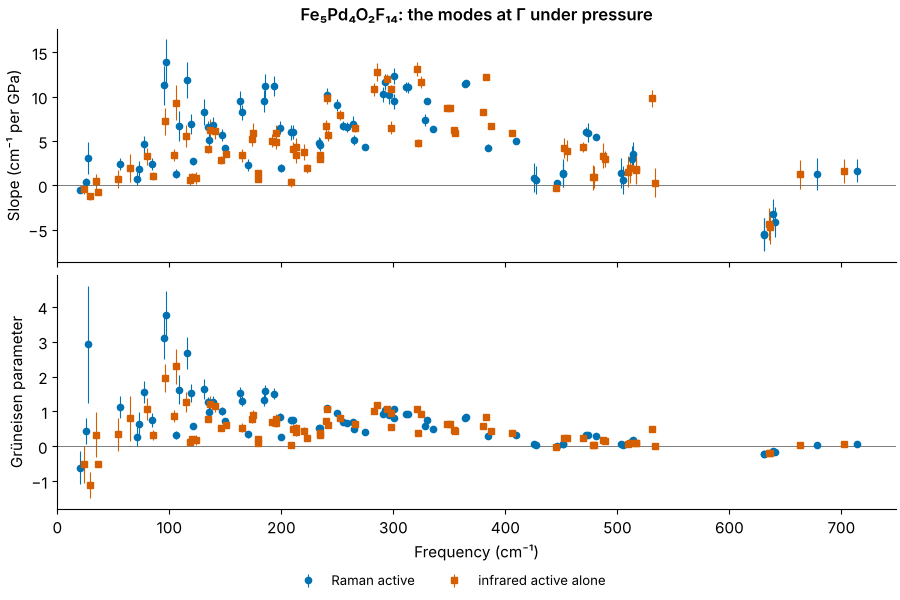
The slope with pressure (top) and the Grüneisen parameter (bottom) of each mode at Γ of polymorph S1 of Fe5Pd4O2F14. An error bar is half the difference between the slopes from squeezing and from stretching.

The error bars are numerical, and rounded up. They leave out the functional's own error, which is usually the larger, and all effects of temperature.

```
Our DFT code, r²SCAN+rVV10+U with spin, the stress and forces of a strained cell: 50 atoms (C2/c at rest), 8×8×2 k-points, 500 eV, 68 s (median of 12 runs) on one NVIDIA GB200 GPU
Our DFT code, r²SCAN+rVV10+U with spin, the forces in the squeezed cell: 50 atoms (C2/c at rest), 8×8×2 k-points, 500 eV, 78 s (median of 76 runs) on one NVIDIA GB200 GPU
Our DFT code, r²SCAN+rVV10+U with spin, the forces in the stretched cell: 50 atoms (C2/c at rest), 8×8×2 k-points, 500 eV, 125 s (median of 76 runs) on one NVIDIA GB200 GPU
```

## Thermal expansion and heat capacity of polymorph S1

The phonons here are calculated in the learned interatomic potential that was used for the structure search.

A harmonic crystal doesn't expand. A real one does because its frequencies change with strain, so that straining it can lower the phonons' free energy at the cost of some elastic energy. Two routes are taken. The first expands to first order about the static structure, which gives every direction. The second finds the least of the free energy over several volumes, which also gives the bulk modulus against temperature, but it keeps the static shape of the cell at each volume. Neither includes the change of frequency that the phonons' own amplitudes bring.

### Polymorph S1

The structure (C2/c, 50 atoms) was taken from DFT and relaxed again in the learned potential, since phonons need a structure at rest in the forces that are used. Its volume went from 13.608 to 14.204 Å³ per atom, a change of 4.4%, and the furthest that an atom moved within the cell was 0.240 Å. The conventional cell is then a = 9.216, b = 5.592 and c = 27.746 Å, with α = 90.0°, β = 96.5° and γ = 90.0°.

The force constants come from moving each of the 50 atoms of the primitive cell by ±0.02 Å along three axes, in a supercell of 3050 atoms whose shortest repeat is 36.0 Å. On a mesh of 12×12×2 wave vectors, which avoids Γ, the frequencies reach 19.94 THz and average 8.51 THz. The lowest is 0.28 THz, so none is imaginary.

The mesh's modes are spread as follows, per atom of the crystal. Each mode is divided among the elements by their shares of its kinetic energy.

| Frequency (THz) | All | O | F | Fe | Pd |
| --- | --- | --- | --- | --- | --- |
| 0.00 to 0.66 | 0.0031 | 0.0001 | 0.0008 | 0.0008 | 0.0014 |
| 0.66 to 1.33 | 0.0261 | 0.0010 | 0.0066 | 0.0056 | 0.0128 |
| 1.33 to 1.99 | 0.0899 | 0.0032 | 0.0322 | 0.0213 | 0.0332 |
| 1.99 to 2.66 | 0.1410 | 0.0032 | 0.0689 | 0.0312 | 0.0376 |
| 2.66 to 3.32 | 0.1735 | 0.0019 | 0.0941 | 0.0295 | 0.0480 |
| 3.32 to 3.99 | 0.2182 | 0.0030 | 0.1026 | 0.0265 | 0.0860 |
| 3.99 to 4.65 | 0.1629 | 0.0023 | 0.0950 | 0.0235 | 0.0422 |
| 4.65 to 5.32 | 0.1808 | 0.0018 | 0.1090 | 0.0273 | 0.0428 |
| 5.32 to 5.98 | 0.1949 | 0.0017 | 0.1229 | 0.0391 | 0.0312 |
| 5.98 to 6.65 | 0.2104 | 0.0018 | 0.1330 | 0.0421 | 0.0335 |
| 6.65 to 7.31 | 0.1800 | 0.0015 | 0.1108 | 0.0291 | 0.0386 |
| 7.31 to 7.98 | 0.1308 | 0.0011 | 0.0821 | 0.0225 | 0.0251 |
| 7.98 to 8.64 | 0.1135 | 0.0010 | 0.0742 | 0.0254 | 0.0128 |
| 8.64 to 9.30 | 0.0757 | 0.0006 | 0.0421 | 0.0282 | 0.0047 |
| 9.30 to 9.97 | 0.0439 | 0.0004 | 0.0213 | 0.0211 | 0.0011 |
| 9.97 to 10.63 | 0.0858 | 0.0006 | 0.0383 | 0.0458 | 0.0011 |
| 10.63 to 11.30 | 0.0746 | 0.0004 | 0.0275 | 0.0457 | 0.0010 |
| 11.30 to 11.96 | 0.0732 | 0.0004 | 0.0210 | 0.0512 | 0.0006 |
| 11.96 to 12.63 | 0.0218 | 0.0001 | 0.0058 | 0.0159 | 0.0001 |
| 12.63 to 13.29 | 0.0519 | 0.0016 | 0.0471 | 0.0031 | 0.0002 |
| 13.29 to 13.96 | 0.1072 | 0.0431 | 0.0547 | 0.0081 | 0.0013 |
| 13.96 to 14.62 | 0.1154 | 0.0332 | 0.0686 | 0.0098 | 0.0038 |
| 14.62 to 15.29 | 0.1403 | 0.0507 | 0.0664 | 0.0088 | 0.0143 |
| 15.29 to 15.95 | 0.1464 | 0.0139 | 0.1111 | 0.0172 | 0.0042 |
| 15.95 to 16.61 | 0.0388 | 0.0018 | 0.0318 | 0.0045 | 0.0006 |
| 17.28 to 17.94 | 0.0225 | 0.0005 | 0.0189 | 0.0031 | 0.0000 |
| 17.94 to 18.61 | 0.0476 | 0.0012 | 0.0415 | 0.0049 | 0.0000 |
| 18.61 to 19.27 | 0.0874 | 0.0315 | 0.0487 | 0.0066 | 0.0006 |
| 19.27 to 19.94 | 0.0425 | 0.0364 | 0.0028 | 0.0020 | 0.0014 |

#### Heat capacity and entropy

With x = hν/kT, a mode adds k·x²eˣ/(eˣ − 1)² to the heat capacity, k[x/(eˣ − 1) − ln(1 − e⁻ˣ)] to the entropy, and hν/2 + kT ln(1 − e⁻ˣ) to the free energy. These are averaged over the mesh, and given per atom. The mean square frequency is 97.78 THz², which corresponds to a Debye temperature of (h/k)·√(5⟨ν²⟩/3) = 613 K.

| T (K) | Free energy (meV) | Energy (meV) | Entropy (k) | Cv (k) | Cv (J/(g K)) |
| --- | --- | --- | --- | --- | --- |
| 0 | 52.78 | 52.78 | 0.0000 | 0.0000 | 0.0000 |
| 30 | 52.73 | 52.92 | 0.0759 | 0.1952 | 0.0405 |
| 40 | 52.63 | 53.16 | 0.1527 | 0.3493 | 0.0724 |
| 50 | 52.46 | 53.53 | 0.2484 | 0.5153 | 0.1068 |
| 75 | 51.62 | 55.08 | 0.5345 | 0.9150 | 0.1896 |
| 100 | 50.14 | 57.42 | 0.8457 | 1.2535 | 0.2598 |
| 125 | 47.98 | 60.44 | 1.1564 | 1.5333 | 0.3178 |
| 150 | 45.16 | 64.00 | 1.4571 | 1.7645 | 0.3657 |
| 200 | 37.66 | 72.40 | 2.0155 | 2.1117 | 0.4377 |
| 250 | 27.88 | 82.03 | 2.5135 | 2.3454 | 0.4861 |
| 300 | 16.08 | 92.50 | 2.9561 | 2.5043 | 0.5191 |
| 350 | 2.48 | 103.54 | 3.3509 | 2.6147 | 0.5419 |
| 400 | −12.74 | 114.99 | 3.7055 | 2.6934 | 0.5583 |
| 450 | −29.41 | 126.72 | 4.0262 | 2.7511 | 0.5702 |
| 500 | −47.39 | 138.67 | 4.3184 | 2.7943 | 0.5792 |
| 600 | −86.89 | 163.03 | 4.8335 | 2.8533 | 0.5914 |
| 700 | −130.49 | 187.79 | 5.2764 | 2.8904 | 0.5991 |
| 800 | −177.66 | 212.81 | 5.6640 | 2.9152 | 0.6042 |
| 900 | −227.98 | 238.01 | 6.0085 | 2.9325 | 0.6078 |
| 1000 | −281.12 | 263.33 | 6.3181 | 2.9450 | 0.6104 |

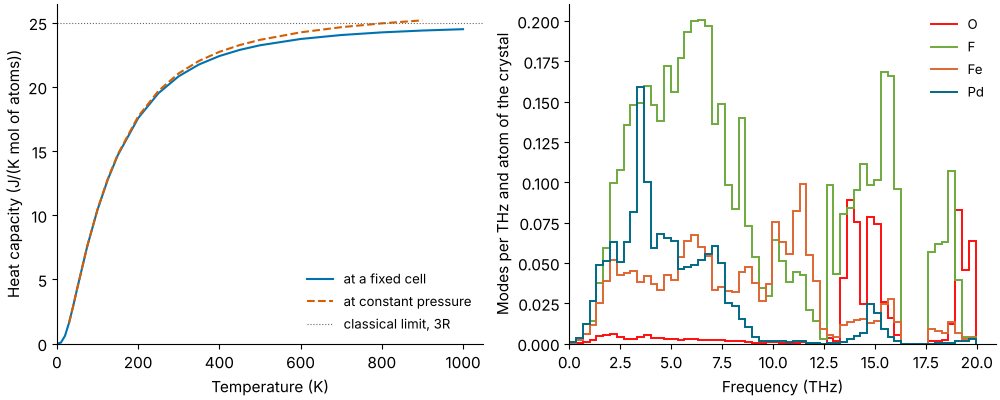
The lattice's heat capacity in S1 (left), and the density of the phonons from which it comes, divided among the elements by their shares of each mode's kinetic energy (right). The curve at constant pressure ends before the strain from warming passes 1.7% in the mean or 3% in one direction.

#### Stiffness

The cell was strained by ±0.6% in each of the six Voigt directions, with shears as engineering strains, and its atoms were relaxed each time. x, y and z are the Cartesian axes in which the conventional cell's unit vectors are a = (1.000, 0.000, 0.000), b = (0.000, 1.000, 0.000), c = (−0.114, 0.000, 0.993). Stresses are in GPa, and positive in tension.

| Strain | xx | yy | zz | yz | xz | xy | Energy (meV/atom) | Largest shift (Å) |
| --- | --- | --- | --- | --- | --- | --- | --- | --- |
| +xx | 0.624 | 0.192 | 0.058 | 0.000 | 0.034 | 0.000 | 0.168 | 0.025 |
| −xx | −0.637 | −0.206 | −0.061 | 0.000 | −0.035 | 0.000 | 0.170 | 0.025 |
| +yy | 0.194 | 0.416 | 0.003 | 0.000 | −0.125 | 0.000 | 0.112 | 0.033 |
| −yy | −0.205 | −0.436 | −0.009 | 0.000 | 0.130 | 0.000 | 0.116 | 0.031 |
| +zz | 0.058 | 0.003 | 0.232 | 0.000 | 0.016 | 0.000 | 0.063 | 0.025 |
| −zz | −0.060 | −0.006 | −0.232 | 0.000 | −0.018 | 0.000 | 0.062 | 0.024 |
| +yz | −0.001 | −0.001 | 0.000 | 0.134 | −0.001 | −0.024 | 0.037 | 0.023 |
| −yz | −0.001 | −0.001 | 0.000 | −0.134 | −0.001 | 0.024 | 0.037 | 0.023 |
| +xz | 0.037 | −0.127 | 0.016 | 0.000 | 0.236 | 0.000 | 0.064 | 0.022 |
| −xz | −0.032 | 0.126 | −0.017 | 0.000 | −0.239 | 0.000 | 0.065 | 0.022 |
| +xy | −0.002 | 0.000 | 0.000 | −0.024 | −0.001 | 0.185 | 0.050 | 0.012 |
| −xy | −0.002 | 0.000 | 0.000 | 0.024 | −0.001 | −0.185 | 0.051 | 0.012 |

Each column of the stiffness is the difference between two such stresses over 0.012. So C₁₁ = (0.624 − (−0.637))/0.012 = 105.0 GPa. Making the matrix symmetric and giving it the relaxed structure's symmetry changes no entry by more than 0.1 GPa.

| C (GPa) | xx | yy | zz | yz | xz | xy |
| --- | --- | --- | --- | --- | --- | --- |
| xx | 105.0 | 33.2 | 9.9 | 0.0 | 5.7 | 0.0 |
| yy | 33.2 | 71.0 | 0.9 | 0.0 | −21.2 | 0.0 |
| zz | 9.9 | 0.9 | 38.7 | 0.0 | 2.8 | 0.0 |
| yz | 0.0 | 0.0 | 0.0 | 22.3 | 0.0 | −3.9 |
| xz | 5.7 | −21.2 | 2.8 | 0.0 | 39.5 | 0.0 |
| xy | 0.0 | 0.0 | 0.0 | −3.9 | 0.0 | 30.8 |

Its least eigenvalue is 20.8 GPa, so it resists every strain. Its inverse is the compliance S, and one over the sum of S's upper left nine entries is the static bulk modulus under even pressure, 24.3 GPa.

#### Grüneisen parameters

The force constants were calculated again in each of the twelve strained cells. A mode with eigenvector e and angular frequency ω then has γᵢ = −⟨e|∂D/∂εᵢ|e⟩/(2ω²) = −∂ln ω/∂εᵢ, where D is the dynamical matrix, and its volume parameter is the mean of γ along x, y and z. The optical modes at Γ are these. Each tensor is given the relaxed structure's symmetry, since a supercell can have less. Modes within 0.005 THz share their mean. No separate long-range electric term is added to the phonons, so the splitting of longitudinal from transverse optical modes is missing at Γ and rough near it.

| Mode | THz | Mostly | γ xx | γ yy | γ zz | γ volume |
| --- | --- | --- | --- | --- | --- | --- |
| 4 | 0.74 | Pd 63% | −2.50 | 3.58 | 0.91 | 0.66 |
| 5 | 0.76 | Fe 50% | 1.07 | 0.73 | −0.05 | 0.59 |
| 6 | 0.77 | Pd 82% | 0.76 | 1.76 | 0.88 | 1.13 |
| 7 | 0.88 | Pd 66% | 1.25 | −0.35 | 1.60 | 0.83 |
| 8 | 1.05 | F 35% | 1.83 | 0.55 | 0.29 | 0.89 |
| 9 | 1.31 | F 52% | −0.36 | −0.56 | −0.71 | −0.55 |
| 10 | 1.48 | Pd 47% | −1.22 | −0.91 | −0.63 | −0.92 |
| 11 | 1.74 | F 51% | −0.42 | 0.07 | −0.55 | −0.30 |
| 12 | 1.95 | F 63% | 1.76 | 3.72 | 4.26 | 3.24 |
| 13 | 2.00 | F 75% | 0.87 | 3.97 | 4.51 | 3.12 |
| 14 | 2.02 | F 53% | 0.05 | 0.20 | 0.00 | 0.08 |
| 15 | 2.08 | F 64% | 0.55 | 2.33 | 2.28 | 1.72 |
| 16 | 2.18 | F 73% | 1.37 | 3.69 | 4.54 | 3.20 |
| 17 | 2.50 | F 85% | 0.82 | 2.72 | 3.86 | 2.47 |
| 18 | 2.50 | F 79% | 0.82 | 2.72 | 3.86 | 2.47 |
| 19 | 2.67 | F 82% | 1.29 | 3.36 | 3.01 | 2.55 |
| 20 | 2.69 | F 80% | −0.19 | 1.13 | 2.98 | 1.31 |
| 21 | 2.92 | F 76% | −0.33 | 1.57 | 1.81 | 1.02 |
| 22 | 2.94 | F 81% | 0.54 | 1.29 | 2.29 | 1.38 |
| 23 | 3.00 | F 82% | −0.32 | 1.51 | 2.01 | 1.07 |
| 24 | 3.07 | F 89% | 0.27 | 1.67 | 2.47 | 1.47 |
| 25 | 3.29 | F 78% | 0.44 | 3.68 | 0.79 | 1.63 |
| 26 | 3.31 | F 75% | 2.37 | 3.33 | 3.52 | 3.07 |
| 27 | 3.37 | Pd 81% | −0.44 | 1.17 | −0.01 | 0.24 |
| 28 | 3.38 | Pd 58% | −0.40 | 2.09 | −0.29 | 0.47 |
| 29 | 3.50 | Pd 69% | 0.68 | 2.55 | 0.79 | 1.34 |
| 30 | 3.59 | Pd 70% | 0.79 | 0.18 | 0.49 | 0.49 |
| 31 | 3.62 | F 52% | 0.38 | 2.09 | 0.91 | 1.13 |
| 32 | 3.64 | Pd 89% | 1.23 | 2.73 | 0.23 | 1.40 |
| 33 | 3.64 | Pd 92% | 1.23 | 2.73 | 0.23 | 1.40 |
| 34 | 3.65 | F 67% | −0.14 | 0.80 | 1.65 | 0.77 |
| 35 | 3.79 | F 68% | 2.07 | 4.34 | 3.00 | 3.14 |
| 36 | 3.99 | Pd 62% | −0.32 | 0.46 | 0.05 | 0.06 |
| 37 | 4.11 | Pd 49% | −0.16 | 0.84 | 0.13 | 0.27 |
| 38 | 4.15 | F 85% | 0.31 | 0.51 | 0.94 | 0.59 |
| 39 | 4.27 | F 67% | −0.32 | 0.57 | 1.85 | 0.70 |
| 40 | 4.47 | Pd 72% | 2.01 | 0.89 | 0.17 | 1.02 |
| 41 | 4.58 | Pd 58% | 1.73 | 0.66 | 1.05 | 1.15 |
| 42 | 4.64 | F 90% | 0.07 | −0.34 | 2.11 | 0.62 |
| 43 | 4.82 | F 87% | −0.87 | 1.76 | 0.59 | 0.49 |
| 44 | 4.91 | F 61% | 0.31 | 1.77 | 0.60 | 0.89 |
| 45 | 5.04 | F 88% | −0.92 | −0.02 | 1.83 | 0.30 |
| 46 | 5.10 | F 66% | 0.54 | 0.98 | 1.06 | 0.86 |
| 47 | 5.11 | F 68% | 1.60 | 2.60 | 2.49 | 2.23 |
| 48 | 5.12 | F 79% | 1.00 | 2.31 | 2.14 | 1.82 |
| 49 | 5.14 | F 93% | −1.32 | −0.74 | 1.50 | −0.19 |
| 50 | 5.17 | Pd 68% | 1.01 | 1.00 | 0.16 | 0.72 |
| 51 | 5.20 | Pd 57% | 0.84 | 1.49 | 0.69 | 1.01 |
| 52 | 5.49 | F 59% | 0.05 | −0.38 | 0.51 | 0.06 |
| 53 | 5.56 | F 74% | 0.09 | 1.03 | 0.96 | 0.69 |
| 54 | 5.71 | F 62% | 0.47 | −0.59 | −0.27 | −0.13 |
| 55 | 5.74 | F 64% | 0.07 | −0.52 | 0.25 | −0.07 |
| 56 | 5.81 | F 72% | 1.39 | 0.21 | 0.54 | 0.71 |
| 57 | 5.90 | F 79% | 1.54 | 0.84 | 1.28 | 1.22 |
| 58 | 5.94 | F 78% | 0.81 | 1.49 | 1.21 | 1.17 |
| 59 | 6.00 | F 54% | 0.10 | −0.35 | 0.49 | 0.08 |
| 60 | 6.24 | F 53% | 0.15 | −0.54 | 0.19 | −0.06 |
| 61 | 6.27 | F 58% | 0.15 | 0.09 | −0.10 | 0.04 |
| 62 | 6.29 | F 52% | 0.47 | 0.30 | −0.20 | 0.19 |
| 63 | 6.30 | F 60% | 0.54 | 0.63 | 0.62 | 0.60 |
| 64 | 6.38 | F 66% | 0.66 | 0.04 | 0.85 | 0.52 |
| 65 | 6.48 | F 55% | 0.35 | 0.07 | 0.34 | 0.25 |
| 66 | 6.54 | F 57% | 0.35 | −0.18 | 0.07 | 0.08 |
| 67 | 6.67 | F 54% | 0.23 | 0.27 | 0.13 | 0.21 |
| 68 | 6.74 | F 72% | −0.20 | 0.22 | 0.01 | 0.01 |
| 69 | 6.86 | F 80% | −0.17 | 0.32 | 0.23 | 0.13 |
| 70 | 6.88 | F 68% | 0.26 | 0.05 | 0.51 | 0.28 |
| 71 | 6.97 | F 81% | 0.78 | 0.05 | 0.09 | 0.31 |
| 72 | 7.00 | F 74% | 0.97 | 0.27 | 0.16 | 0.47 |
| 73 | 7.15 | F 67% | 0.21 | 0.34 | 0.58 | 0.38 |
| 74 | 7.18 | F 61% | 0.11 | 0.30 | 0.42 | 0.28 |
| 75 | 7.33 | Pd 50% | 1.17 | 1.75 | 0.12 | 1.01 |
| 76 | 7.46 | Pd 84% | 2.48 | 2.21 | 0.18 | 1.63 |
| 77 | 7.47 | Pd 79% | 2.32 | 2.09 | 0.08 | 1.50 |
| 78 | 7.60 | F 52% | 0.55 | 0.38 | 0.25 | 0.39 |
| 79 | 7.69 | Pd 85% | 2.15 | 2.14 | 0.10 | 1.47 |
| 80 | 7.75 | F 94% | −0.25 | 0.61 | 0.57 | 0.31 |
| 81 | 7.76 | F 95% | −0.19 | 0.60 | 0.59 | 0.34 |
| 82 | 7.90 | Pd 67% | 2.29 | 1.45 | 0.06 | 1.27 |
| 83 | 8.11 | F 53% | 1.89 | 1.42 | 1.13 | 1.48 |
| 84 | 8.26 | F 75% | 1.46 | 1.18 | 1.53 | 1.39 |
| 85 | 8.43 | F 49% | 1.44 | 1.13 | 0.55 | 1.04 |
| 86 | 8.56 | F 44% | 2.06 | 0.76 | 0.79 | 1.20 |
| 87 | 8.56 | F 56% | 1.24 | 0.92 | 1.17 | 1.11 |
| 88 | 8.58 | F 95% | 1.37 | 0.50 | 1.13 | 1.00 |
| 89 | 8.61 | F 92% | 1.32 | 0.53 | 1.11 | 0.99 |
| 90 | 8.66 | F 83% | 1.10 | 1.43 | 1.09 | 1.21 |
| 91 | 8.67 | F 52% | 1.28 | 1.44 | 1.26 | 1.33 |
| 92 | 8.83 | F 62% | 1.17 | 1.29 | 1.13 | 1.20 |
| 93 | 8.97 | F 65% | 1.19 | 0.53 | 1.23 | 0.98 |
| 94 | 9.01 | F 58% | 1.05 | 1.32 | 0.65 | 1.01 |
| 95 | 9.32 | Fe 51% | 1.18 | 0.26 | 0.89 | 0.77 |
| 96 | 9.36 | Fe 44% | 0.91 | 0.95 | 0.21 | 0.69 |
| 97 | 9.43 | Fe 65% | 0.90 | 1.07 | 0.64 | 0.87 |
| 98 | 9.59 | Fe 62% | 0.85 | 1.19 | 0.46 | 0.83 |
| 99 | 9.76 | F 59% | 1.51 | −0.31 | 0.85 | 0.68 |
| 100 | 10.17 | F 53% | 1.14 | 0.35 | 0.93 | 0.81 |
| 101 | 10.31 | F 50% | 0.95 | 1.12 | 0.76 | 0.94 |
| 102 | 10.35 | Fe 61% | 0.56 | 0.30 | 0.59 | 0.48 |
| 103 | 10.40 | Fe 56% | 1.30 | 0.33 | 0.64 | 0.76 |
| 104 | 10.47 | Fe 73% | 0.26 | 1.36 | 0.21 | 0.61 |
| 105 | 10.54 | Fe 64% | 1.00 | 0.89 | 0.19 | 0.69 |
| 106 | 10.94 | Fe 81% | 1.26 | −0.26 | 0.55 | 0.52 |
| 107 | 11.05 | F 61% | 1.53 | −0.72 | 0.61 | 0.47 |
| 108 | 11.07 | Fe 84% | 0.64 | 1.12 | 0.91 | 0.89 |
| 109 | 11.08 | Fe 83% | 0.68 | 1.02 | 0.94 | 0.88 |
| 110 | 11.27 | Fe 58% | 1.45 | −0.64 | 0.63 | 0.48 |
| 111 | 12.86 | F 92% | 0.21 | −0.79 | 0.57 | 0.00 |
| 112 | 12.93 | F 86% | 0.04 | −1.00 | 0.84 | −0.04 |
| 113 | 13.19 | F 88% | 0.69 | 0.01 | −0.23 | 0.16 |
| 114 | 13.25 | F 72% | 0.34 | −0.04 | 0.00 | 0.10 |
| 115 | 13.39 | O 96% | −0.34 | −0.81 | 0.37 | −0.26 |
| 116 | 13.39 | O 92% | −0.34 | −0.81 | 0.37 | −0.26 |
| 117 | 13.45 | O 80% | −0.51 | 0.33 | 0.26 | 0.03 |
| 118 | 13.49 | O 66% | −0.44 | 0.34 | 0.17 | 0.02 |
| 119 | 13.76 | F 80% | 0.38 | 0.66 | 0.07 | 0.37 |
| 120 | 13.78 | F 81% | 0.35 | 0.55 | 0.15 | 0.35 |
| 121 | 13.95 | F 83% | 0.63 | −0.01 | −0.01 | 0.20 |
| 122 | 14.01 | F 82% | 0.36 | 0.03 | 0.00 | 0.13 |
| 123 | 14.49 | F 83% | 0.18 | 0.35 | −0.23 | 0.10 |
| 124 | 14.60 | F 84% | 0.29 | 0.44 | −0.15 | 0.19 |
| 125 | 14.63 | F 81% | 0.46 | −0.21 | 0.22 | 0.16 |
| 126 | 14.84 | F 84% | 0.19 | 0.27 | 0.11 | 0.19 |
| 127 | 14.92 | F 80% | 0.42 | −0.37 | 0.16 | 0.07 |
| 128 | 15.05 | O 73% | −0.33 | −0.49 | 0.19 | −0.21 |
| 129 | 15.08 | O 76% | −0.25 | −0.57 | 0.24 | −0.20 |
| 130 | 15.21 | F 81% | 0.07 | 0.00 | 0.00 | 0.02 |
| 131 | 15.27 | F 66% | 0.23 | −0.40 | 0.34 | 0.06 |
| 132 | 15.34 | F 63% | 0.29 | −0.24 | 0.26 | 0.11 |
| 133 | 15.68 | F 50% | −0.09 | 0.02 | 0.00 | −0.02 |
| 134 | 15.69 | O 48% | −0.20 | 0.17 | 0.09 | 0.02 |
| 135 | 15.77 | F 83% | 0.89 | −0.10 | −0.10 | 0.23 |
| 136 | 15.79 | F 82% | 0.34 | 0.30 | −0.04 | 0.20 |
| 137 | 15.84 | F 65% | 0.18 | 0.18 | 0.17 | 0.18 |
| 138 | 15.88 | F 62% | 0.36 | 0.03 | 0.11 | 0.16 |
| 139 | 15.98 | F 83% | 0.72 | 0.28 | 0.05 | 0.35 |
| 140 | 16.03 | F 82% | 0.83 | 0.13 | −0.01 | 0.32 |
| 141 | 17.63 | F 75% | 0.51 | 0.31 | −0.36 | 0.15 |
| 142 | 17.77 | F 84% | 0.55 | 0.18 | −0.41 | 0.10 |
| 143 | 18.66 | F 64% | 0.36 | 0.17 | −0.25 | 0.09 |
| 144 | 18.78 | F 90% | 0.39 | 0.07 | −0.42 | 0.01 |
| 145 | 18.92 | O 53% | 0.28 | 0.12 | 0.02 | 0.14 |
| 146 | 19.05 | O 59% | 0.27 | −0.02 | −0.13 | 0.04 |
| 147 | 19.05 | F 91% | 0.27 | −0.02 | −0.13 | 0.04 |
| 148 | 19.12 | F 73% | 0.25 | −0.04 | −0.16 | 0.01 |
| 149 | 19.93 | O 88% | 0.31 | 0.26 | 0.23 | 0.26 |
| 150 | 19.94 | O 88% | 0.30 | 0.24 | 0.23 | 0.25 |

Over the whole mesh, with the branches numbered by frequency at each wave vector:

| Branch | Range (THz) | Mean γ | Its standard deviation | Heat capacity at 300 K (k) | Mostly |
| --- | --- | --- | --- | --- | --- |
| 1 | 0.28 to 1.95 | −0.04 | 0.64 | 0.996 | Pd 42% |
| 2 | 0.30 to 2.01 | 0.14 | 0.58 | 0.995 | Pd 49% |
| 3 | 0.52 to 2.20 | 0.15 | 0.52 | 0.994 | Pd 47% |
| 4 | 0.61 to 2.24 | 0.29 | 0.48 | 0.994 | Pd 54% |
| 5 | 0.63 to 2.28 | 0.14 | 0.54 | 0.993 | F 38% |
| 6 | 0.80 to 2.32 | 0.42 | 0.47 | 0.992 | F 37% |
| 7 | 0.92 to 2.43 | 0.51 | 0.49 | 0.991 | F 42% |
| 8 | 1.07 to 2.47 | 0.58 | 0.52 | 0.991 | F 41% |
| 9 | 1.36 to 2.65 | 0.59 | 0.54 | 0.990 | F 49% |
| 10 | 1.47 to 2.70 | 0.50 | 0.51 | 0.989 | F 49% |
| 11 | 1.78 to 2.87 | 0.56 | 0.52 | 0.987 | F 49% |
| 12 | 1.89 to 2.91 | 0.81 | 0.50 | 0.987 | F 49% |
| 13 | 2.00 to 2.95 | 1.03 | 0.69 | 0.986 | F 53% |
| 14 | 2.06 to 2.98 | 0.90 | 0.62 | 0.985 | F 53% |
| 15 | 2.09 to 3.08 | 1.09 | 0.72 | 0.984 | F 56% |
| 16 | 2.15 to 3.17 | 0.99 | 0.67 | 0.983 | F 58% |
| 17 | 2.51 to 3.26 | 0.93 | 0.48 | 0.982 | F 58% |
| 18 | 2.53 to 3.32 | 1.05 | 0.60 | 0.981 | F 57% |
| 19 | 2.65 to 3.37 | 0.98 | 0.57 | 0.980 | F 55% |
| 20 | 2.67 to 3.42 | 1.16 | 0.51 | 0.979 | F 54% |
| 21 | 2.89 to 3.51 | 0.85 | 0.42 | 0.978 | F 56% |
| 22 | 2.95 to 3.53 | 0.82 | 0.36 | 0.977 | F 52% |
| 23 | 3.04 to 3.60 | 0.81 | 0.34 | 0.976 | F 47% |
| 24 | 3.10 to 3.64 | 0.76 | 0.37 | 0.975 | F 49% |
| 25 | 3.26 to 3.69 | 0.74 | 0.35 | 0.974 | F 47% |
| 26 | 3.31 to 3.73 | 0.64 | 0.36 | 0.974 | Pd 45% |
| 27 | 3.37 to 3.80 | 0.61 | 0.40 | 0.973 | Pd 44% |
| 28 | 3.40 to 3.85 | 0.74 | 0.39 | 0.972 | F 47% |
| 29 | 3.49 to 3.95 | 0.73 | 0.31 | 0.971 | F 48% |
| 30 | 3.53 to 3.98 | 0.69 | 0.25 | 0.970 | F 49% |
| 31 | 3.60 to 4.06 | 0.78 | 0.31 | 0.969 | F 55% |
| 32 | 3.64 to 4.12 | 0.81 | 0.29 | 0.968 | F 52% |
| 33 | 3.65 to 4.19 | 0.81 | 0.38 | 0.967 | F 56% |
| 34 | 3.71 to 4.27 | 0.75 | 0.34 | 0.966 | F 59% |
| 35 | 3.77 to 4.34 | 0.77 | 0.42 | 0.965 | F 59% |
| 36 | 3.93 to 4.39 | 0.59 | 0.19 | 0.963 | F 60% |
| 37 | 4.01 to 4.60 | 0.63 | 0.27 | 0.962 | F 60% |
| 38 | 4.10 to 4.64 | 0.69 | 0.27 | 0.960 | F 63% |
| 39 | 4.29 to 4.70 | 0.64 | 0.25 | 0.958 | F 55% |
| 40 | 4.35 to 4.73 | 0.71 | 0.24 | 0.957 | F 47% |
| 41 | 4.47 to 4.81 | 0.66 | 0.25 | 0.956 | F 59% |
| 42 | 4.57 to 4.84 | 0.65 | 0.21 | 0.954 | F 63% |
| 43 | 4.67 to 4.93 | 0.69 | 0.22 | 0.952 | F 63% |
| 44 | 4.75 to 5.00 | 0.67 | 0.30 | 0.951 | F 62% |
| 45 | 4.82 to 5.18 | 0.72 | 0.39 | 0.949 | F 61% |
| 46 | 4.84 to 5.26 | 0.63 | 0.28 | 0.949 | F 60% |
| 47 | 4.96 to 5.35 | 0.68 | 0.29 | 0.947 | F 58% |
| 48 | 5.01 to 5.37 | 0.70 | 0.26 | 0.945 | F 54% |
| 49 | 5.08 to 5.41 | 0.78 | 0.26 | 0.944 | F 58% |
| 50 | 5.14 to 5.45 | 0.77 | 0.28 | 0.943 | F 65% |
| 51 | 5.24 to 5.56 | 0.65 | 0.32 | 0.941 | F 64% |
| 52 | 5.31 to 5.58 | 0.57 | 0.29 | 0.939 | F 65% |
| 53 | 5.41 to 5.65 | 0.54 | 0.28 | 0.937 | F 64% |
| 54 | 5.46 to 5.74 | 0.49 | 0.28 | 0.936 | F 64% |
| 55 | 5.53 to 5.78 | 0.49 | 0.32 | 0.934 | F 63% |
| 56 | 5.59 to 5.86 | 0.49 | 0.32 | 0.933 | F 63% |
| 57 | 5.67 to 5.91 | 0.50 | 0.29 | 0.931 | F 64% |
| 58 | 5.71 to 5.96 | 0.56 | 0.23 | 0.930 | F 64% |
| 59 | 5.77 to 6.10 | 0.61 | 0.20 | 0.928 | F 61% |
| 60 | 5.87 to 6.23 | 0.61 | 0.23 | 0.927 | F 61% |
| 61 | 5.92 to 6.29 | 0.62 | 0.23 | 0.925 | F 62% |
| 62 | 5.96 to 6.29 | 0.63 | 0.24 | 0.924 | F 65% |
| 63 | 5.99 to 6.35 | 0.64 | 0.24 | 0.922 | F 63% |
| 64 | 6.09 to 6.39 | 0.60 | 0.23 | 0.921 | F 61% |
| 65 | 6.15 to 6.52 | 0.62 | 0.20 | 0.919 | F 62% |
| 66 | 6.23 to 6.64 | 0.64 | 0.20 | 0.917 | F 63% |
| 67 | 6.27 to 6.73 | 0.63 | 0.27 | 0.916 | F 60% |
| 68 | 6.33 to 6.78 | 0.63 | 0.27 | 0.914 | F 62% |
| 69 | 6.39 to 6.84 | 0.59 | 0.24 | 0.913 | F 65% |
| 70 | 6.43 to 6.86 | 0.61 | 0.24 | 0.912 | F 64% |
| 71 | 6.52 to 7.00 | 0.65 | 0.20 | 0.910 | F 66% |
| 72 | 6.57 to 7.03 | 0.63 | 0.20 | 0.908 | F 66% |
| 73 | 6.60 to 7.16 | 0.63 | 0.24 | 0.906 | F 64% |
| 74 | 6.63 to 7.18 | 0.58 | 0.23 | 0.905 | F 65% |
| 75 | 6.70 to 7.38 | 0.87 | 0.31 | 0.903 | F 54% |
| 76 | 6.74 to 7.46 | 0.85 | 0.32 | 0.901 | F 53% |
| 77 | 6.80 to 7.50 | 0.98 | 0.29 | 0.899 | F 46% |
| 78 | 6.80 to 7.56 | 0.89 | 0.29 | 0.897 | F 51% |
| 79 | 6.97 to 7.75 | 0.75 | 0.22 | 0.894 | F 71% |
| 80 | 7.06 to 7.76 | 0.63 | 0.17 | 0.893 | F 74% |
| 81 | 7.11 to 7.78 | 0.84 | 0.24 | 0.891 | F 68% |
| 82 | 7.15 to 7.91 | 0.99 | 0.19 | 0.888 | F 67% |
| 83 | 7.22 to 8.18 | 1.01 | 0.14 | 0.886 | F 66% |
| 84 | 7.24 to 8.27 | 1.02 | 0.13 | 0.883 | F 64% |
| 85 | 7.48 to 8.40 | 1.06 | 0.13 | 0.880 | F 59% |
| 86 | 7.62 to 8.52 | 1.02 | 0.11 | 0.875 | F 58% |
| 87 | 7.81 to 8.55 | 1.00 | 0.11 | 0.871 | F 61% |
| 88 | 7.91 to 8.59 | 0.97 | 0.11 | 0.868 | F 63% |
| 89 | 8.11 to 8.61 | 1.13 | 0.09 | 0.863 | F 73% |
| 90 | 8.20 to 8.69 | 1.14 | 0.12 | 0.860 | F 73% |
| 91 | 8.29 to 8.75 | 1.13 | 0.11 | 0.858 | F 69% |
| 92 | 8.44 to 8.82 | 1.11 | 0.14 | 0.855 | F 62% |
| 93 | 8.67 to 9.11 | 1.05 | 0.12 | 0.849 | F 53% |
| 94 | 8.77 to 9.16 | 0.98 | 0.10 | 0.845 | F 52% |
| 95 | 8.99 to 9.37 | 0.92 | 0.13 | 0.839 | F 58% |
| 96 | 9.24 to 9.67 | 0.85 | 0.06 | 0.829 | F 57% |
| 97 | 9.47 to 10.21 | 0.82 | 0.06 | 0.816 | Fe 53% |
| 98 | 9.55 to 10.22 | 0.85 | 0.06 | 0.812 | Fe 56% |
| 99 | 9.82 to 10.35 | 0.77 | 0.07 | 0.806 | Fe 51% |
| 100 | 10.01 to 10.52 | 0.81 | 0.09 | 0.801 | Fe 56% |
| 101 | 10.18 to 10.67 | 0.82 | 0.10 | 0.796 | Fe 53% |
| 102 | 10.26 to 10.92 | 0.73 | 0.11 | 0.790 | Fe 49% |
| 103 | 10.45 to 11.29 | 0.64 | 0.06 | 0.781 | Fe 60% |
| 104 | 10.49 to 11.42 | 0.63 | 0.07 | 0.775 | Fe 66% |
| 105 | 10.58 to 11.68 | 0.70 | 0.08 | 0.770 | Fe 66% |
| 106 | 10.82 to 11.73 | 0.70 | 0.09 | 0.765 | Fe 63% |
| 107 | 11.07 to 11.84 | 0.76 | 0.09 | 0.759 | Fe 75% |
| 108 | 11.08 to 11.90 | 0.74 | 0.08 | 0.757 | Fe 71% |
| 109 | 11.11 to 12.50 | 0.74 | 0.09 | 0.747 | Fe 72% |
| 110 | 11.24 to 12.52 | 0.72 | 0.11 | 0.744 | Fe 71% |
| 111 | 12.80 to 12.98 | −0.05 | 0.03 | 0.711 | F 93% |
| 112 | 12.80 to 13.01 | −0.05 | 0.02 | 0.710 | F 91% |
| 113 | 13.17 to 13.62 | 0.19 | 0.04 | 0.694 | F 86% |
| 114 | 13.24 to 13.63 | 0.23 | 0.05 | 0.688 | F 84% |
| 115 | 13.39 to 13.94 | −0.02 | 0.21 | 0.680 | O 50% |
| 116 | 13.40 to 13.98 | −0.10 | 0.18 | 0.678 | O 66% |
| 117 | 13.45 to 14.06 | −0.02 | 0.14 | 0.676 | O 54% |
| 118 | 13.48 to 14.13 | 0.03 | 0.11 | 0.674 | O 49% |
| 119 | 13.67 to 14.18 | 0.05 | 0.11 | 0.671 | O 48% |
| 120 | 13.74 to 14.32 | 0.06 | 0.13 | 0.668 | O 46% |
| 121 | 13.97 to 14.53 | 0.14 | 0.13 | 0.661 | F 66% |
| 122 | 14.02 to 14.60 | 0.17 | 0.11 | 0.657 | F 69% |
| 123 | 14.27 to 14.67 | 0.17 | 0.09 | 0.651 | F 76% |
| 124 | 14.37 to 14.73 | 0.22 | 0.07 | 0.647 | F 77% |
| 125 | 14.53 to 14.91 | 0.05 | 0.13 | 0.643 | F 52% |
| 126 | 14.61 to 14.97 | −0.03 | 0.13 | 0.640 | O 48% |
| 127 | 14.67 to 15.01 | 0.01 | 0.12 | 0.637 | O 42% |
| 128 | 14.80 to 15.11 | 0.03 | 0.12 | 0.634 | F 42% |
| 129 | 14.87 to 15.24 | 0.05 | 0.06 | 0.629 | F 43% |
| 130 | 15.00 to 15.28 | 0.07 | 0.04 | 0.626 | F 45% |
| 131 | 15.11 to 15.39 | 0.08 | 0.05 | 0.623 | F 65% |
| 132 | 15.22 to 15.49 | 0.09 | 0.05 | 0.619 | F 74% |
| 133 | 15.39 to 15.68 | 0.09 | 0.07 | 0.614 | F 71% |
| 134 | 15.41 to 15.68 | 0.08 | 0.07 | 0.613 | F 69% |
| 135 | 15.54 to 15.78 | 0.12 | 0.09 | 0.609 | F 79% |
| 136 | 15.58 to 15.80 | 0.15 | 0.09 | 0.607 | F 79% |
| 137 | 15.67 to 15.89 | 0.23 | 0.04 | 0.603 | F 81% |
| 138 | 15.80 to 15.95 | 0.27 | 0.03 | 0.599 | F 83% |
| 139 | 15.93 to 16.04 | 0.23 | 0.05 | 0.596 | F 82% |
| 140 | 15.94 to 16.07 | 0.24 | 0.04 | 0.594 | F 82% |
| 141 | 17.65 to 18.06 | −0.02 | 0.06 | 0.528 | F 85% |
| 142 | 17.72 to 18.15 | 0.03 | 0.05 | 0.523 | F 85% |
| 143 | 18.03 to 18.70 | 0.01 | 0.03 | 0.505 | F 85% |
| 144 | 18.04 to 18.76 | 0.00 | 0.02 | 0.503 | F 88% |
| 145 | 18.43 to 18.95 | 0.02 | 0.04 | 0.496 | F 75% |
| 146 | 18.44 to 19.02 | −0.02 | 0.04 | 0.494 | F 85% |
| 147 | 19.07 to 19.32 | 0.22 | 0.05 | 0.482 | O 74% |
| 148 | 19.10 to 19.33 | 0.20 | 0.06 | 0.481 | O 68% |
| 149 | 19.40 to 19.93 | 0.26 | 0.01 | 0.465 | O 86% |
| 150 | 19.41 to 19.94 | 0.26 | 0.01 | 0.465 | O 86% |

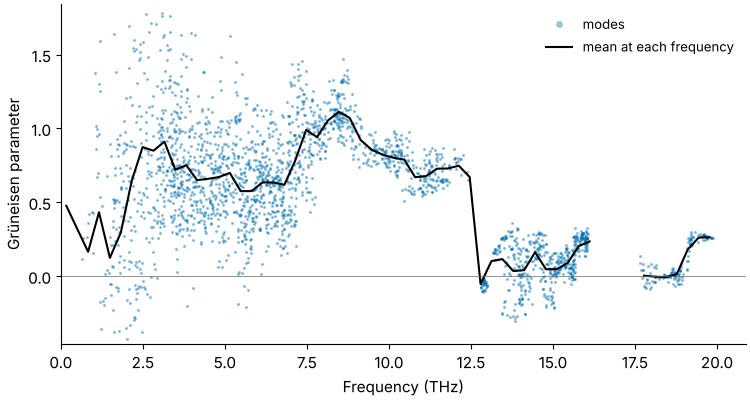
The volume Grüneisen parameters of 2,500 modes of S1 picked at random from the mesh, of which 27 lie outside the plot. A positive one softens as the crystal swells. Modes with a negative one hold 7.9% of the heat capacity at 300 K.

#### Expansion to first order

Warming at a fixed cell builds up a thermal pressure, positive in compression, whose slope with temperature is Σ c·γᵢ/V over the modes, where c is a mode's heat capacity. Letting the cell yield turns that into α = S·Σ c·γ/V. At 300 K, Cv = 2.5043 k per atom and V = 14.204 Å³ per atom, so Cv/V = 2.4341 MPa/K.

| Direction | γ, weighted by heat capacity | Thermal pressure's slope (MPa/K) | α (10⁻⁶/K) |
| --- | --- | --- | --- |
| xx | 0.611 | 1.487 | 1.32 |
| yy | 0.712 | 1.733 | 29.07 |
| zz | 0.480 | 1.168 | 27.79 |
| yz | 0.000 | 0.000 | 0.00 |
| xz | 0.088 | 0.215 | 18.87 |
| xy | 0.000 | 0.000 | 0.00 |

The first three add up to a volume coefficient of 58.2×10⁻⁶/K, and the shears are engineering strains. The tensor's principal values are −1.7, 29.1, 30.8×10⁻⁶/K. Zero-point motion alone swells the static cell by 0.94% in volume. The heat capacity at constant pressure adds T·V·α·C·α, which is 0.0274 k per atom at 300 K.

| T (K) | γ = αBV/Cv | α along a (10⁻⁶/K) | along b | along c | α volume | Volume over the static one (%) | Cp (J/(K mol of atoms)) |
| --- | --- | --- | --- | --- | --- | --- | --- |
| 30 | 0.643 | −1.41 | 4.84 | 1.06 | 5.02 | 0.946 | 1.624 |
| 40 | 0.682 | −2.04 | 8.09 | 2.67 | 9.53 | 0.953 | 2.906 |
| 50 | 0.692 | −2.41 | 11.10 | 4.52 | 14.28 | 0.965 | 4.288 |
| 75 | 0.693 | −2.50 | 17.07 | 9.27 | 25.38 | 1.015 | 7.620 |
| 100 | 0.684 | −2.03 | 21.11 | 13.42 | 34.34 | 1.090 | 10.452 |
| 125 | 0.669 | −1.44 | 23.79 | 16.67 | 41.08 | 1.184 | 12.799 |
| 150 | 0.652 | −0.86 | 25.57 | 19.12 | 46.04 | 1.294 | 14.746 |
| 200 | 0.619 | 0.11 | 27.58 | 22.32 | 52.38 | 1.541 | 17.683 |
| 250 | 0.596 | 0.82 | 28.56 | 24.17 | 55.99 | 1.813 | 19.678 |
| 300 | 0.580 | 1.32 | 29.07 | 25.30 | 58.18 | 2.099 | 21.050 |
| 350 | 0.569 | 1.68 | 29.37 | 26.04 | 59.59 | 2.394 | 22.018 |
| 400 | 0.561 | 1.94 | 29.55 | 26.54 | 60.54 | 2.694 | 22.721 |
| 450 | 0.556 | 2.13 | 29.67 | 26.90 | 61.21 | 2.998 | 23.249 |
| 500 | 0.551 | 2.28 | 29.76 | 27.16 | 61.70 | 3.306 | 23.656 |
| 600 | 0.546 | 2.48 | 29.86 | 27.51 | 62.35 | 3.926 | 24.240 |
| 700 | 0.542 | 2.61 | 29.92 | 27.73 | 62.75 | 4.552 | 24.642 |
| 800 | 0.540 | 2.69 | 29.95 | 27.87 | 63.01 | 5.181 | 24.941 |
| 900 | 0.538 | 2.75 | 29.98 | 27.96 | 63.19 | 5.812 | 25.177 |

Under 30 K the mesh is too coarse for the few modes that count. By 1000 K the strain from warming has passed 1.7% in the mean or 3% in one direction, and a theory of first order gives no value.

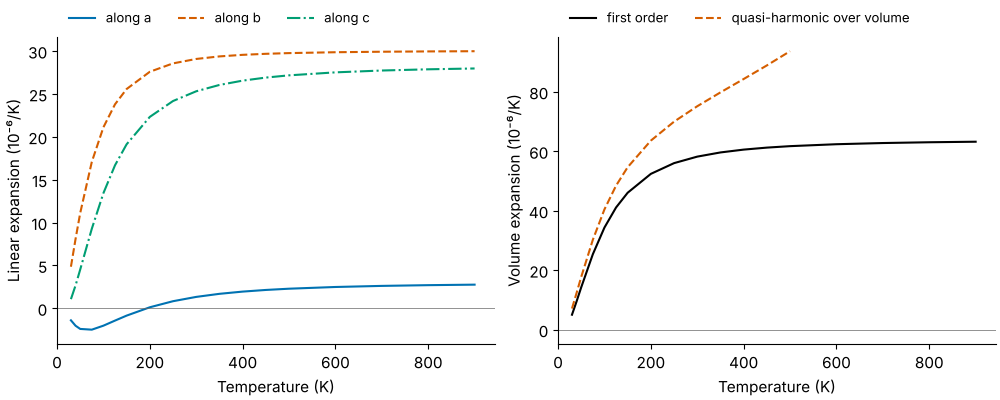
The coefficients of thermal expansion of S1, along the conventional cell's axes to first order (left) and of its volume (right). The first-order curves end before the strain from warming passes 1.7% in the mean or 3% in one direction. The quasi-harmonic curve ends where its least free energy leaves the volumes in the fit, or at 1,000 K.

#### The quasi-harmonic approximation over volume

At each of these volumes the cell's shape and the atoms were relaxed in the static potential, and the phonons were calculated again. Energies are in meV per atom, the static one being measured from the static minimum.

| Change (%) | Volume (Å³/atom) | Static energy | Static pressure (GPa) | Lowest mode (THz) | Mean (THz) | Phonons' free energy at 0 K | 300 K | 600 K | 900 K | In the fit |
| --- | --- | --- | --- | --- | --- | --- | --- | --- | --- | --- |
| −3.5 | 13.707 | 1.41 | 0.940 | 0.29 | 8.626 | 53.51 | 17.68 | −83.90 | −223.57 | yes |
| −2.0 | 13.920 | 0.44 | 0.512 | 0.28 | 8.574 | 53.19 | 16.99 | −85.18 | −225.46 | yes |
| −1.0 | 14.062 | 0.11 | 0.248 | 0.28 | 8.541 | 52.98 | 16.53 | −86.04 | −226.73 | yes |
| 0.0 | 14.204 | 0.00 | 0.000 | 0.28 | 8.508 | 52.78 | 16.08 | −86.89 | −227.98 | yes |
| 1.0 | 14.346 | 0.10 | −0.234 | 0.28 | 8.475 | 52.58 | 15.63 | −87.73 | −229.24 | yes |
| 2.0 | 14.489 | 0.41 | −0.456 | 0.28 | 8.443 | 52.38 | 15.17 | −88.60 | −230.52 | yes |
| 3.5 | 14.702 | 1.23 | −0.765 | 0.27 | 8.395 | 52.08 | 14.45 | −89.95 | −232.52 | yes |
| 5.0 | 14.915 | 2.43 | −1.045 | 0.26 | 8.347 | 51.78 | 13.66 | −91.46 | −234.76 | yes |
| 7.0 | 15.199 | 4.67 | −1.719 | 0.27 | 8.258 | 51.23 | 12.66 | −93.24 | −237.37 | no |
| 9.5 | 15.554 | 10.62 | −3.626 | 0.29 | 8.064 | 50.02 | 11.86 | −94.16 | −238.55 | no |

Modes that are imaginary or under 0.1 THz are left out of the sums, and take their entropy with them. So the fit uses the longest run of volumes round the static one in which a real lowest mode keeps a third of its frequency, the share that is left out changes by under 0.05%, the cell relaxed, and the results lie on smooth curves.

The static energy is fitted by a third-order Birch–Murnaghan curve, which gives the calculated pressures within 0.01 GPa, and the phonons' free energy by a parabola, which misses it at 300 K by at most 0.027 meV per atom. Their sum F is least at the equilibrium volume. There B = V·∂²F/∂V², α = (∂s/∂V)/B with s the entropy, and Cp = Cv + T·V·B·α².

| T (K) | Volume (Å³/atom) | B (GPa) | α volume (10⁻⁶/K) | The same to first order | Cp (J/(K mol of atoms)) |
| --- | --- | --- | --- | --- | --- |
| 0 | 14.3427 | 23.3 | 0.0 | 0.0 | 0.000 |
| 50 | 14.3469 | 23.1 | 17.8 | 14.3 | 4.338 |
| 75 | 14.3556 | 23.0 | 30.2 | 25.4 | 7.689 |
| 100 | 14.3683 | 22.7 | 40.4 | 34.3 | 10.529 |
| 125 | 14.3846 | 22.5 | 48.4 | 41.1 | 12.881 |
| 150 | 14.4030 | 22.3 | 54.6 | 46.0 | 14.831 |
| 200 | 14.4459 | 21.7 | 63.6 | 52.4 | 17.775 |
| 250 | 14.4942 | 21.1 | 69.9 | 56.0 | 19.784 |
| 300 | 14.5470 | 20.6 | 75.1 | 58.2 | 21.177 |
| 350 | 14.6035 | 19.9 | 79.8 | 59.6 | 22.176 |
| 400 | 14.6635 | 19.3 | 84.3 | 60.5 | 22.920 |
| 450 | 14.7272 | 18.7 | 88.8 | 61.2 | 23.499 |
| 500 | 14.7945 | 18.0 | 93.6 | 61.7 | 23.971 |

By 600 K the least free energy has left the volumes in the fit, and no value is given.

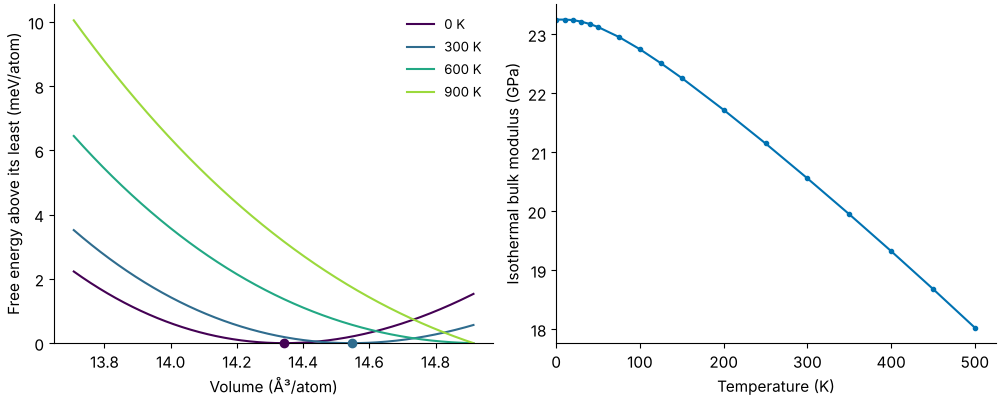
The fitted quasi-harmonic free energy of S1 against volume, each curve measured from its own lowest value, with a dot on each minimum that lies inside the range (left). The bulk modulus is the curvature at the minimum (right).

#### Error bars

The first-order calculation was repeated with a supercell of 1400 atoms, a mesh of 10×10×2 and strains of ±1.0%. Its lowest mode is 0.31 THz. At 300 K the two runs give the following.

| Run | α along a (10⁻⁶/K) | along b | along c | α volume | γ = αBV/Cv | Static B (GPa) | Cp (J/(K mol of atoms)) | Entropy (J/(K mol of atoms)) |
| --- | --- | --- | --- | --- | --- | --- | --- | --- |
| Main | 1.32 | 29.07 | 25.30 | 58.18 | 0.58 | 24.27 | 21.05 | 24.58 |
| Repeated | 1.39 | 29.00 | 25.50 | 58.33 | 0.58 | 24.17 | 21.05 | 24.58 |

The fit over volume was repeated without an outer volume.

| Fit | B (GPa) | α volume (10⁻⁶/K) |
| --- | --- | --- |
| All volumes | 20.56 | 75.12 |
| Without the smallest | 20.11 | 77.09 |
| Without the largest | 21.26 | 69.88 |

| Value | Source | Arithmetic | Change |
| --- | --- | --- | --- |
| Volume expansion, first order (10⁻⁶/K) | supercell, mesh and strain | 58.33 − 58.18 | 0.15 |
| Volume expansion, first order (10⁻⁶/K) | the two theories | 75.12 − 58.18 | 16.94 |
| Volume expansion, quasi-harmonic over volume (10⁻⁶/K) | the two theories | 58.18 − 75.12 | −16.94 |
| Volume expansion, quasi-harmonic over volume (10⁻⁶/K) | the fit's range | 69.88 − 75.12 | −5.24 |
| Grüneisen parameter, αBV/Cv | supercell, mesh and strain | 0.58 − 0.58 | 0.00 |
| Grüneisen parameter, αBV/Cv | the two theories | 16.94 × 0.0100, which is BV/Cv in 10⁶ K | 0.17 |
| Cp (J/(K mol of atoms)) | supercell, mesh and strain | 21.05 − 21.05 | 0.00 |
| Cp (J/(K mol of atoms)) | the expansion's bar | 2 × 16.94/61.58 × 0.23, which is Cp − Cv; 61.58 is the sum of the principal expansions without their signs | 0.13 |
| Vibrational entropy (J/(K mol of atoms)) | supercell, mesh and strain | 24.58 − 24.58 | 0.00 |
| Static bulk modulus (GPa) | supercell, mesh and strain | 24.17 − 24.27 | −0.10 |
| Bulk modulus, quasi-harmonic over volume (GPa) | the fit's range | 21.26 − 20.56 | 0.70 |

A value's bar is the root of the sum of the squares of its changes, and at least one in the last place that is printed.

### The polymorph's values

| At 300 K | Value | Error bar | The bar covers |
| --- | --- | --- | --- |
| Volume expansion, first order (10⁻⁶/K) | 58.2 | ±16.9 | supercell, mesh and strain; the two theories |
| Volume expansion, quasi-harmonic over volume (10⁻⁶/K) | 75.1 | ±17.7 | the two theories; the fit's range |
| Grüneisen parameter, αBV/Cv | 0.58 | ±0.17 | supercell, mesh and strain; the two theories |
| Cp (J/(K mol of atoms)) | 21.05 | ±0.13 | supercell, mesh and strain; the expansion's bar |
| Vibrational entropy (J/(K mol of atoms)) | 24.58 | ±0.01 | supercell, mesh and strain |
| Static bulk modulus (GPa) | 24.3 | ±0.1 | supercell, mesh and strain |
| Bulk modulus, quasi-harmonic over volume (GPa) | 20.6 | ±0.7 | the fit's range |
| Cp (J/(g K)) | 0.525 | ±0.003 | supercell, mesh and strain; the expansion's bar |
| Debye temperature of the hot limit, from the mean square frequency (K) | 613 | not calculated | nothing |

The linear expansion of S1 at 300 K, to first order and in 10⁻⁶/K, is:

| Run | Along a | Along b | Along c | Least principal value | Middle | Greatest |
| --- | --- | --- | --- | --- | --- | --- |
| Main | 1.3 | 29.1 | 25.3 | −1.7 | 29.1 | 30.8 |
| Repeated with other settings | 1.4 | 29.0 | 25.5 | −1.5 | 29.0 | 30.9 |

As a test, six supercells were drawn from the harmonic phonons' own distribution of displacements, with zero-point motion. This is the rms force that the harmonic constants miss in them, as a share of the whole, at the first of 100, 300 and 600 K where it passes 40%. The test's supercell is smaller than the phonons', and has harmonic constants of its own. A large share need not shift an element's mean frequency much.

| T (K) | All atoms of S1 | O | F | Fe | Pd |
| --- | --- | --- | --- | --- | --- |
| 600 | 37% | 34% | 39% | 40% | 28% |

No bar covers anharmonicity beyond the quasi-harmonic level or the functional's error. The potential has no spins, so magnetic order, its heat capacity and its coupling to the lattice are left out. For Fe in S1 40% of the rms force isn't harmonic at 600 K, so that element's motion is rough from there. No separate long-range electric term is added to the phonons, so the splitting of longitudinal from transverse optical modes is missing at Γ and rough near it. Values above room temperature assume that the phase survives. The electrons' heat capacity is left out.

Relaxed in the learned potential, S1 has the same structure as S3 and S4, with no atom over 0.01 Å from its counterpart. So these values are that one structure's, and can't tell those polymorphs apart.

## Molecular dynamics of Fe5Pd4O2F14, polymorph S1

Classical molecular dynamics in a learned interatomic potential, by velocity Verlet with stochastic rescaling of the velocities and of the cell, which sample the constant-temperature, constant-pressure ensemble. It asks whether the structure survives heat, where it melts, and how its atoms move. The nuclei are classical, which overstates the heat capacity and the expansion of light or stiffly bound atoms near room temperature, and understates their motion. The potential has no explicit electrons or spins. The runs last tens of picoseconds in small boxes, so surviving them shows that nothing happens quickly, and says nothing of slow decomposition.

### The box

Relaxed again in the learned potential, the cell has 50 atoms, with a = 5.389, b = 5.389 and c = 27.744 Å, α = 84.4°, β = 90.4° and γ = 62.5°. Its volume is 14.204 Å³ per atom, 4.4% more than in r²SCAN+rVV10. This is the smallest cell with its shortest edges, and all directions below refer to it.

| Atom | Element | x | y | z |
| --- | --- | --- | --- | --- |
| 1 | O | 0.6125 | 0.9998 | 0.7048 |
| 2 | O | 0.3875 | 0.0002 | 0.2952 |
| 3 | O | 0.7046 | 0.4077 | 0.2048 |
| 4 | O | 0.2954 | 0.5923 | 0.7952 |
| 5 | F | 0.6299 | 0.6817 | 0.5250 |
| 6 | F | 0.2539 | 0.0749 | 0.0374 |
| 7 | F | 0.7411 | 0.0909 | 0.0518 |
| 8 | F | 0.5153 | 0.4943 | 0.8884 |
| 9 | F | 0.8877 | 0.2835 | 0.4626 |
| 10 | F | 0.6173 | 0.8731 | 0.6116 |
| 11 | F | 0.0063 | 0.4393 | 0.1031 |
| 12 | F | 0.5145 | 0.0052 | 0.8706 |
| 13 | F | 0.8573 | 0.8107 | 0.4482 |
| 14 | F | 0.1123 | 0.7165 | 0.5374 |
| 15 | F | 0.3827 | 0.1269 | 0.3884 |
| 16 | F | 0.1242 | 0.8561 | 0.6294 |
| 17 | F | 0.4855 | 0.9948 | 0.1294 |
| 18 | F | 0.0142 | 0.2837 | 0.8212 |
| 19 | F | 0.4577 | 0.5967 | 0.3969 |
| 20 | F | 0.2067 | 0.6048 | 0.0250 |
| 21 | F | 0.1427 | 0.1893 | 0.5518 |
| 22 | F | 0.2589 | 0.9091 | 0.9482 |
| 23 | F | 0.7933 | 0.3952 | 0.9750 |
| 24 | F | 0.1049 | 0.6931 | 0.3212 |
| 25 | F | 0.7461 | 0.9251 | 0.9626 |
| 26 | F | 0.3701 | 0.3183 | 0.4750 |
| 27 | F | 0.8758 | 0.1439 | 0.3706 |
| 28 | F | 0.8951 | 0.3069 | 0.6788 |
| 29 | F | 0.9937 | 0.5607 | 0.8969 |
| 30 | F | 0.4847 | 0.5057 | 0.1116 |
| 31 | F | 0.9858 | 0.7163 | 0.1788 |
| 32 | F | 0.5423 | 0.4033 | 0.6031 |
| 33 | Fe | 0.2452 | 0.9184 | 0.3534 |
| 34 | Fe | 0.7548 | 0.0816 | 0.6466 |
| 35 | Fe | 0.2717 | 0.3918 | 0.8534 |
| 36 | Fe | 0.7283 | 0.6082 | 0.1466 |
| 37 | Fe | 0.6347 | 0.2053 | 0.4255 |
| 38 | Fe | 0.0000 | 0.0000 | 0.0000 |
| 39 | Fe | 0.6309 | 0.7092 | 0.9255 |
| 40 | Fe | 0.3653 | 0.7947 | 0.5745 |
| 41 | Fe | 0.0000 | 0.5000 | 0.5000 |
| 42 | Fe | 0.3691 | 0.2908 | 0.0745 |
| 43 | Pd | 0.4532 | 0.2979 | 0.7495 |
| 44 | Pd | 0.0473 | 0.2037 | 0.2495 |
| 45 | Pd | 0.9527 | 0.7963 | 0.7505 |
| 46 | Pd | 0.5468 | 0.7021 | 0.2505 |
| 47 | Pd | 0.4540 | 0.7960 | 0.7500 |
| 48 | Pd | 0.0451 | 0.7049 | 0.2500 |
| 49 | Pd | 0.5460 | 0.2040 | 0.2500 |
| 50 | Pd | 0.9549 | 0.2951 | 0.7500 |

It was repeated 3×3×1 times, which gives 450 atoms and a box 14.2 Å wide at its narrowest. The time step was 2 fs, set by the lightest atom.

### Heating until it flows

Three independent runs began at 100 K and were heated at 20 K/ps at zero pressure, with the cell free to change size and shape. The first run's table has every element. Each row is a mean over 2 ps. An element's order is the projection of its 20 strongest Bragg amplitudes on those of the crystal at rest, Re Σ F(hkl) F₀(hkl)* / Σ |F₀(hkl)|². Vibration lowers it gently, and melting takes it to 0. Its move is the mean squared shift, in Å², of its atoms' mean positions since two rows before. The order counts as lost from where its mean over the atoms stays under 0.25, which sliding layers or turning groups can bring about too. The box flows from where every element's move stays over 1.5 Å².

| T (K) | Enthalpy (meV/atom) | V (Å³/atom) | O order | F order | Fe order | Pd order | Mean order | O move | F move | Fe move | Pd move |
| --- | --- | --- | --- | --- | --- | --- | --- | --- | --- | --- | --- |
| 120 | 0.0 | 14.231 | 1.00 | 0.98 | 0.99 | 1.00 | 0.99 | 0.00 | 0.00 | 0.00 | 0.00 |
| 160 | 9.9 | 14.357 | 1.00 | 0.98 | 0.99 | 1.00 | 0.99 | 0.00 | 0.00 | 0.00 | 0.00 |
| 200 | 21.2 | 14.361 | 1.00 | 0.97 | 0.99 | 0.99 | 0.98 | 0.00 | 0.00 | 0.00 | 0.00 |
| 240 | 32.1 | 14.445 | 1.00 | 0.97 | 0.98 | 1.00 | 0.98 | 0.00 | 0.00 | 0.00 | 0.00 |
| 280 | 41.3 | 14.489 | 0.99 | 0.96 | 0.98 | 0.99 | 0.97 | 0.00 | 0.00 | 0.00 | 0.00 |
| 320 | 55.1 | 14.633 | 1.01 | 0.90 | 0.98 | 1.01 | 0.94 | 0.01 | 0.05 | 0.00 | 0.01 |
| 360 | 62.6 | 14.688 | 1.01 | 0.84 | 0.98 | 1.00 | 0.91 | 0.03 | 0.08 | 0.00 | 0.03 |
| 400 | 75.3 | 14.719 | 1.01 | 0.78 | 0.97 | 1.01 | 0.87 | 0.01 | 0.09 | 0.00 | 0.01 |
| 440 | 81.4 | 14.600 | 1.00 | 0.86 | 0.97 | 0.99 | 0.92 | 0.00 | 0.02 | 0.00 | 0.00 |
| 480 | 95.2 | 14.689 | 1.00 | 0.88 | 0.97 | 0.99 | 0.92 | 0.01 | 0.07 | 0.00 | 0.01 |
| 520 | 104.6 | 14.673 | 1.00 | 0.83 | 0.96 | 0.99 | 0.90 | 0.01 | 0.05 | 0.01 | 0.00 |
| 560 | 120.2 | 14.810 | 1.00 | 0.74 | 0.96 | 0.99 | 0.85 | 0.01 | 0.06 | 0.00 | 0.01 |
| 600 | 131.4 | 14.776 | 1.00 | 0.80 | 0.96 | 0.99 | 0.88 | 0.00 | 0.03 | 0.00 | 0.00 |
| 640 | 139.5 | 14.794 | 1.00 | 0.72 | 0.96 | 0.99 | 0.83 | 0.00 | 0.02 | 0.00 | 0.00 |
| 680 | 146.7 | 14.804 | 1.00 | 0.78 | 0.96 | 0.99 | 0.87 | 0.00 | 0.02 | 0.00 | 0.00 |
| 720 | 160.2 | 14.821 | 0.99 | 0.73 | 0.95 | 0.97 | 0.84 | 0.00 | 0.03 | 0.00 | 0.00 |
| 760 | 173.5 | 14.817 | 0.99 | 0.70 | 0.95 | 0.98 | 0.82 | 0.00 | 0.03 | 0.00 | 0.00 |
| 800 | 185.4 | 14.923 | 0.99 | 0.69 | 0.95 | 0.97 | 0.81 | 0.00 | 0.01 | 0.00 | 0.00 |
| 840 | 190.5 | 14.872 | 0.99 | 0.73 | 0.94 | 0.98 | 0.83 | 0.00 | 0.02 | 0.00 | 0.00 |
| 880 | 200.8 | 14.846 | 0.99 | 0.70 | 0.94 | 0.97 | 0.81 | 0.00 | 0.02 | 0.00 | 0.00 |
| 920 | 218.5 | 14.936 | 0.98 | 0.73 | 0.94 | 0.96 | 0.83 | 0.00 | 0.01 | 0.00 | 0.00 |
| 960 | 231.9 | 14.920 | 0.98 | 0.70 | 0.94 | 0.96 | 0.81 | 0.00 | 0.02 | 0.00 | 0.00 |
| 1000 | 231.6 | 14.880 | 0.98 | 0.72 | 0.93 | 0.96 | 0.82 | 0.00 | 0.01 | 0.00 | 0.00 |
| 1040 | 247.3 | 14.893 | 0.98 | 0.67 | 0.93 | 0.96 | 0.79 | 0.00 | 0.01 | 0.00 | 0.00 |
| 1080 | 256.4 | 14.856 | 0.97 | 0.67 | 0.92 | 0.95 | 0.79 | 0.00 | 0.01 | 0.00 | 0.00 |
| 1120 | 269.6 | 14.851 | 0.96 | 0.66 | 0.91 | 0.94 | 0.78 | 0.00 | 0.01 | 0.00 | 0.00 |
| 1160 | 284.5 | 14.945 | 0.96 | 0.67 | 0.91 | 0.93 | 0.79 | 0.00 | 0.01 | 0.00 | 0.00 |
| 1200 | 291.1 | 14.903 | 0.96 | 0.67 | 0.91 | 0.91 | 0.78 | 0.01 | 0.01 | 0.00 | 0.01 |
| 1240 | 308.3 | 14.986 | 0.97 | 0.67 | 0.91 | 0.93 | 0.78 | 0.00 | 0.01 | 0.00 | 0.00 |
| 1280 | 313.6 | 15.003 | 0.96 | 0.65 | 0.90 | 0.92 | 0.77 | 0.01 | 0.01 | 0.01 | 0.01 |
| 1320 | 319.8 | 14.957 | 0.95 | 0.63 | 0.89 | 0.91 | 0.75 | 0.01 | 0.01 | 0.00 | 0.01 |
| 1360 | 346.8 | 14.964 | 0.95 | 0.61 | 0.88 | 0.90 | 0.74 | 0.01 | 0.02 | 0.01 | 0.02 |
| 1400 | 357.6 | 14.982 | 0.94 | 0.60 | 0.89 | 0.89 | 0.73 | 0.01 | 0.01 | 0.01 | 0.01 |
| 1440 | 366.0 | 15.064 | 0.94 | 0.61 | 0.88 | 0.84 | 0.73 | 0.01 | 0.02 | 0.01 | 0.10 |
| 1480 | 386.2 | 15.078 | 0.92 | 0.57 | 0.86 | 0.84 | 0.70 | 0.02 | 0.04 | 0.01 | 0.22 |
| 1520 | 401.6 | 15.136 | 0.91 | 0.56 | 0.84 | 0.83 | 0.69 | 0.02 | 0.14 | 0.02 | 0.15 |
| 1560 | 418.9 | 15.097 | 0.87 | 0.54 | 0.84 | 0.77 | 0.67 | 0.09 | 0.15 | 0.01 | 0.23 |
| 1600 | 427.3 | 15.086 | 0.88 | 0.54 | 0.83 | 0.76 | 0.66 | 0.05 | 0.12 | 0.02 | 0.25 |
| 1640 | 454.6 | 15.036 | 0.83 | 0.51 | 0.79 | 0.71 | 0.63 | 0.14 | 0.38 | 0.07 | 0.61 |
| 1680 | 510.5 | 15.087 | 0.60 | 0.34 | 0.61 | 0.45 | 0.43 | 0.98 | 1.02 | 0.32 | 1.58 |
| 1720 | 574.2 | 15.092 | 0.21 | 0.12 | 0.24 | 0.15 | 0.15 | 3.61 | 4.11 | 1.65 | 4.48 |
| 1760 | 606.7 | 15.752 | 0.08 | 0.02 | 0.03 | 0.10 | 0.04 | 5.09 | 10.10 | 4.81 | 7.75 |
| 1800 | 665.6 | 16.231 | 0.04 | 0.02 | 0.00 | 0.04 | 0.02 | 9.57 | 15.22 | 8.88 | 13.79 |
| 1840 | 680.7 | 16.434 | 0.03 | 0.00 | -0.01 | 0.06 | 0.01 | 14.46 | 22.91 | 14.60 | 16.29 |
| 1880 | 701.1 | 16.652 | 0.04 | 0.02 | 0.00 | 0.06 | 0.02 | 15.50 | 22.17 | 16.92 | 19.01 |

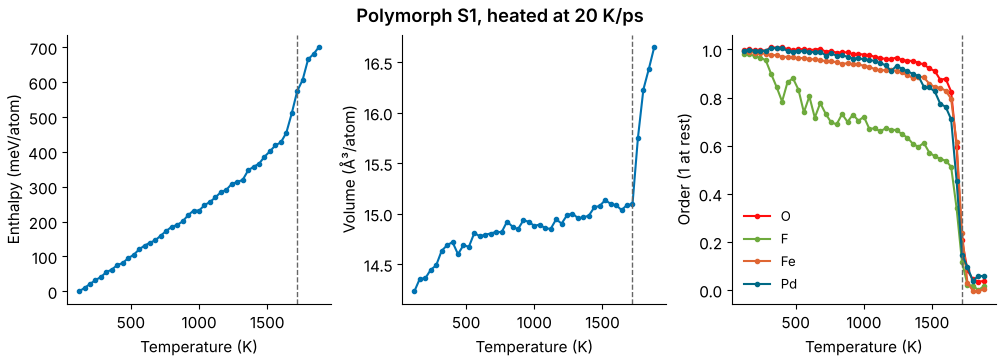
The enthalpy (from the first point), volume and each element's order as polymorph S1 is heated at 20 K/ps in the learned potential. The dashed line, at 1720 K, is where the order's mean over the atoms falls under 0.25 for good.

Heated at 20 K/ps, the crystal lost its order at about 1720 K and flowed from there. A perfect crystal with no surface superheats at this rate, so it would melt below where it flowed.

Another run, with the order's mean over the atoms, and the least move among the elements:

| T (K) | Enthalpy (meV/atom) | V (Å³/atom) | Mean order | Move |
| --- | --- | --- | --- | --- |
| 120 | 0.0 | 14.240 | 0.99 | 0.00 |
| 160 | 9.7 | 14.290 | 0.98 | 0.00 |
| 200 | 19.0 | 14.393 | 0.98 | 0.00 |
| 240 | 30.2 | 14.458 | 0.98 | 0.00 |
| 280 | 40.3 | 14.398 | 0.97 | 0.00 |
| 320 | 54.8 | 14.444 | 0.97 | 0.00 |
| 360 | 60.3 | 14.568 | 0.96 | 0.00 |
| 400 | 68.8 | 14.531 | 0.94 | 0.00 |
| 440 | 85.3 | 14.676 | 0.94 | 0.00 |
| 480 | 95.7 | 14.810 | 0.91 | 0.00 |
| 520 | 112.6 | 14.824 | 0.86 | 0.00 |
| 560 | 116.4 | 14.812 | 0.88 | 0.00 |
| 600 | 124.8 | 14.788 | 0.84 | 0.00 |
| 640 | 133.1 | 14.820 | 0.87 | 0.00 |
| 680 | 148.0 | 14.805 | 0.85 | 0.00 |
| 720 | 155.8 | 14.832 | 0.84 | 0.00 |
| 760 | 170.1 | 14.871 | 0.85 | 0.00 |
| 800 | 182.1 | 14.903 | 0.84 | 0.00 |
| 840 | 189.5 | 14.821 | 0.82 | 0.00 |
| 880 | 210.3 | 14.903 | 0.81 | 0.00 |
| 920 | 220.9 | 14.904 | 0.81 | 0.00 |
| 960 | 228.1 | 14.850 | 0.82 | 0.00 |
| 1000 | 239.3 | 14.897 | 0.78 | 0.00 |
| 1040 | 248.8 | 14.994 | 0.80 | 0.00 |
| 1080 | 263.9 | 14.932 | 0.80 | 0.00 |
| 1120 | 281.1 | 15.026 | 0.80 | 0.00 |
| 1160 | 281.3 | 15.071 | 0.80 | 0.00 |
| 1200 | 287.0 | 15.012 | 0.78 | 0.00 |
| 1240 | 314.1 | 15.020 | 0.76 | 0.00 |
| 1280 | 319.2 | 14.936 | 0.76 | 0.00 |
| 1320 | 336.9 | 15.049 | 0.75 | 0.01 |
| 1360 | 341.2 | 15.072 | 0.75 | 0.00 |
| 1400 | 353.9 | 15.013 | 0.75 | 0.00 |
| 1440 | 369.2 | 15.087 | 0.74 | 0.01 |
| 1480 | 390.6 | 15.195 | 0.73 | 0.01 |
| 1520 | 415.4 | 15.117 | 0.68 | 0.02 |
| 1560 | 436.6 | 15.109 | 0.63 | 0.08 |
| 1600 | 476.1 | 15.030 | 0.53 | 0.21 |
| 1640 | 520.1 | 14.871 | 0.35 | 0.51 |
| 1680 | 579.2 | 15.208 | 0.16 | 2.04 |
| 1720 | 626.6 | 15.981 | 0.03 | 5.87 |
| 1760 | 633.7 | 16.132 | 0.01 | 10.82 |
| 1800 | 657.1 | 16.368 | 0.01 | 12.05 |
| 1840 | 676.2 | 16.347 | 0.01 | 10.73 |
| 1880 | 680.9 | 16.564 | 0.01 | 12.33 |

Another run, with the order's mean over the atoms, and the least move among the elements:

| T (K) | Enthalpy (meV/atom) | V (Å³/atom) | Mean order | Move |
| --- | --- | --- | --- | --- |
| 120 | 0.0 | 14.303 | 0.99 | 0.00 |
| 160 | 10.7 | 14.311 | 0.98 | 0.00 |
| 200 | 20.2 | 14.402 | 0.98 | 0.00 |
| 240 | 33.1 | 14.408 | 0.98 | 0.00 |
| 280 | 41.6 | 14.486 | 0.97 | 0.00 |
| 320 | 54.6 | 14.648 | 0.93 | 0.00 |
| 360 | 58.2 | 14.727 | 0.92 | 0.00 |
| 400 | 75.4 | 14.813 | 0.91 | 0.00 |
| 440 | 84.9 | 14.709 | 0.82 | 0.00 |
| 480 | 94.5 | 14.718 | 0.82 | 0.00 |
| 520 | 107.4 | 14.858 | 0.89 | 0.00 |
| 560 | 111.4 | 14.776 | 0.87 | 0.00 |
| 600 | 127.1 | 14.829 | 0.86 | 0.00 |
| 640 | 139.6 | 14.823 | 0.84 | 0.00 |
| 680 | 149.5 | 14.877 | 0.85 | 0.00 |
| 720 | 164.0 | 14.851 | 0.86 | 0.00 |
| 760 | 174.1 | 14.742 | 0.83 | 0.00 |
| 800 | 185.1 | 14.796 | 0.82 | 0.00 |
| 840 | 187.4 | 14.786 | 0.81 | 0.00 |
| 880 | 203.1 | 14.839 | 0.82 | 0.00 |
| 920 | 214.6 | 14.827 | 0.81 | 0.00 |
| 960 | 226.0 | 14.863 | 0.80 | 0.00 |
| 1000 | 239.4 | 14.901 | 0.81 | 0.00 |
| 1040 | 255.8 | 14.860 | 0.80 | 0.00 |
| 1080 | 252.8 | 14.871 | 0.80 | 0.00 |
| 1120 | 273.1 | 14.895 | 0.78 | 0.00 |
| 1160 | 286.1 | 14.925 | 0.77 | 0.00 |
| 1200 | 301.9 | 14.957 | 0.77 | 0.00 |
| 1240 | 308.5 | 14.967 | 0.76 | 0.00 |
| 1280 | 314.7 | 15.034 | 0.77 | 0.00 |
| 1320 | 325.4 | 15.103 | 0.77 | 0.00 |
| 1360 | 339.3 | 15.086 | 0.75 | 0.00 |
| 1400 | 344.6 | 15.128 | 0.74 | 0.00 |
| 1440 | 364.5 | 15.201 | 0.75 | 0.00 |
| 1480 | 377.4 | 15.190 | 0.73 | 0.01 |
| 1520 | 404.2 | 15.023 | 0.67 | 0.01 |
| 1560 | 417.2 | 15.053 | 0.70 | 0.02 |
| 1600 | 446.7 | 15.083 | 0.63 | 0.05 |
| 1640 | 463.6 | 15.114 | 0.61 | 0.12 |
| 1680 | 485.7 | 15.039 | 0.53 | 0.14 |
| 1720 | 542.5 | 15.158 | 0.36 | 0.61 |
| 1760 | 604.3 | 15.633 | 0.11 | 2.97 |
| 1800 | 647.2 | 15.753 | 0.02 | 9.44 |
| 1840 | 673.1 | 15.960 | 0.03 | 15.55 |
| 1880 | 685.0 | 16.463 | 0.02 | 12.94 |
| 1920 | 707.0 | 17.118 | 0.02 | 11.40 |
| 1960 | 734.4 | 17.117 | 0.01 | 15.17 |

Read in the same way, the runs give:

| Run | Order lost (K) | Flows (K) |
| --- | --- | --- |
| 1 | 1720 | 1720 |
| 2 | 1680 | 1680 |
| 3 | 1760 | 1760 |

Over 3 independent heating runs the order was lost at 1720 ± 23 K. That error is the runs' scatter, and leaves out the potential's own. It is the standard error of the mean, or half the step between rows if that is larger.

### The crystal beside its own melt

A second copy of the box was melted, and cooled to 1200 K. That melt and the crystal were each followed there for 8 ps at zero pressure. The enthalpy is from the crystal at rest. Errors are from five blocks, and are doubled, since blocks so short are correlated.

|  | Enthalpy (meV/atom) | V (Å³/atom) |
| --- | --- | --- |
| Crystal | 332.4 ± 3.8 | 14.947 ± 0.034 |
| Melt | 448.0 ± 7.5 | 15.073 ± 0.177 |

So the heat of melting at that temperature is 448.0 − 332.4 = 116 ± 8 meV per atom, and the volume changes by 15.073/14.947 − 1 = 1%. A melt that is thick at that temperature may not have had time to settle, which those errors leave out.

A surface takes away the barrier to melting, so such a melt was stacked on a slab of the crystal 56.1 Å thick, cut across the c axis where that leaves the least dipole. That gave 1350 atoms, 85.0 Å long, with two interfaces of 239 Å². Copies settled for 4 ps at each temperature and then ran for 40 ps at zero pressure. Melting takes up heat and freezing gives it out, so the enthalpy shows which side grows. The table has it in meV per atom, from the mean of each run's first three values.

| Time (ps) | 960 K | 1080 K | 1200 K | 1320 K | 1440 K | 1570 K |
| --- | --- | --- | --- | --- | --- | --- |
| 1 | 0.9 | 0.6 | -1.6 | 1.5 | -1.7 | -3.5 |
| 3 | 2.4 | -0.4 | -1.6 | -1.7 | -1.6 | 2.5 |
| 5 | -3.3 | -0.2 | 3.2 | 0.2 | 3.3 | 1.0 |
| 7 | -7.0 | 1.6 | 1.2 | 13.2 | 8.0 | 10.0 |
| 9 | -4.7 | 3.7 | -0.6 | 8.8 | 11.2 | 6.6 |
| 11 | -9.2 | 0.7 | -10.2 | 4.9 | 16.1 | 4.4 |
| 13 | -3.8 | 0.3 | -14.4 | -1.2 | 24.3 | 11.1 |
| 15 | -6.3 | -1.3 | -6.9 | 4.5 | 30.5 | 20.2 |
| 17 | -6.3 | -0.1 | -8.4 | -4.6 | 39.8 | 41.6 |
| 19 | -2.4 | -8.0 | -5.6 | -0.4 | 35.7 | 40.7 |
| 21 | -4.1 | -9.4 | 2.1 | 0.3 | 31.7 | 44.1 |
| 23 | -8.7 | -7.3 | -0.9 | 5.4 | 49.4 | 51.9 |
| 25 | -8.3 | -9.3 | -1.4 | 4.8 | 56.8 | 59.1 |
| 27 | -6.0 | -5.7 | 3.4 | 0.3 | 63.3 | 56.6 |
| 29 | -8.8 | -8.8 | -5.7 | -4.1 | 61.1 | 50.2 |
| 31 | -10.3 | -12.7 | 0.3 | 6.6 | 60.8 | 60.4 |
| 33 | -6.2 | -10.9 | 1.1 | 9.8 | 59.5 | 58.5 |
| 35 | -11.5 | -13.4 | -7.8 | 8.0 | 58.5 | 62.5 |
| 37 | -9.3 | -7.6 | -7.8 | 4.4 | 54.4 | 59.4 |
| 39 | -13.9 | -10.1 | -6.9 | 6.3 | 61.1 | 50.3 |

The mean of the last three values, over the heat of melting of 116 meV per atom, is the run's rise, which is about the share of the box that melted between those times. It misses what melted sooner, so it can be small in a hot run whose slab has gone. Its error is from the scatter between successive values, taken 1.6 times since they are correlated. The table also gives the share of each element's atoms in the slab that ended within 1.5 Å of where they began, and the share of the melt's atoms within 0.7 Å of the crystal's lattice, carried on beyond its faces, at the start and at the end. A run melts if its rise is over 6% and over twice its error. If instead no element kept 30% of its places, its slab counts as gone, by melting while it settled, provided that a colder run melted. Otherwise it has only left its places, as sliding would do too. It grows if half the melt ends on the lattice, or if the enthalpy fell by 6% and the share on the lattice rose by 10 points, since a cold melt also gives out heat by relaxing.

| T (K) | Rise (%) | O kept (%) | F kept (%) | Fe kept (%) | Pd kept (%) | Melt on the lattice (%) | Verdict |
| --- | --- | --- | --- | --- | --- | --- | --- |
| 960 | -10 ± 3 | 100 | 95 | 98 | 100 | 8 to 9 | steady |
| 1080 | -9 ± 2 | 100 | 93 | 97 | 100 | 6 to 6 | steady |
| 1200 | -6 ± 4 | 88 | 88 | 93 | 81 | 5 to 8 | steady |
| 1320 | 5 ± 4 | 82 | 84 | 93 | 76 | 7 to 6 | steady |
| 1440 | 50 ± 4 | 7 | 3 | 4 | 1 | 4 to 6 | melts |
| 1570 | 50 ± 6 | 6 | 1 | 1 | 1 | 6 to 4 | melts |

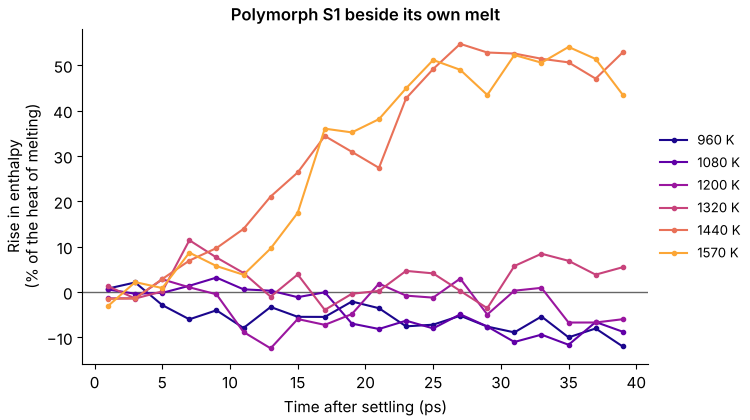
The enthalpy of a box of polymorph S1 and its melt against time, at 6 temperatures, from each run's start and as a share of the heat of melting. A rising line is melting, and a falling one is growth or a relaxing melt. A level line is a slab that neither melts nor grows, or one that has already gone.

Beside its own melt it melted from 1440 K, and at 1320 K did not clearly melt in 40 ps. It was never seen to grow, so the melting point may be well below 1440 K, and below runs in which the slab stood. A complex crystal grows far more slowly than it melts, and a slab this thin can melt a little below the bulk. This is melting to a liquid of the same composition, and a real sample may first split into other compounds, which takes longer than any of these runs.

### Runs at fixed temperatures

Independent runs began from the crystal at rest. Each settled for 10 ps and was measured for 20 ps at zero pressure, and then ran for 20 ps in its mean cell with a weak thermostat, so that the vibrations are undisturbed. The temperatures were chosen from the runs above. The enthalpy is measured from the crystal at rest, and errors are from five blocks.

| T set (K) | T found (K) | Enthalpy (meV/atom) | V (Å³/atom) | a (Å) | b (Å) | c (Å) | α (°) | β (°) | γ (°) |
| --- | --- | --- | --- | --- | --- | --- | --- | --- | --- |
| 300 | 301 | 79.3 ± 0.6 | 14.537 ± 0.035 | 5.405 ± 0.003 | 5.413 ± 0.006 | 28.022 ± 0.049 | 84.65 ± 0.09 | 89.54 ± 0.06 | 63.01 ± 0.14 |
| 550 | 538 | 142.9 ± 1.0 | 14.772 ± 0.018 | 5.415 ± 0.008 | 5.408 ± 0.003 | 28.381 ± 0.033 | 83.89 ± 0.18 | 90.04 ± 0.09 | 63.53 ± 0.21 |
| 800 | 800 | 213.8 ± 2.3 | 14.840 ± 0.021 | 5.426 ± 0.006 | 5.425 ± 0.003 | 28.325 ± 0.061 | 83.60 ± 0.12 | 89.94 ± 0.12 | 63.76 ± 0.10 |
| 1075 | 1058 | 285.4 ± 2.3 | 14.928 ± 0.009 | 5.437 ± 0.009 | 5.439 ± 0.006 | 28.453 ± 0.043 | 83.97 ± 0.07 | 90.06 ± 0.13 | 63.30 ± 0.21 |
| 1325 | 1356 | 376.4 ± 3.6 | 15.005 ± 0.020 | 5.436 ± 0.002 | 5.456 ± 0.006 | 28.379 ± 0.057 | 83.30 ± 0.15 | 89.66 ± 0.17 | 64.02 ± 0.14 |

A run that is still changing shows a drift. These are successive tenths of each measured stretch, as the enthalpy in meV per atom and V in Å³ per atom.

| Tenth | 300 K | 550 K | 800 K | 1075 K | 1325 K |
| --- | --- | --- | --- | --- | --- |
| 1 | 78.4, 14.617 | 146.5, 14.725 | 210.0, 14.843 | 287.1, 14.924 | 395.8, 15.031 |
| 2 | 79.0, 14.522 | 144.9, 14.687 | 203.3, 14.915 | 284.6, 14.928 | 383.7, 14.947 |
| 3 | 80.2, 14.596 | 141.7, 14.769 | 208.5, 14.798 | 274.6, 14.891 | 373.5, 15.032 |
| 4 | 80.5, 14.639 | 142.6, 14.781 | 212.1, 14.867 | 280.5, 14.970 | 375.8, 14.859 |
| 5 | 78.6, 14.547 | 140.3, 14.825 | 215.1, 14.903 | 286.9, 14.944 | 376.6, 14.987 |
| 6 | 82.3, 14.547 | 139.0, 14.786 | 220.5, 14.869 | 286.2, 14.877 | 359.8, 14.998 |
| 7 | 80.6, 14.407 | 143.8, 14.776 | 215.9, 14.733 | 287.7, 14.983 | 372.6, 15.085 |
| 8 | 78.3, 14.406 | 142.5, 14.836 | 213.9, 14.800 | 282.9, 14.935 | 377.3, 15.010 |
| 9 | 79.2, 14.552 | 143.4, 14.793 | 216.5, 14.840 | 294.2, 14.881 | 374.9, 15.020 |
| 10 | 75.6, 14.533 | 144.5, 14.745 | 221.6, 14.827 | 289.4, 14.946 | 374.3, 15.083 |

Straight lines were put through the runs at 300, 550, 800 and 1075 K. They take the two coldest runs, and further ones for as long as the framework stands, no element diffuses and the relaxed frame stays within 3 meV per atom of the coldest's (below). A line's slope is Σ (T − T̄) y / Σ (T − T̄)², where T is the temperature found and Σ (T − T̄)² = 320957 K². With y = ln V, the volume's expansion is 10.599/320957 = 33 ± 8 × 10⁻⁶/K. The same for a, b and c gives 8 ± 2, 7 ± 2 and 17 ± 8 × 10⁻⁶/K. With y the enthalpy in meV, the heat capacity is 87344/320957 = 0.2721 meV/K per atom, or 3.16 ± 0.03 k. The errors are from the blocks' errors, or from the points' scatter about the line where that is larger. These are means over that range with classical nuclei, and a classical harmonic crystal has exactly 3 k.

### Whether it survives

The last frame of each run was relaxed at 0 K, cell and all. A crystal that only vibrated returns to its starting energy, one that gathered defects ends above it, and an end below it is a lower structure or distortion that this box can hold. The framework counts as standing if the order's mean over the atoms is over 0.2 and some element's is over 0.3.

| T (K) | O order | F order | Fe order | Pd order | Mean order | Relaxed energy (meV/atom) | Relaxed V (Å³/atom) | Atoms off their sites |
| --- | --- | --- | --- | --- | --- | --- | --- | --- |
| 300 | 1.02 | 0.76 | 0.97 | 1.01 | 0.86 | 0.3 | 14.232 | 108 F |
| 550 | 1.00 | 0.77 | 0.96 | 1.00 | 0.86 | 0.0 | 14.205 | 216 F |
| 800 | 0.99 | 0.73 | 0.95 | 0.97 | 0.83 | 0.0 | 14.208 | 0 |
| 1075 | 0.98 | 0.68 | 0.93 | 0.96 | 0.80 | 0.5 | 14.306 | 0 |
| 1325 | 0.94 | 0.63 | 0.90 | 0.89 | 0.75 | 4.6 | 14.431 | 3 F, 1 Pd |

The framework stood for 50 ps at 300, 550, 800, 1075 and 1325 K. Relaxed at 0 K, the last frame from 800 K returned to the starting structure. That from 1325 K ended 4.6 meV per atom above the starting structure, with 4 atoms more than 0.7 Å from any starting site of their element, and 1075 K gave a higher state too. That from 300 K ended level with the starting structure, with 108 atoms more than 0.7 Å from any starting site of their element, and 550 K gave such a state too. No element's own diffusion was resolved while the framework stood.

### Thermal motion

The atoms' paths were followed over the last 40 ps of each run.

The mean squared displacement of O, in Å²:

| Time (ps) | 300 K | 550 K | 800 K | 1075 K | 1325 K |
| --- | --- | --- | --- | --- | --- |
| 0.05 | 0.020 | 0.038 | 0.061 | 0.087 | 0.123 |
| 0.10 | 0.040 | 0.072 | 0.109 | 0.140 | 0.191 |
| 0.15 | 0.044 | 0.080 | 0.124 | 0.165 | 0.238 |
| 0.25 | 0.064 | 0.115 | 0.176 | 0.222 | 0.311 |
| 0.45 | 0.057 | 0.104 | 0.154 | 0.203 | 0.302 |
| 0.75 | 0.049 | 0.091 | 0.131 | 0.177 | 0.260 |
| 1.35 | 0.048 | 0.095 | 0.132 | 0.175 | 0.259 |
| 2.30 | 0.053 | 0.097 | 0.140 | 0.187 | 0.285 |
| 4.00 | 0.051 | 0.094 | 0.143 | 0.180 | 0.266 |
| 6.00 | 0.052 | 0.088 | 0.142 | 0.184 | 0.269 |
| 8.00 | 0.053 | 0.091 | 0.144 | 0.181 | 0.239 |
| 10.00 | 0.055 | 0.100 | 0.140 | 0.174 | 0.270 |
| 12.00 | 0.054 | 0.099 | 0.140 | 0.171 | 0.259 |
| 14.00 | 0.059 | 0.091 | 0.140 | 0.182 | 0.260 |
| 16.00 | 0.052 | 0.095 | 0.140 | 0.188 | 0.256 |

The mean squared displacement of F, in Å²:

| Time (ps) | 300 K | 550 K | 800 K | 1075 K | 1325 K |
| --- | --- | --- | --- | --- | --- |
| 0.05 | 0.055 | 0.100 | 0.148 | 0.200 | 0.255 |
| 0.10 | 0.107 | 0.196 | 0.288 | 0.390 | 0.496 |
| 0.15 | 0.120 | 0.225 | 0.331 | 0.452 | 0.583 |
| 0.25 | 0.127 | 0.259 | 0.374 | 0.505 | 0.648 |
| 0.45 | 0.108 | 0.256 | 0.342 | 0.453 | 0.578 |
| 0.75 | 0.111 | 0.261 | 0.325 | 0.433 | 0.557 |
| 1.35 | 0.112 | 0.265 | 0.342 | 0.434 | 0.575 |
| 2.30 | 0.114 | 0.276 | 0.344 | 0.442 | 0.588 |
| 4.00 | 0.118 | 0.270 | 0.345 | 0.440 | 0.586 |
| 6.00 | 0.120 | 0.255 | 0.340 | 0.429 | 0.593 |
| 8.00 | 0.126 | 0.282 | 0.341 | 0.446 | 0.590 |
| 10.00 | 0.123 | 0.266 | 0.348 | 0.436 | 0.558 |
| 12.00 | 0.122 | 0.280 | 0.328 | 0.431 | 0.589 |
| 14.00 | 0.118 | 0.276 | 0.341 | 0.454 | 0.572 |
| 16.00 | 0.124 | 0.260 | 0.334 | 0.446 | 0.594 |

The mean squared displacement of Fe, in Å²:

| Time (ps) | 300 K | 550 K | 800 K | 1075 K | 1325 K |
| --- | --- | --- | --- | --- | --- |
| 0.05 | 0.019 | 0.035 | 0.052 | 0.071 | 0.091 |
| 0.10 | 0.032 | 0.058 | 0.088 | 0.124 | 0.166 |
| 0.15 | 0.041 | 0.074 | 0.110 | 0.155 | 0.208 |
| 0.25 | 0.047 | 0.087 | 0.127 | 0.181 | 0.243 |
| 0.45 | 0.037 | 0.073 | 0.098 | 0.148 | 0.208 |
| 0.75 | 0.039 | 0.080 | 0.097 | 0.148 | 0.200 |
| 1.35 | 0.035 | 0.065 | 0.101 | 0.141 | 0.203 |
| 2.30 | 0.037 | 0.081 | 0.100 | 0.152 | 0.208 |
| 4.00 | 0.036 | 0.071 | 0.099 | 0.145 | 0.205 |
| 6.00 | 0.037 | 0.069 | 0.102 | 0.140 | 0.209 |
| 8.00 | 0.041 | 0.078 | 0.099 | 0.148 | 0.208 |
| 10.00 | 0.037 | 0.069 | 0.103 | 0.143 | 0.194 |
| 12.00 | 0.039 | 0.078 | 0.096 | 0.139 | 0.208 |
| 14.00 | 0.037 | 0.072 | 0.099 | 0.153 | 0.193 |
| 16.00 | 0.037 | 0.071 | 0.098 | 0.145 | 0.204 |

The mean squared displacement of Pd, in Å²:

| Time (ps) | 300 K | 550 K | 800 K | 1075 K | 1325 K |
| --- | --- | --- | --- | --- | --- |
| 0.05 | 0.015 | 0.026 | 0.039 | 0.050 | 0.065 |
| 0.10 | 0.036 | 0.066 | 0.101 | 0.131 | 0.177 |
| 0.15 | 0.048 | 0.087 | 0.137 | 0.181 | 0.257 |
| 0.25 | 0.052 | 0.095 | 0.155 | 0.205 | 0.323 |
| 0.45 | 0.055 | 0.099 | 0.150 | 0.197 | 0.330 |
| 0.75 | 0.048 | 0.086 | 0.122 | 0.163 | 0.287 |
| 1.35 | 0.043 | 0.087 | 0.121 | 0.160 | 0.286 |
| 2.30 | 0.049 | 0.089 | 0.132 | 0.175 | 0.326 |
| 4.00 | 0.046 | 0.085 | 0.135 | 0.173 | 0.320 |
| 6.00 | 0.045 | 0.081 | 0.136 | 0.179 | 0.334 |
| 8.00 | 0.049 | 0.081 | 0.136 | 0.170 | 0.317 |
| 10.00 | 0.048 | 0.090 | 0.129 | 0.159 | 0.346 |
| 12.00 | 0.047 | 0.092 | 0.134 | 0.165 | 0.337 |
| 14.00 | 0.050 | 0.086 | 0.124 | 0.175 | 0.355 |
| 16.00 | 0.049 | 0.087 | 0.135 | 0.178 | 0.336 |

U is the variance of an atom's position along one direction, for the atoms that kept to one site, with their mean position over each picosecond within 1 Å of it, and B = 8π²U is the thermal factor that diffraction would measure. Their errors are from the scatter among copies of one site, and from how far the run was off its temperature, and are doubled, since the copies don't move independently. The counts and the furthest move compare an atom's mean position in the last picosecond with that in the first, so they leave out vibration and fast turning. D is a sixth of the slope of the mean squared displacement, between a tenth and four tenths of the run. It is resolved if it's over three times its error, from resampling the atoms, and ten atoms went beyond 2 Å, or if it's over twice its error and five went beyond 6 Å. The element then diffuses if two went beyond 6 Å, and otherwise D is an upper limit. Short of that, it changes place if any atom went beyond 2 Å, and strays if over a quarter of its atoms didn't keep to one site. Otherwise it vibrates, off its site if half its atoms ended over 0.5 Å from any.

| T (K) | Element | Atoms | Kept one site | Median from a site (Å) | U (Å²) | B (Å²) | Over 2 Å | Over 6 Å | Furthest (Å) | D (cm²/s) | Verdict |
| --- | --- | --- | --- | --- | --- | --- | --- | --- | --- | --- | --- |
| 300 | O | 36 | 36 | 0.29 | 0.0088 ± 0.0001 | 0.69 ± 0.01 | 0 | 0 | 0.3 | not resolved | vibrates |
| 300 | F | 252 | 252 | 0.30 | 0.0200 ± 0.0003 | 1.58 ± 0.03 | 0 | 0 | 0.5 | not resolved | vibrates |
| 300 | Fe | 90 | 90 | 0.05 | 0.0063 ± 0.0001 | 0.50 ± 0.01 | 0 | 0 | 0.1 | not resolved | vibrates |
| 300 | Pd | 72 | 72 | 0.29 | 0.0080 ± 0.0001 | 0.63 ± 0.01 | 0 | 0 | 0.2 | not resolved | vibrates |
| 550 | O | 36 | 36 | 0.22 | 0.0159 ± 0.0007 | 1.25 ± 0.06 | 0 | 0 | 0.2 | not resolved | vibrates |
| 550 | F | 252 | 252 | 0.39 | 0.0447 ± 0.0020 | 3.53 ± 0.16 | 0 | 0 | 0.5 | not resolved | vibrates |
| 550 | Fe | 90 | 90 | 0.03 | 0.0122 ± 0.0005 | 0.96 ± 0.04 | 0 | 0 | 0.2 | not resolved | vibrates |
| 550 | Pd | 72 | 72 | 0.21 | 0.0143 ± 0.0007 | 1.13 ± 0.05 | 0 | 0 | 0.2 | not resolved | vibrates |
| 800 | O | 36 | 36 | 0.22 | 0.0230 ± 0.0004 | 1.81 ± 0.03 | 0 | 0 | 0.2 | not resolved | vibrates |
| 800 | F | 252 | 252 | 0.39 | 0.0564 ± 0.0003 | 4.45 ± 0.02 | 0 | 0 | 0.4 | not resolved | vibrates |
| 800 | Fe | 90 | 90 | 0.04 | 0.0166 ± 0.0001 | 1.31 ± 0.01 | 0 | 0 | 0.1 | not resolved | vibrates |
| 800 | Pd | 72 | 72 | 0.23 | 0.0214 ± 0.0004 | 1.69 ± 0.03 | 0 | 0 | 0.2 | not resolved | vibrates |
| 1075 | O | 36 | 36 | 0.25 | 0.0303 ± 0.0010 | 2.39 ± 0.08 | 0 | 0 | 0.2 | not resolved | vibrates |
| 1075 | F | 252 | 252 | 0.37 | 0.0727 ± 0.0023 | 5.74 ± 0.18 | 0 | 0 | 0.5 | not resolved | vibrates |
| 1075 | Fe | 90 | 90 | 0.05 | 0.0242 ± 0.0008 | 1.91 ± 0.06 | 0 | 0 | 0.1 | not resolved | vibrates |
| 1075 | Pd | 72 | 72 | 0.24 | 0.0283 ± 0.0010 | 2.24 ± 0.08 | 0 | 0 | 0.4 | not resolved | vibrates |
| 1325 | O | 36 | 36 | 0.35 | 0.0449 ± 0.0023 | 3.54 ± 0.18 | 0 | 0 | 0.3 | not resolved | vibrates |
| 1325 | F | 252 | 240 | 0.43 | 0.0934 ± 0.0045 | 7.37 ± 0.35 | 4 | 0 | 3.2 | not resolved | changes place |
| 1325 | Fe | 90 | 90 | 0.07 | 0.0337 ± 0.0017 | 2.66 ± 0.13 | 0 | 0 | 0.4 | not resolved | vibrates |
| 1325 | Pd | 72 | 67 | 0.35 | 0.0462 ± 0.0027 | 3.65 ± 0.21 | 1 | 0 | 2.7 | not resolved | changes place |

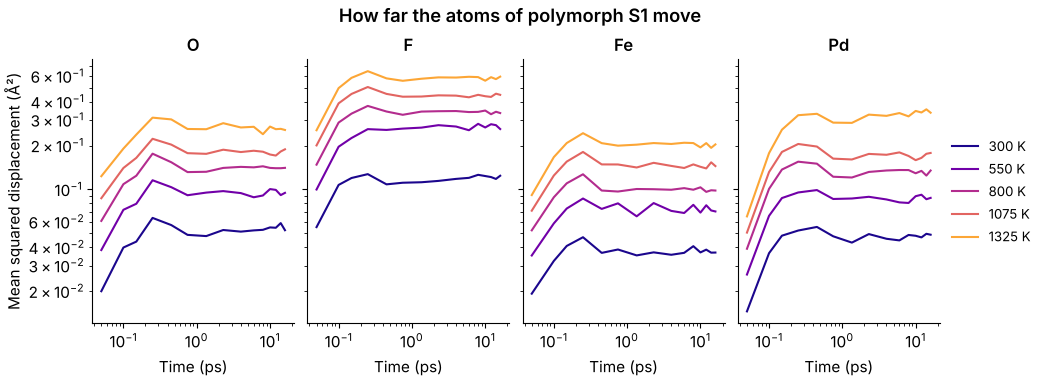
Each element's mean squared displacement against time in polymorph S1, with no defects put in. A level line is bounded motion, such as vibration or a group's turning, and one that keeps rising is hopping, diffusion or the sliding of layers or chains.

### Radial distributions

g(r) is the density of one element's atoms at a distance r from another's, over their mean density. It was gathered in the mean cell in steps of 0.05 Å, and is printed in steps of 0.1 Å from the first that isn't empty.

At 300 K:

| r (Å) | O–O | O–F | O–Fe | O–Pd | F–F | F–Fe | F–Pd | Fe–Fe | Fe–Pd | Pd–Pd |
| --- | --- | --- | --- | --- | --- | --- | --- | --- | --- | --- |
| 1.75 | 0 | 0 | 0.33 | 0 | 0 | 0.21 | 0 | 0 | 0 | 0 |
| 1.85 | 0 | 0 | 9.09 | 0.43 | 0 | 8.81 | 0.04 | 0 | 0 | 0 |
| 1.95 | 0 | 0 | 6.31 | 22.01 | 0 | 15.83 | 1.33 | 0 | 0 | 0 |
| 2.05 | 0 | 0 | 0.38 | 28.25 | 0 | 3.63 | 1.13 | 0 | 0 | 0 |
| 2.15 | 0 | 0 | 0.01 | 2.75 | 0 | 0.24 | 0.08 | 0 | 0 | 0 |
| 2.25 | 0 | 0 | 0 | 0.04 | 0 | 0.01 | 0 | 0 | 0 | 0 |
| 2.35 | 0 | 0 | 0 | 0.01 | 0.04 | 0 | 0 | 0 | 0 | 0 |
| 2.45 | 0 | 0.02 | 0 | 0 | 0.49 | 0 | 0 | 0 | 0 | 0.03 |
| 2.55 | 0 | 0.35 | 0 | 0 | 2.30 | 0 | 0 | 0 | 0 | 2.17 |
| 2.65 | 0 | 1.39 | 0 | 0 | 4.82 | 0 | 0 | 0 | 0 | 17.72 |
| 2.75 | 0 | 2.03 | 0 | 0 | 5.30 | 0 | 0 | 0 | 0 | 23.21 |
| 2.85 | 0 | 1.27 | 0 | 0 | 3.03 | 0 | 0.05 | 0 | 0.02 | 11.12 |
| 2.95 | 0 | 0.35 | 0 | 0.03 | 1.27 | 0 | 0.25 | 0 | 0.22 | 3.01 |
| 3.05 | 0 | 0.19 | 0 | 0.35 | 0.64 | 0 | 0.58 | 0 | 0.96 | 0.32 |
| 3.15 | 0 | 0.69 | 0 | 1.88 | 0.59 | 0.01 | 0.73 | 0 | 1.46 | 0.02 |
| 3.25 | 0 | 1.49 | 0 | 3.26 | 0.60 | 0.02 | 0.68 | 0 | 1.53 | 0 |
| 3.35 | 0 | 1.72 | 0 | 3.73 | 0.53 | 0.05 | 0.67 | 0 | 1.16 | 0 |
| 3.45 | 0 | 1.40 | 0 | 4.60 | 0.49 | 0.12 | 0.96 | 0.06 | 0.91 | 0 |
| 3.55 | 0 | 0.86 | 0 | 3.54 | 0.42 | 0.22 | 1.12 | 0.56 | 1.10 | 0 |
| 3.65 | 0 | 0.66 | 0 | 1.21 | 0.42 | 0.32 | 0.92 | 2.65 | 0.54 | 0 |
| 3.75 | 0 | 0.44 | 0 | 0.19 | 0.77 | 0.60 | 0.61 | 8.02 | 0.60 | 0 |
| 3.85 | 1.12 | 0.35 | 0 | 0.01 | 1.52 | 1.20 | 0.48 | 7.07 | 0.97 | 0 |
| 3.95 | 9.30 | 0.29 | 0 | 0.01 | 1.33 | 2.06 | 0.52 | 1.06 | 0.38 | 0 |
| 4.05 | 12.06 | 0.24 | 0.05 | 0.08 | 0.94 | 2.73 | 0.61 | 0.03 | 0.03 | 0 |
| 4.15 | 3.87 | 0.24 | 0.33 | 1.35 | 0.94 | 2.91 | 0.72 | 0 | 0.05 | 0 |
| 4.25 | 0.41 | 0.37 | 0.90 | 4.98 | 1.04 | 2.79 | 0.72 | 0 | 0.21 | 0 |
| 4.35 | 0.01 | 0.75 | 1.14 | 7.78 | 1.13 | 2.69 | 0.67 | 0 | 0.48 | 0.04 |
| 4.45 | 0 | 1.11 | 0.56 | 5.36 | 1.16 | 2.33 | 0.62 | 0 | 0.70 | 0.58 |
| 4.55 | 0 | 1.31 | 0.22 | 2.41 | 1.15 | 1.58 | 0.63 | 0 | 0.91 | 2.46 |
| 4.65 | 0 | 1.15 | 0.45 | 0.64 | 1.14 | 0.82 | 0.70 | 0.02 | 1.09 | 3.83 |
| 4.75 | 0 | 0.88 | 1.09 | 0.09 | 1.11 | 0.43 | 0.82 | 0.12 | 1.00 | 4.76 |
| 4.85 | 0 | 0.59 | 1.83 | 0.01 | 1.03 | 0.27 | 0.86 | 0.41 | 1.18 | 4.96 |
| 4.95 | 0.01 | 0.41 | 2.58 | 0 | 0.96 | 0.29 | 0.90 | 0.86 | 1.18 | 2.22 |
| 5.05 | 0.06 | 0.35 | 2.84 | 0 | 0.91 | 0.40 | 0.97 | 0.94 | 0.80 | 0.35 |
| 5.15 | 0.52 | 0.46 | 2.65 | 0 | 1.02 | 0.56 | 1.02 | 1.25 | 0.69 | 0.07 |
| 5.25 | 2.73 | 0.74 | 1.57 | 0 | 1.28 | 0.72 | 1.07 | 2.64 | 1.12 | 0.92 |
| 5.35 | 6.28 | 1.01 | 0.57 | 0.07 | 1.52 | 0.96 | 1.07 | 4.27 | 1.51 | 3.62 |
| 5.45 | 7.32 | 1.14 | 0.11 | 0.42 | 1.49 | 1.11 | 0.91 | 3.90 | 1.29 | 4.19 |
| 5.55 | 5.29 | 1.09 | 0.15 | 1.36 | 1.35 | 1.38 | 0.72 | 2.14 | 0.94 | 2.35 |
| 5.65 | 3.46 | 0.94 | 0.46 | 1.77 | 1.24 | 1.95 | 0.59 | 1.50 | 0.90 | 1.89 |
| 5.75 | 2.07 | 0.88 | 0.96 | 1.58 | 1.10 | 2.08 | 0.64 | 0.90 | 1.28 | 1.09 |
| 5.85 | 0.79 | 0.84 | 1.16 | 2.13 | 0.95 | 1.39 | 0.84 | 0.25 | 1.29 | 0.28 |
| 5.95 | 0.26 | 0.86 | 0.82 | 2.61 | 0.83 | 1.01 | 1.10 | 0.08 | 0.91 | 0.03 |

At 550 K:

| r (Å) | O–O | O–F | O–Fe | O–Pd | F–F | F–Fe | F–Pd | Fe–Fe | Fe–Pd | Pd–Pd |
| --- | --- | --- | --- | --- | --- | --- | --- | --- | --- | --- |
| 1.75 | 0 | 0 | 0.86 | 0 | 0 | 0.79 | 0 | 0 | 0 | 0 |
| 1.85 | 0 | 0 | 7.58 | 1.74 | 0 | 9.38 | 0.11 | 0 | 0 | 0 |
| 1.95 | 0 | 0 | 6.50 | 21.52 | 0 | 13.15 | 1.07 | 0 | 0 | 0 |
| 2.05 | 0 | 0 | 1.24 | 24.46 | 0 | 4.80 | 1.12 | 0 | 0 | 0 |
| 2.15 | 0 | 0 | 0.06 | 5.86 | 0 | 0.83 | 0.25 | 0 | 0 | 0 |
| 2.25 | 0 | 0 | 0 | 0.51 | 0.03 | 0.11 | 0.04 | 0 | 0 | 0 |
| 2.35 | 0 | 0.01 | 0 | 0.02 | 0.25 | 0.01 | 0 | 0 | 0 | 0 |
| 2.45 | 0 | 0.16 | 0 | 0 | 1.06 | 0 | 0 | 0 | 0 | 0.33 |
| 2.55 | 0 | 0.71 | 0 | 0 | 2.60 | 0 | 0 | 0 | 0 | 4.89 |
| 2.65 | 0 | 1.35 | 0 | 0 | 4.14 | 0 | 0 | 0 | 0 | 15.72 |
| 2.75 | 0 | 1.57 | 0 | 0.01 | 4.15 | 0 | 0.03 | 0 | 0.01 | 19.43 |
| 2.85 | 0 | 1.15 | 0 | 0.02 | 3.04 | 0 | 0.13 | 0 | 0.04 | 11.19 |
| 2.95 | 0 | 0.60 | 0 | 0.21 | 1.73 | 0 | 0.33 | 0 | 0.17 | 4.91 |
| 3.05 | 0 | 0.48 | 0 | 0.85 | 0.87 | 0 | 0.52 | 0 | 0.61 | 1.38 |
| 3.15 | 0 | 0.87 | 0 | 2.04 | 0.54 | 0 | 0.65 | 0 | 1.36 | 0.28 |
| 3.25 | 0 | 1.23 | 0 | 3.05 | 0.43 | 0.02 | 0.63 | 0 | 1.78 | 0.04 |
| 3.35 | 0 | 1.40 | 0 | 3.39 | 0.42 | 0.04 | 0.67 | 0.02 | 1.28 | 0 |
| 3.45 | 0 | 1.18 | 0 | 3.71 | 0.46 | 0.08 | 0.83 | 0.08 | 0.87 | 0.01 |
| 3.55 | 0 | 0.90 | 0 | 3.08 | 0.49 | 0.14 | 0.90 | 0.48 | 0.91 | 0 |
| 3.65 | 0 | 0.59 | 0 | 1.87 | 0.58 | 0.28 | 0.87 | 2.43 | 0.81 | 0 |
| 3.75 | 0.13 | 0.44 | 0 | 0.64 | 0.99 | 0.51 | 0.73 | 6.69 | 0.74 | 0 |
| 3.85 | 2.07 | 0.33 | 0 | 0.19 | 1.45 | 0.94 | 0.59 | 6.87 | 0.83 | 0 |
| 3.95 | 8.63 | 0.31 | 0.02 | 0.08 | 1.32 | 1.63 | 0.53 | 2.56 | 0.41 | 0 |
| 4.05 | 10.16 | 0.36 | 0.07 | 0.51 | 0.98 | 2.40 | 0.55 | 0.39 | 0.10 | 0 |
| 4.15 | 4.86 | 0.39 | 0.27 | 2.03 | 0.87 | 3.05 | 0.64 | 0.02 | 0.05 | 0 |
| 4.25 | 1.06 | 0.56 | 0.58 | 4.71 | 0.92 | 3.32 | 0.74 | 0 | 0.13 | 0.03 |
| 4.35 | 0.18 | 0.79 | 0.85 | 5.90 | 1.00 | 3.07 | 0.80 | 0 | 0.34 | 0.21 |
| 4.45 | 0.04 | 0.88 | 0.87 | 4.90 | 1.09 | 2.41 | 0.73 | 0 | 0.66 | 1.09 |
| 4.55 | 0 | 0.96 | 0.42 | 2.96 | 1.20 | 1.59 | 0.71 | 0 | 0.93 | 2.35 |
| 4.65 | 0 | 0.84 | 0.42 | 1.38 | 1.27 | 0.92 | 0.75 | 0.03 | 1.06 | 3.45 |
| 4.75 | 0 | 0.69 | 0.75 | 0.40 | 1.27 | 0.52 | 0.85 | 0.15 | 1.11 | 3.79 |
| 4.85 | 0.01 | 0.65 | 1.57 | 0.10 | 1.21 | 0.32 | 0.92 | 0.33 | 1.06 | 4.10 |
| 4.95 | 0.06 | 0.63 | 2.60 | 0.02 | 1.11 | 0.30 | 0.97 | 0.71 | 0.95 | 2.91 |
| 5.05 | 0.36 | 0.76 | 2.92 | 0 | 1.06 | 0.36 | 0.90 | 0.85 | 0.94 | 1.18 |
| 5.15 | 1.19 | 0.90 | 2.67 | 0.01 | 1.06 | 0.49 | 0.92 | 1.32 | 0.96 | 0.56 |
| 5.25 | 3.35 | 0.92 | 1.73 | 0.04 | 1.16 | 0.64 | 0.94 | 2.55 | 1.13 | 1.44 |
| 5.35 | 5.32 | 0.96 | 0.81 | 0.28 | 1.21 | 0.80 | 0.93 | 3.66 | 1.29 | 3.02 |
| 5.45 | 5.79 | 0.96 | 0.31 | 0.69 | 1.19 | 0.97 | 0.81 | 3.67 | 1.24 | 3.43 |
| 5.55 | 4.66 | 0.91 | 0.13 | 1.27 | 1.13 | 1.25 | 0.67 | 2.53 | 1.09 | 2.47 |
| 5.65 | 3.43 | 0.83 | 0.32 | 1.53 | 1.04 | 1.74 | 0.60 | 1.62 | 1.07 | 1.69 |
| 5.75 | 2.35 | 0.80 | 0.75 | 1.55 | 1.03 | 1.98 | 0.68 | 1.09 | 1.11 | 1.25 |
| 5.85 | 1.55 | 0.77 | 1.08 | 1.76 | 1.05 | 1.70 | 0.85 | 0.59 | 1.18 | 0.66 |
| 5.95 | 0.74 | 0.80 | 1.10 | 2.03 | 1.10 | 1.31 | 1.05 | 0.24 | 0.96 | 0.26 |

At 800 K:

| r (Å) | O–O | O–F | O–Fe | O–Pd | F–F | F–Fe | F–Pd | Fe–Fe | Fe–Pd | Pd–Pd |
| --- | --- | --- | --- | --- | --- | --- | --- | --- | --- | --- |
| 1.65 | 0 | 0 | 0.04 | 0 | 0 | 0.03 | 0 | 0 | 0 | 0 |
| 1.75 | 0 | 0 | 1.45 | 0.04 | 0 | 1.51 | 0.01 | 0 | 0 | 0 |
| 1.85 | 0 | 0 | 7.03 | 3.04 | 0 | 8.78 | 0.19 | 0 | 0 | 0 |
| 1.95 | 0 | 0 | 5.96 | 20.08 | 0 | 11.17 | 0.97 | 0 | 0 | 0 |
| 2.05 | 0 | 0 | 1.55 | 21.95 | 0 | 5.49 | 0.95 | 0 | 0 | 0 |
| 2.15 | 0 | 0 | 0.24 | 7.42 | 0.01 | 1.50 | 0.35 | 0 | 0 | 0 |
| 2.25 | 0 | 0.01 | 0.02 | 1.36 | 0.09 | 0.38 | 0.08 | 0 | 0 | 0 |
| 2.35 | 0 | 0.04 | 0.01 | 0.16 | 0.47 | 0.07 | 0.02 | 0 | 0 | 0.02 |
| 2.45 | 0 | 0.29 | 0 | 0.01 | 1.40 | 0.03 | 0.01 | 0 | 0 | 0.95 |
| 2.55 | 0 | 0.79 | 0 | 0 | 2.61 | 0 | 0.01 | 0 | 0 | 5.71 |
| 2.65 | 0 | 1.24 | 0 | 0.01 | 3.46 | 0 | 0.03 | 0 | 0 | 14.02 |
| 2.75 | 0 | 1.28 | 0 | 0.01 | 3.55 | 0 | 0.09 | 0 | 0.03 | 16.54 |
| 2.85 | 0 | 1.11 | 0 | 0.08 | 2.93 | 0 | 0.17 | 0 | 0.11 | 11.52 |
| 2.95 | 0 | 0.84 | 0 | 0.35 | 1.93 | 0 | 0.33 | 0 | 0.26 | 5.76 |
| 3.05 | 0 | 0.76 | 0 | 0.98 | 1.14 | 0.01 | 0.48 | 0 | 0.64 | 2.34 |
| 3.15 | 0 | 0.95 | 0 | 1.96 | 0.71 | 0.02 | 0.61 | 0 | 1.21 | 0.86 |
| 3.25 | 0 | 1.13 | 0 | 2.80 | 0.54 | 0.03 | 0.67 | 0 | 1.53 | 0.18 |
| 3.35 | 0 | 1.22 | 0 | 3.35 | 0.48 | 0.06 | 0.73 | 0.03 | 1.25 | 0.04 |
| 3.45 | 0 | 1.04 | 0 | 3.28 | 0.46 | 0.10 | 0.80 | 0.18 | 1.03 | 0.01 |
| 3.55 | 0 | 0.80 | 0 | 2.74 | 0.51 | 0.22 | 0.81 | 0.79 | 0.87 | 0 |
| 3.65 | 0 | 0.60 | 0 | 1.89 | 0.67 | 0.35 | 0.81 | 2.83 | 0.82 | 0 |
| 3.75 | 0.28 | 0.47 | 0 | 1.02 | 0.99 | 0.66 | 0.75 | 5.70 | 0.88 | 0 |
| 3.85 | 2.67 | 0.42 | 0.02 | 0.49 | 1.29 | 1.11 | 0.64 | 5.91 | 0.72 | 0 |
| 3.95 | 8.04 | 0.40 | 0.03 | 0.30 | 1.28 | 1.66 | 0.61 | 3.01 | 0.42 | 0 |
| 4.05 | 8.67 | 0.38 | 0.15 | 0.73 | 1.07 | 2.26 | 0.59 | 0.93 | 0.17 | 0 |
| 4.15 | 5.03 | 0.47 | 0.33 | 2.29 | 0.93 | 2.73 | 0.64 | 0.17 | 0.10 | 0.01 |
| 4.25 | 1.78 | 0.58 | 0.52 | 4.06 | 0.93 | 2.92 | 0.71 | 0.02 | 0.18 | 0.08 |
| 4.35 | 0.58 | 0.68 | 0.73 | 5.08 | 1.02 | 2.80 | 0.72 | 0 | 0.34 | 0.41 |
| 4.45 | 0.09 | 0.80 | 0.72 | 4.42 | 1.08 | 2.29 | 0.77 | 0.01 | 0.60 | 1.13 |
| 4.55 | 0.01 | 0.85 | 0.55 | 3.20 | 1.16 | 1.69 | 0.79 | 0.05 | 0.88 | 2.20 |
| 4.65 | 0 | 0.85 | 0.61 | 1.76 | 1.18 | 1.15 | 0.80 | 0.08 | 1.02 | 2.98 |
| 4.75 | 0.02 | 0.79 | 0.86 | 0.78 | 1.19 | 0.72 | 0.86 | 0.21 | 1.11 | 3.45 |
| 4.85 | 0.05 | 0.75 | 1.50 | 0.29 | 1.15 | 0.50 | 0.91 | 0.41 | 1.05 | 3.64 |
| 4.95 | 0.21 | 0.75 | 2.29 | 0.10 | 1.12 | 0.43 | 0.96 | 0.66 | 0.97 | 2.80 |
| 5.05 | 0.65 | 0.78 | 2.68 | 0.02 | 1.08 | 0.45 | 0.87 | 0.97 | 1.01 | 1.72 |
| 5.15 | 1.57 | 0.89 | 2.48 | 0.03 | 1.12 | 0.51 | 0.88 | 1.63 | 1.03 | 1.21 |
| 5.25 | 2.93 | 0.93 | 1.86 | 0.11 | 1.16 | 0.62 | 0.86 | 2.30 | 1.16 | 1.57 |
| 5.35 | 4.53 | 0.94 | 1.04 | 0.34 | 1.17 | 0.76 | 0.85 | 3.12 | 1.15 | 2.62 |
| 5.45 | 4.83 | 0.95 | 0.43 | 0.69 | 1.16 | 0.95 | 0.81 | 3.13 | 1.17 | 2.93 |
| 5.55 | 4.32 | 0.86 | 0.27 | 1.12 | 1.12 | 1.25 | 0.73 | 2.47 | 1.12 | 2.53 |
| 5.65 | 3.73 | 0.87 | 0.37 | 1.33 | 1.09 | 1.57 | 0.70 | 1.80 | 1.13 | 1.76 |
| 5.75 | 2.52 | 0.75 | 0.77 | 1.52 | 1.05 | 1.75 | 0.75 | 1.26 | 1.17 | 1.27 |
| 5.85 | 1.68 | 0.75 | 0.97 | 1.78 | 1.08 | 1.60 | 0.87 | 0.77 | 1.06 | 0.77 |
| 5.95 | 1.15 | 0.80 | 1.04 | 1.82 | 1.08 | 1.33 | 1.03 | 0.55 | 0.90 | 0.49 |

At 1075 K:

| r (Å) | O–O | O–F | O–Fe | O–Pd | F–F | F–Fe | F–Pd | Fe–Fe | Fe–Pd | Pd–Pd |
| --- | --- | --- | --- | --- | --- | --- | --- | --- | --- | --- |
| 1.65 | 0 | 0 | 0.11 | 0 | 0 | 0.08 | 0 | 0 | 0 | 0 |
| 1.75 | 0 | 0 | 1.76 | 0.14 | 0 | 2.12 | 0.01 | 0 | 0 | 0 |
| 1.85 | 0 | 0 | 6.12 | 4.22 | 0 | 8.48 | 0.24 | 0 | 0 | 0 |
| 1.95 | 0 | 0 | 5.37 | 18.74 | 0 | 9.81 | 0.86 | 0 | 0 | 0 |
| 2.05 | 0 | 0 | 2.27 | 19.30 | 0 | 5.26 | 0.83 | 0 | 0 | 0 |
| 2.15 | 0 | 0 | 0.47 | 8.43 | 0.03 | 2.11 | 0.42 | 0 | 0 | 0 |
| 2.25 | 0 | 0.02 | 0.11 | 2.41 | 0.19 | 0.68 | 0.12 | 0 | 0 | 0 |
| 2.35 | 0 | 0.11 | 0.01 | 0.56 | 0.68 | 0.22 | 0.04 | 0 | 0 | 0.15 |
| 2.45 | 0 | 0.36 | 0 | 0.14 | 1.57 | 0.07 | 0.04 | 0 | 0 | 1.47 |
| 2.55 | 0 | 0.74 | 0 | 0.04 | 2.53 | 0.03 | 0.03 | 0 | 0 | 6.45 |
| 2.65 | 0 | 1.11 | 0 | 0.04 | 3.14 | 0.01 | 0.06 | 0 | 0.01 | 13.19 |
| 2.75 | 0 | 1.17 | 0 | 0.05 | 3.13 | 0.01 | 0.13 | 0 | 0.04 | 15.08 |
| 2.85 | 0 | 1.08 | 0 | 0.13 | 2.68 | 0 | 0.23 | 0 | 0.12 | 11.23 |
| 2.95 | 0 | 0.92 | 0 | 0.43 | 1.99 | 0 | 0.34 | 0 | 0.34 | 6.31 |
| 3.05 | 0 | 0.88 | 0 | 1.05 | 1.37 | 0.01 | 0.48 | 0 | 0.68 | 2.88 |
| 3.15 | 0 | 1.01 | 0 | 1.94 | 0.91 | 0.02 | 0.59 | 0 | 1.03 | 0.95 |
| 3.25 | 0 | 1.06 | 0 | 2.71 | 0.67 | 0.04 | 0.64 | 0.01 | 1.36 | 0.32 |
| 3.35 | 0 | 1.13 | 0 | 3.14 | 0.51 | 0.07 | 0.69 | 0.05 | 1.29 | 0.11 |
| 3.45 | 0 | 1.02 | 0 | 3.06 | 0.48 | 0.16 | 0.75 | 0.28 | 1.02 | 0.01 |
| 3.55 | 0 | 0.78 | 0 | 2.73 | 0.55 | 0.26 | 0.76 | 0.99 | 0.88 | 0 |
| 3.65 | 0.04 | 0.60 | 0 | 1.97 | 0.68 | 0.46 | 0.77 | 2.87 | 0.82 | 0 |
| 3.75 | 0.63 | 0.55 | 0 | 1.13 | 0.96 | 0.78 | 0.70 | 5.09 | 0.85 | 0 |
| 3.85 | 3.04 | 0.44 | 0.01 | 0.61 | 1.16 | 1.17 | 0.67 | 5.37 | 0.66 | 0 |
| 3.95 | 6.76 | 0.39 | 0.05 | 0.51 | 1.22 | 1.68 | 0.62 | 3.17 | 0.50 | 0 |
| 4.05 | 7.65 | 0.43 | 0.16 | 1.13 | 1.11 | 2.17 | 0.63 | 1.31 | 0.26 | 0.01 |
| 4.15 | 5.44 | 0.49 | 0.30 | 2.29 | 0.99 | 2.54 | 0.65 | 0.37 | 0.19 | 0.02 |
| 4.25 | 2.38 | 0.59 | 0.50 | 3.71 | 0.98 | 2.67 | 0.71 | 0.09 | 0.23 | 0.12 |
| 4.35 | 0.80 | 0.66 | 0.66 | 4.48 | 1.01 | 2.56 | 0.73 | 0.02 | 0.35 | 0.48 |
| 4.45 | 0.29 | 0.73 | 0.70 | 4.38 | 1.07 | 2.20 | 0.74 | 0.02 | 0.64 | 1.10 |
| 4.55 | 0.05 | 0.81 | 0.66 | 3.18 | 1.13 | 1.72 | 0.80 | 0.05 | 0.84 | 2.17 |
| 4.65 | 0.06 | 0.81 | 0.66 | 1.95 | 1.17 | 1.24 | 0.81 | 0.08 | 0.92 | 3.01 |
| 4.75 | 0.04 | 0.75 | 0.95 | 0.94 | 1.17 | 0.89 | 0.86 | 0.22 | 1.03 | 3.68 |
| 4.85 | 0.16 | 0.79 | 1.51 | 0.41 | 1.14 | 0.61 | 0.88 | 0.40 | 1.04 | 3.31 |
| 4.95 | 0.38 | 0.80 | 2.03 | 0.15 | 1.13 | 0.49 | 0.89 | 0.62 | 1.03 | 2.70 |
| 5.05 | 0.90 | 0.80 | 2.32 | 0.07 | 1.11 | 0.48 | 0.90 | 1.10 | 0.99 | 1.82 |
| 5.15 | 1.85 | 0.88 | 2.37 | 0.05 | 1.15 | 0.53 | 0.87 | 1.59 | 1.01 | 1.33 |
| 5.25 | 2.63 | 0.89 | 1.83 | 0.16 | 1.15 | 0.63 | 0.87 | 2.31 | 1.08 | 1.73 |
| 5.35 | 4.00 | 0.90 | 1.20 | 0.34 | 1.17 | 0.79 | 0.85 | 2.90 | 1.11 | 2.41 |
| 5.45 | 4.53 | 0.90 | 0.71 | 0.69 | 1.15 | 0.97 | 0.82 | 2.98 | 1.13 | 2.77 |
| 5.55 | 4.39 | 0.88 | 0.43 | 1.02 | 1.11 | 1.25 | 0.76 | 2.56 | 1.11 | 2.59 |
| 5.65 | 3.59 | 0.87 | 0.50 | 1.30 | 1.08 | 1.53 | 0.78 | 1.95 | 1.15 | 1.90 |
| 5.75 | 2.78 | 0.83 | 0.72 | 1.63 | 1.07 | 1.68 | 0.80 | 1.27 | 1.11 | 1.33 |
| 5.85 | 1.80 | 0.82 | 0.90 | 1.72 | 1.08 | 1.56 | 0.88 | 0.79 | 1.08 | 0.82 |
| 5.95 | 1.22 | 0.81 | 1.06 | 1.83 | 1.05 | 1.31 | 0.98 | 0.57 | 0.88 | 0.45 |

At 1325 K:

| r (Å) | O–O | O–F | O–Fe | O–Pd | F–F | F–Fe | F–Pd | Fe–Fe | Fe–Pd | Pd–Pd |
| --- | --- | --- | --- | --- | --- | --- | --- | --- | --- | --- |
| 1.65 | 0 | 0 | 0.20 | 0 | 0 | 0.16 | 0 | 0 | 0 | 0 |
| 1.75 | 0 | 0 | 2.15 | 0.28 | 0 | 2.67 | 0.02 | 0 | 0 | 0 |
| 1.85 | 0 | 0 | 5.63 | 5.29 | 0 | 7.86 | 0.31 | 0 | 0 | 0 |
| 1.95 | 0 | 0 | 4.88 | 16.96 | 0 | 8.50 | 0.77 | 0 | 0 | 0 |
| 2.05 | 0 | 0 | 2.25 | 17.18 | 0.01 | 5.37 | 0.72 | 0 | 0 | 0 |
| 2.15 | 0 | 0 | 0.80 | 8.46 | 0.07 | 2.43 | 0.42 | 0 | 0 | 0 |
| 2.25 | 0 | 0.07 | 0.22 | 3.02 | 0.31 | 0.99 | 0.17 | 0 | 0 | 0.02 |
| 2.35 | 0 | 0.15 | 0.05 | 1.23 | 0.82 | 0.40 | 0.09 | 0 | 0 | 0.43 |
| 2.45 | 0 | 0.42 | 0.02 | 0.33 | 1.60 | 0.17 | 0.07 | 0 | 0 | 2.16 |
| 2.55 | 0 | 0.70 | 0 | 0.24 | 2.39 | 0.08 | 0.05 | 0 | 0 | 6.70 |
| 2.65 | 0 | 1.00 | 0 | 0.14 | 2.83 | 0.04 | 0.10 | 0 | 0.05 | 11.33 |
| 2.75 | 0 | 1.17 | 0 | 0.16 | 2.86 | 0.03 | 0.19 | 0 | 0.07 | 12.44 |
| 2.85 | 0 | 1.16 | 0 | 0.46 | 2.50 | 0.02 | 0.23 | 0 | 0.15 | 10.13 |
| 2.95 | 0 | 1.00 | 0 | 0.83 | 2.01 | 0.02 | 0.37 | 0 | 0.33 | 6.80 |
| 3.05 | 0 | 0.95 | 0 | 1.26 | 1.49 | 0.03 | 0.48 | 0 | 0.59 | 3.79 |
| 3.15 | 0 | 1.03 | 0 | 1.77 | 1.07 | 0.04 | 0.58 | 0.01 | 0.95 | 1.93 |
| 3.25 | 0 | 1.04 | 0 | 2.49 | 0.78 | 0.08 | 0.67 | 0.05 | 1.21 | 0.88 |
| 3.35 | 0.04 | 1.04 | 0 | 2.71 | 0.64 | 0.15 | 0.73 | 0.15 | 1.21 | 0.43 |
| 3.45 | 0.01 | 0.87 | 0 | 2.57 | 0.60 | 0.22 | 0.71 | 0.52 | 1.13 | 0.16 |
| 3.55 | 0.03 | 0.76 | 0 | 2.33 | 0.63 | 0.36 | 0.74 | 1.28 | 1.00 | 0.09 |
| 3.65 | 0.14 | 0.60 | 0 | 1.93 | 0.75 | 0.55 | 0.73 | 2.81 | 0.94 | 0.05 |
| 3.75 | 1.02 | 0.54 | 0.01 | 1.47 | 0.96 | 0.89 | 0.71 | 4.54 | 0.84 | 0.04 |
| 3.85 | 3.59 | 0.45 | 0.03 | 1.11 | 1.13 | 1.22 | 0.64 | 4.48 | 0.68 | 0.02 |
| 3.95 | 5.93 | 0.45 | 0.10 | 1.10 | 1.16 | 1.60 | 0.63 | 3.23 | 0.49 | 0.02 |
| 4.05 | 6.45 | 0.47 | 0.18 | 1.37 | 1.08 | 1.99 | 0.64 | 1.61 | 0.33 | 0.04 |
| 4.15 | 4.71 | 0.51 | 0.31 | 2.17 | 1.01 | 2.28 | 0.67 | 0.65 | 0.26 | 0.17 |
| 4.25 | 2.64 | 0.61 | 0.46 | 3.21 | 0.99 | 2.41 | 0.70 | 0.24 | 0.29 | 0.29 |
| 4.35 | 1.23 | 0.65 | 0.61 | 3.63 | 1.01 | 2.33 | 0.75 | 0.10 | 0.42 | 0.64 |
| 4.45 | 0.67 | 0.73 | 0.65 | 3.76 | 1.02 | 2.08 | 0.80 | 0.10 | 0.56 | 1.21 |
| 4.55 | 0.34 | 0.78 | 0.69 | 2.93 | 1.08 | 1.73 | 0.82 | 0.11 | 0.73 | 1.93 |
| 4.65 | 0.19 | 0.80 | 0.81 | 2.13 | 1.09 | 1.39 | 0.82 | 0.22 | 0.87 | 2.44 |
| 4.75 | 0.24 | 0.83 | 1.01 | 1.41 | 1.12 | 1.02 | 0.87 | 0.35 | 0.93 | 2.87 |
| 4.85 | 0.28 | 0.83 | 1.42 | 0.74 | 1.11 | 0.83 | 0.87 | 0.52 | 1.01 | 2.91 |
| 4.95 | 0.69 | 0.81 | 1.89 | 0.44 | 1.11 | 0.66 | 0.86 | 0.79 | 1.00 | 2.67 |
| 5.05 | 1.07 | 0.82 | 2.12 | 0.24 | 1.15 | 0.62 | 0.88 | 1.07 | 1.04 | 2.18 |
| 5.15 | 1.77 | 0.88 | 2.15 | 0.19 | 1.12 | 0.61 | 0.86 | 1.64 | 1.05 | 1.92 |
| 5.25 | 2.55 | 0.92 | 1.69 | 0.34 | 1.16 | 0.68 | 0.83 | 2.05 | 1.09 | 2.06 |
| 5.35 | 3.39 | 0.91 | 1.27 | 0.51 | 1.14 | 0.78 | 0.81 | 2.41 | 1.13 | 2.22 |
| 5.45 | 3.81 | 0.89 | 0.95 | 0.70 | 1.16 | 0.94 | 0.82 | 2.45 | 1.13 | 2.33 |
| 5.55 | 3.65 | 0.84 | 0.68 | 0.91 | 1.12 | 1.14 | 0.83 | 2.27 | 1.11 | 2.22 |
| 5.65 | 3.63 | 0.81 | 0.62 | 1.11 | 1.11 | 1.34 | 0.80 | 1.87 | 1.13 | 1.81 |
| 5.75 | 2.66 | 0.84 | 0.69 | 1.36 | 1.08 | 1.45 | 0.85 | 1.51 | 1.07 | 1.33 |
| 5.85 | 2.06 | 0.78 | 0.81 | 1.49 | 1.07 | 1.39 | 0.91 | 1.15 | 1.00 | 1.08 |
| 5.95 | 1.54 | 0.81 | 1.01 | 1.57 | 1.08 | 1.23 | 0.98 | 0.87 | 0.89 | 0.71 |

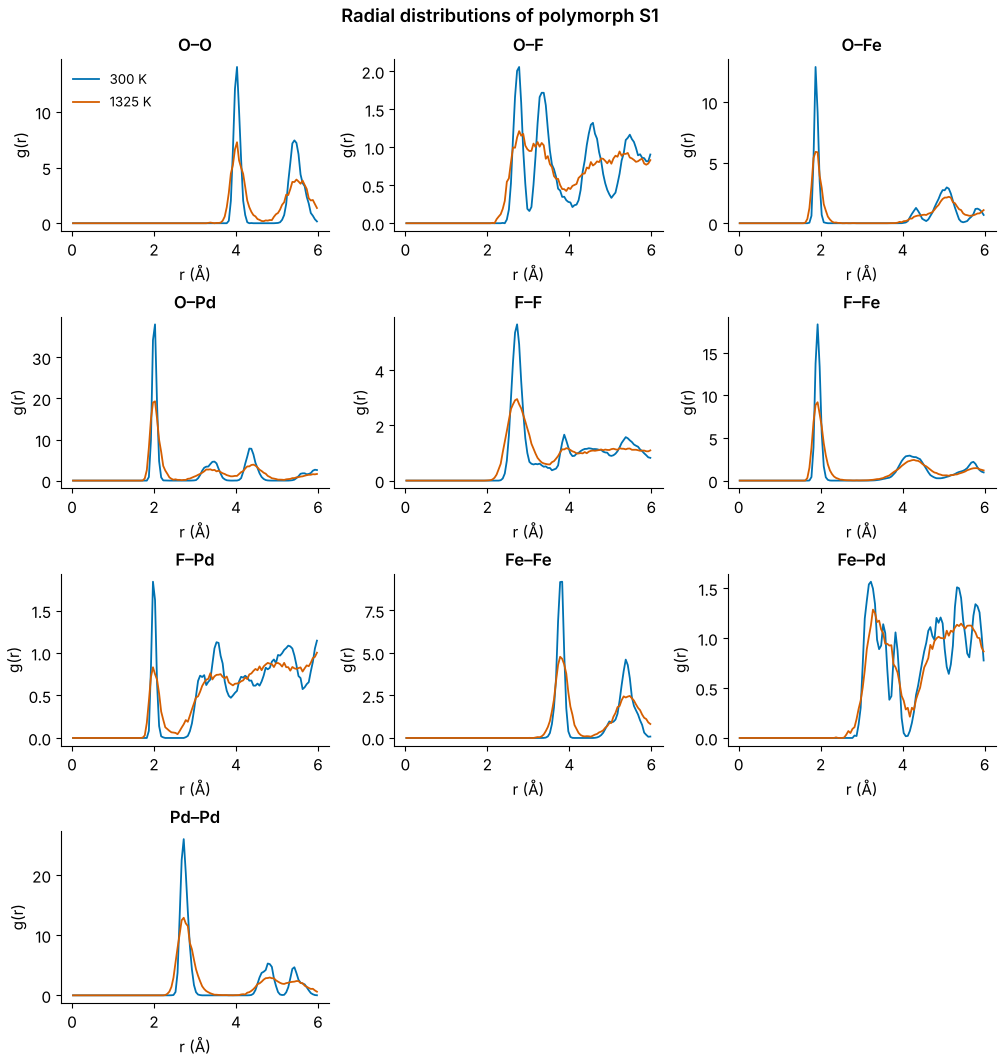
The radial distribution of each pair of elements in polymorph S1, at 300 and 1325 K.

The number of neighbours is the integral of 4πr²ρ g(r) out to the minimum after the first peak, on the finer steps. A peak under 0.8 doesn't count, and a pair is left out unless g(r), smoothed, then falls to under 1 and under 0.6 of the peak within the range gathered.

| T (K) | Pair | Peak (Å) | Height | Minimum (Å) | Of the second round the first | Of the first round the second |
| --- | --- | --- | --- | --- | --- | --- |
| 300 | O–O | 4.03 | 14.0 | 4.55 | 3.00 | 3.00 |
| 550 | O–O | 4.03 | 10.8 | 4.65 | 3.00 | 3.00 |
| 800 | O–O | 3.98 | 9.1 | 4.65 | 3.00 | 3.00 |
| 1075 | O–O | 4.03 | 8.2 | 4.75 | 3.00 | 3.00 |
| 1325 | O–O | 4.03 | 7.3 | 4.70 | 2.98 | 2.98 |
| 300 | O–F | 2.78 | 2.1 | 3.05 | 2.02 | 0.29 |
| 550 | O–F | 2.73 | 1.6 | 3.05 | 2.08 | 0.30 |
| 1075 | O–F | 2.68 | 1.2 | 4.00 | 6.29 | 0.90 |
| 1325 | O–F | 2.78 | 1.2 | 3.95 | 6.07 | 0.87 |
| 300 | O–Fe | 1.88 | 12.9 | 2.30 | 1.00 | 0.40 |
| 550 | O–Fe | 1.88 | 9.1 | 2.30 | 1.00 | 0.40 |
| 800 | O–Fe | 1.88 | 8.1 | 2.50 | 1.00 | 0.40 |
| 1075 | O–Fe | 1.88 | 6.9 | 2.55 | 1.00 | 0.40 |
| 1325 | O–Fe | 1.88 | 5.9 | 3.00 | 1.00 | 0.40 |
| 300 | O–Pd | 2.02 | 38.1 | 2.50 | 3.00 | 1.50 |
| 550 | O–Pd | 2.02 | 29.7 | 2.50 | 3.00 | 1.50 |
| 800 | O–Pd | 1.98 | 25.0 | 2.55 | 3.00 | 1.50 |
| 1075 | O–Pd | 1.98 | 22.3 | 2.70 | 3.00 | 1.50 |
| 1325 | O–Pd | 2.02 | 19.3 | 2.70 | 2.97 | 1.48 |
| 300 | F–F | 2.73 | 5.7 | 3.60 | 7.89 | 7.89 |
| 550 | F–F | 2.68 | 4.4 | 3.35 | 6.93 | 6.93 |
| 800 | F–F | 2.73 | 3.7 | 3.45 | 7.19 | 7.19 |
| 1075 | F–F | 2.73 | 3.2 | 3.45 | 7.22 | 7.22 |
| 1325 | F–F | 2.73 | 3.0 | 3.50 | 7.40 | 7.40 |
| 300 | F–Fe | 1.93 | 18.3 | 2.50 | 1.86 | 5.20 |
| 550 | F–Fe | 1.93 | 14.8 | 2.65 | 1.86 | 5.20 |
| 800 | F–Fe | 1.93 | 12.3 | 2.85 | 1.86 | 5.20 |
| 1075 | F–Fe | 1.93 | 10.4 | 2.90 | 1.86 | 5.20 |
| 1325 | F–Fe | 1.93 | 9.2 | 2.85 | 1.86 | 5.20 |
| 300 | F–Pd | 1.98 | 1.8 | 2.40 | 0.14 | 0.50 |
| 550 | F–Pd | 2.02 | 1.4 | 2.50 | 0.14 | 0.50 |
| 800 | F–Pd | 1.98 | 1.2 | 2.50 | 0.14 | 0.50 |
| 1075 | F–Pd | 1.98 | 0.9 | 2.55 | 0.14 | 0.51 |
| 300 | Fe–Fe | 3.83 | 9.2 | 4.25 | 4.80 | 4.80 |
| 550 | Fe–Fe | 3.83 | 7.8 | 4.40 | 4.80 | 4.80 |
| 800 | Fe–Fe | 3.78 | 6.4 | 4.40 | 4.80 | 4.80 |
| 1075 | Fe–Fe | 3.83 | 5.7 | 4.45 | 4.80 | 4.80 |
| 1325 | Fe–Fe | 3.78 | 4.8 | 4.50 | 4.83 | 4.83 |
| 300 | Fe–Pd | 3.23 | 1.6 | 4.15 | 1.60 | 2.00 |
| 550 | Fe–Pd | 3.28 | 1.8 | 4.15 | 1.60 | 2.01 |
| 800 | Fe–Pd | 3.23 | 1.6 | 4.15 | 1.61 | 2.01 |
| 1075 | Fe–Pd | 3.28 | 1.4 | 4.20 | 1.63 | 2.04 |
| 1325 | Fe–Pd | 3.28 | 1.3 | 4.20 | 1.66 | 2.08 |
| 300 | Pd–Pd | 2.73 | 26.0 | 3.30 | 6.00 | 6.00 |
| 550 | Pd–Pd | 2.73 | 21.1 | 3.60 | 6.00 | 6.00 |
| 800 | Pd–Pd | 2.73 | 17.4 | 3.60 | 6.00 | 6.00 |
| 1075 | Pd–Pd | 2.73 | 15.8 | 3.75 | 6.00 | 6.00 |
| 1325 | Pd–Pd | 2.73 | 12.9 | 3.95 | 5.99 | 5.99 |

### Vibrational spectra

Each element's spectrum is the power of the Fourier transform of its velocities, in overlapping windows of 4 ps, with the frequencies corrected for the time step. For comparison the 1350 harmonic modes of the same box were found at 0 K by finite displacements, up to 19.9 THz, and none is imaginary beyond 0.3i THz. The difference between the two is from expansion and anharmonic motion.

The spectrum of O in 1/THz, smoothed by a Gaussian of σ = 0.30 THz, up to 22.8 THz and without the empty rows:

| THz | Harmonic | 300 K | 550 K | 800 K | 1075 K | 1325 K |
| --- | --- | --- | --- | --- | --- | --- |
| 0.25 | 0.001 | 0.001 | 0.001 | 0.001 | 0.000 | 0.001 |
| 0.75 | 0.003 | 0.004 | 0.004 | 0.004 | 0.003 | 0.005 |
| 1.25 | 0.012 | 0.013 | 0.012 | 0.015 | 0.013 | 0.015 |
| 1.75 | 0.021 | 0.019 | 0.018 | 0.023 | 0.019 | 0.020 |
| 2.25 | 0.017 | 0.016 | 0.017 | 0.019 | 0.018 | 0.018 |
| 2.75 | 0.016 | 0.017 | 0.019 | 0.019 | 0.019 | 0.020 |
| 3.25 | 0.017 | 0.018 | 0.019 | 0.019 | 0.019 | 0.021 |
| 3.75 | 0.019 | 0.017 | 0.017 | 0.017 | 0.016 | 0.018 |
| 4.25 | 0.013 | 0.012 | 0.013 | 0.013 | 0.013 | 0.015 |
| 4.75 | 0.010 | 0.012 | 0.013 | 0.013 | 0.013 | 0.014 |
| 5.25 | 0.010 | 0.011 | 0.012 | 0.013 | 0.013 | 0.015 |
| 5.75 | 0.012 | 0.012 | 0.013 | 0.013 | 0.013 | 0.016 |
| 6.25 | 0.013 | 0.012 | 0.012 | 0.012 | 0.012 | 0.015 |
| 6.75 | 0.010 | 0.010 | 0.010 | 0.010 | 0.011 | 0.015 |
| 7.25 | 0.008 | 0.008 | 0.009 | 0.009 | 0.010 | 0.014 |
| 7.75 | 0.006 | 0.007 | 0.008 | 0.008 | 0.010 | 0.014 |
| 8.25 | 0.006 | 0.006 | 0.007 | 0.007 | 0.010 | 0.015 |
| 8.75 | 0.005 | 0.005 | 0.005 | 0.007 | 0.011 | 0.018 |
| 9.25 | 0.003 | 0.004 | 0.006 | 0.008 | 0.013 | 0.021 |
| 9.75 | 0.003 | 0.005 | 0.007 | 0.009 | 0.017 | 0.026 |
| 10.25 | 0.004 | 0.006 | 0.008 | 0.012 | 0.021 | 0.032 |
| 10.75 | 0.003 | 0.006 | 0.009 | 0.016 | 0.029 | 0.044 |
| 11.25 | 0.002 | 0.007 | 0.012 | 0.021 | 0.040 | 0.063 |
| 11.75 | 0.002 | 0.009 | 0.018 | 0.035 | 0.063 | 0.091 |
| 12.25 | 0.002 | 0.015 | 0.034 | 0.071 | 0.108 | 0.120 |
| 12.75 | 0.012 | 0.053 | 0.095 | 0.135 | 0.166 | 0.151 |
| 13.25 | 0.090 | 0.190 | 0.205 | 0.206 | 0.198 | 0.164 |
| 13.75 | 0.290 | 0.275 | 0.243 | 0.223 | 0.192 | 0.152 |
| 14.25 | 0.247 | 0.228 | 0.236 | 0.197 | 0.144 | 0.114 |
| 14.75 | 0.253 | 0.224 | 0.183 | 0.129 | 0.090 | 0.079 |
| 15.25 | 0.213 | 0.132 | 0.090 | 0.070 | 0.062 | 0.062 |
| 15.75 | 0.080 | 0.050 | 0.041 | 0.043 | 0.047 | 0.052 |
| 16.25 | 0.016 | 0.021 | 0.027 | 0.035 | 0.044 | 0.049 |
| 16.75 | 0.001 | 0.015 | 0.026 | 0.036 | 0.047 | 0.051 |
| 17.25 | 0.001 | 0.018 | 0.031 | 0.044 | 0.057 | 0.057 |
| 17.75 | 0.004 | 0.029 | 0.045 | 0.059 | 0.073 | 0.061 |
| 18.25 | 0.012 | 0.064 | 0.079 | 0.084 | 0.074 | 0.058 |
| 18.75 | 0.087 | 0.134 | 0.113 | 0.092 | 0.060 | 0.049 |
| 19.25 | 0.246 | 0.147 | 0.101 | 0.069 | 0.044 | 0.039 |
| 19.75 | 0.195 | 0.079 | 0.057 | 0.043 | 0.033 | 0.031 |
| 20.25 | 0.035 | 0.029 | 0.030 | 0.027 | 0.024 | 0.024 |
| 20.75 | 0.001 | 0.014 | 0.019 | 0.019 | 0.019 | 0.019 |
| 21.25 | 0.000 | 0.009 | 0.013 | 0.013 | 0.014 | 0.015 |
| 21.75 | 0.000 | 0.006 | 0.009 | 0.010 | 0.011 | 0.013 |
| 22.25 | 0.000 | 0.005 | 0.007 | 0.008 | 0.009 | 0.010 |
| 22.75 | 0.000 | 0.003 | 0.005 | 0.007 | 0.008 | 0.009 |

The spectrum of F in 1/THz, smoothed by a Gaussian of σ = 0.30 THz, up to 22.8 THz and without the empty rows:

| THz | Harmonic | 300 K | 550 K | 800 K | 1075 K | 1325 K |
| --- | --- | --- | --- | --- | --- | --- |
| 0.25 | 0.001 | 0.001 | 0.004 | 0.002 | 0.002 | 0.002 |
| 0.75 | 0.003 | 0.006 | 0.013 | 0.010 | 0.010 | 0.010 |
| 1.25 | 0.012 | 0.023 | 0.028 | 0.028 | 0.028 | 0.029 |
| 1.75 | 0.035 | 0.046 | 0.044 | 0.048 | 0.051 | 0.052 |
| 2.25 | 0.058 | 0.065 | 0.066 | 0.070 | 0.072 | 0.072 |
| 2.75 | 0.079 | 0.083 | 0.081 | 0.082 | 0.082 | 0.084 |
| 3.25 | 0.084 | 0.086 | 0.079 | 0.081 | 0.082 | 0.086 |
| 3.75 | 0.086 | 0.089 | 0.088 | 0.086 | 0.087 | 0.089 |
| 4.25 | 0.091 | 0.093 | 0.092 | 0.091 | 0.089 | 0.093 |
| 4.75 | 0.094 | 0.094 | 0.095 | 0.094 | 0.098 | 0.096 |
| 5.25 | 0.105 | 0.106 | 0.105 | 0.101 | 0.104 | 0.100 |
| 5.75 | 0.112 | 0.113 | 0.111 | 0.108 | 0.105 | 0.102 |
| 6.25 | 0.113 | 0.106 | 0.107 | 0.107 | 0.105 | 0.103 |
| 6.75 | 0.107 | 0.103 | 0.103 | 0.104 | 0.103 | 0.103 |
| 7.25 | 0.096 | 0.096 | 0.096 | 0.096 | 0.093 | 0.093 |
| 7.75 | 0.067 | 0.075 | 0.076 | 0.077 | 0.078 | 0.077 |
| 8.25 | 0.058 | 0.058 | 0.058 | 0.060 | 0.063 | 0.064 |
| 8.75 | 0.056 | 0.040 | 0.040 | 0.046 | 0.048 | 0.051 |
| 9.25 | 0.028 | 0.028 | 0.032 | 0.037 | 0.040 | 0.043 |
| 9.75 | 0.023 | 0.029 | 0.030 | 0.033 | 0.034 | 0.037 |
| 10.25 | 0.033 | 0.030 | 0.028 | 0.030 | 0.031 | 0.034 |
| 10.75 | 0.026 | 0.026 | 0.026 | 0.027 | 0.029 | 0.033 |
| 11.25 | 0.023 | 0.023 | 0.024 | 0.027 | 0.029 | 0.033 |
| 11.75 | 0.016 | 0.023 | 0.023 | 0.029 | 0.030 | 0.034 |
| 12.25 | 0.010 | 0.025 | 0.026 | 0.032 | 0.033 | 0.036 |
| 12.75 | 0.031 | 0.029 | 0.032 | 0.037 | 0.038 | 0.038 |
| 13.25 | 0.041 | 0.039 | 0.040 | 0.042 | 0.041 | 0.040 |
| 13.75 | 0.054 | 0.049 | 0.048 | 0.046 | 0.043 | 0.041 |
| 14.25 | 0.057 | 0.055 | 0.051 | 0.048 | 0.044 | 0.040 |
| 14.75 | 0.064 | 0.057 | 0.054 | 0.048 | 0.043 | 0.037 |
| 15.25 | 0.079 | 0.064 | 0.054 | 0.044 | 0.037 | 0.032 |
| 15.75 | 0.089 | 0.054 | 0.043 | 0.034 | 0.030 | 0.028 |
| 16.25 | 0.033 | 0.027 | 0.027 | 0.026 | 0.027 | 0.025 |
| 16.75 | 0.002 | 0.015 | 0.021 | 0.023 | 0.024 | 0.023 |
| 17.25 | 0.003 | 0.018 | 0.023 | 0.023 | 0.022 | 0.021 |
| 17.75 | 0.024 | 0.025 | 0.026 | 0.022 | 0.021 | 0.019 |
| 18.25 | 0.038 | 0.030 | 0.026 | 0.020 | 0.018 | 0.016 |
| 18.75 | 0.045 | 0.026 | 0.022 | 0.017 | 0.015 | 0.013 |
| 19.25 | 0.019 | 0.016 | 0.015 | 0.013 | 0.012 | 0.011 |
| 19.75 | 0.003 | 0.008 | 0.010 | 0.009 | 0.009 | 0.009 |
| 20.25 | 0.000 | 0.004 | 0.007 | 0.007 | 0.007 | 0.007 |
| 20.75 | 0.000 | 0.003 | 0.005 | 0.006 | 0.006 | 0.006 |
| 21.25 | 0.000 | 0.002 | 0.004 | 0.004 | 0.005 | 0.005 |
| 21.75 | 0.000 | 0.002 | 0.003 | 0.004 | 0.004 | 0.004 |
| 22.25 | 0.000 | 0.001 | 0.002 | 0.003 | 0.003 | 0.004 |
| 22.75 | 0.000 | 0.001 | 0.002 | 0.002 | 0.003 | 0.003 |

The spectrum of Fe in 1/THz, smoothed by a Gaussian of σ = 0.30 THz, up to 22.8 THz and without the empty rows:

| THz | Harmonic | 300 K | 550 K | 800 K | 1075 K | 1325 K |
| --- | --- | --- | --- | --- | --- | --- |
| 0.25 | 0.004 | 0.001 | 0.001 | 0.001 | 0.002 | 0.002 |
| 0.75 | 0.007 | 0.007 | 0.008 | 0.007 | 0.009 | 0.012 |
| 1.25 | 0.024 | 0.028 | 0.026 | 0.028 | 0.032 | 0.036 |
| 1.75 | 0.059 | 0.055 | 0.050 | 0.057 | 0.061 | 0.065 |
| 2.25 | 0.076 | 0.069 | 0.062 | 0.071 | 0.071 | 0.077 |
| 2.75 | 0.077 | 0.073 | 0.070 | 0.073 | 0.073 | 0.081 |
| 3.25 | 0.071 | 0.070 | 0.066 | 0.068 | 0.072 | 0.081 |
| 3.75 | 0.059 | 0.064 | 0.065 | 0.069 | 0.076 | 0.081 |
| 4.25 | 0.066 | 0.068 | 0.067 | 0.071 | 0.076 | 0.080 |
| 4.75 | 0.065 | 0.070 | 0.069 | 0.076 | 0.083 | 0.085 |
| 5.25 | 0.081 | 0.083 | 0.086 | 0.088 | 0.093 | 0.094 |
| 5.75 | 0.097 | 0.097 | 0.098 | 0.098 | 0.100 | 0.103 |
| 6.25 | 0.101 | 0.099 | 0.102 | 0.105 | 0.103 | 0.107 |
| 6.75 | 0.091 | 0.092 | 0.097 | 0.100 | 0.100 | 0.103 |
| 7.25 | 0.066 | 0.080 | 0.089 | 0.092 | 0.093 | 0.093 |
| 7.75 | 0.054 | 0.070 | 0.082 | 0.085 | 0.087 | 0.085 |
| 8.25 | 0.059 | 0.072 | 0.082 | 0.083 | 0.083 | 0.082 |
| 8.75 | 0.074 | 0.070 | 0.080 | 0.085 | 0.082 | 0.081 |
| 9.25 | 0.057 | 0.070 | 0.088 | 0.088 | 0.086 | 0.080 |
| 9.75 | 0.065 | 0.096 | 0.099 | 0.095 | 0.088 | 0.075 |
| 10.25 | 0.114 | 0.113 | 0.108 | 0.095 | 0.082 | 0.069 |
| 10.75 | 0.110 | 0.114 | 0.105 | 0.083 | 0.073 | 0.060 |
| 11.25 | 0.127 | 0.106 | 0.082 | 0.065 | 0.056 | 0.048 |
| 11.75 | 0.111 | 0.071 | 0.052 | 0.044 | 0.042 | 0.038 |
| 12.25 | 0.052 | 0.032 | 0.029 | 0.030 | 0.032 | 0.032 |
| 12.75 | 0.010 | 0.017 | 0.021 | 0.025 | 0.027 | 0.028 |
| 13.25 | 0.012 | 0.018 | 0.020 | 0.022 | 0.024 | 0.025 |
| 13.75 | 0.022 | 0.021 | 0.021 | 0.022 | 0.022 | 0.023 |
| 14.25 | 0.023 | 0.020 | 0.021 | 0.021 | 0.021 | 0.021 |
| 14.75 | 0.024 | 0.022 | 0.022 | 0.022 | 0.020 | 0.019 |
| 15.25 | 0.031 | 0.026 | 0.023 | 0.020 | 0.018 | 0.016 |
| 15.75 | 0.038 | 0.024 | 0.018 | 0.016 | 0.014 | 0.014 |
| 16.25 | 0.014 | 0.012 | 0.011 | 0.012 | 0.012 | 0.013 |
| 16.75 | 0.001 | 0.006 | 0.009 | 0.010 | 0.011 | 0.012 |
| 17.25 | 0.002 | 0.007 | 0.010 | 0.010 | 0.010 | 0.010 |
| 17.75 | 0.010 | 0.010 | 0.010 | 0.010 | 0.009 | 0.009 |
| 18.25 | 0.013 | 0.012 | 0.010 | 0.009 | 0.008 | 0.008 |
| 18.75 | 0.015 | 0.011 | 0.009 | 0.008 | 0.007 | 0.007 |
| 19.25 | 0.010 | 0.008 | 0.007 | 0.006 | 0.005 | 0.006 |
| 19.75 | 0.004 | 0.004 | 0.004 | 0.005 | 0.004 | 0.005 |
| 20.25 | 0.001 | 0.002 | 0.003 | 0.003 | 0.004 | 0.004 |
| 20.75 | 0.000 | 0.002 | 0.002 | 0.003 | 0.003 | 0.003 |
| 21.25 | 0.000 | 0.001 | 0.002 | 0.002 | 0.003 | 0.003 |
| 21.75 | 0.000 | 0.001 | 0.001 | 0.002 | 0.002 | 0.002 |
| 22.25 | 0.000 | 0.001 | 0.001 | 0.002 | 0.002 | 0.002 |
| 22.75 | 0.000 | 0.001 | 0.001 | 0.001 | 0.002 | 0.002 |

The spectrum of Pd in 1/THz, smoothed by a Gaussian of σ = 0.30 THz, up to 22.8 THz and without the empty rows:

| THz | Harmonic | 300 K | 550 K | 800 K | 1075 K | 1325 K |
| --- | --- | --- | --- | --- | --- | --- |
| 0.25 | 0.008 | 0.005 | 0.006 | 0.004 | 0.004 | 0.012 |
| 0.75 | 0.019 | 0.023 | 0.022 | 0.024 | 0.023 | 0.047 |
| 1.25 | 0.065 | 0.074 | 0.069 | 0.091 | 0.084 | 0.114 |
| 1.75 | 0.112 | 0.111 | 0.105 | 0.135 | 0.126 | 0.151 |
| 2.25 | 0.095 | 0.107 | 0.116 | 0.136 | 0.153 | 0.181 |
| 2.75 | 0.133 | 0.178 | 0.198 | 0.209 | 0.234 | 0.227 |
| 3.25 | 0.243 | 0.255 | 0.253 | 0.237 | 0.230 | 0.205 |
| 3.75 | 0.229 | 0.195 | 0.188 | 0.170 | 0.164 | 0.162 |
| 4.25 | 0.142 | 0.140 | 0.151 | 0.146 | 0.145 | 0.140 |
| 4.75 | 0.127 | 0.129 | 0.130 | 0.127 | 0.125 | 0.121 |
| 5.25 | 0.101 | 0.112 | 0.110 | 0.110 | 0.115 | 0.113 |
| 5.75 | 0.110 | 0.121 | 0.119 | 0.119 | 0.116 | 0.111 |
| 6.25 | 0.118 | 0.119 | 0.120 | 0.115 | 0.112 | 0.095 |
| 6.75 | 0.118 | 0.108 | 0.104 | 0.092 | 0.087 | 0.070 |
| 7.25 | 0.108 | 0.085 | 0.073 | 0.063 | 0.061 | 0.049 |
| 7.75 | 0.068 | 0.052 | 0.048 | 0.044 | 0.041 | 0.032 |
| 8.25 | 0.041 | 0.034 | 0.033 | 0.029 | 0.025 | 0.021 |
| 8.75 | 0.023 | 0.018 | 0.017 | 0.016 | 0.015 | 0.014 |
| 9.25 | 0.009 | 0.009 | 0.009 | 0.009 | 0.010 | 0.010 |
| 9.75 | 0.003 | 0.006 | 0.007 | 0.007 | 0.007 | 0.008 |
| 10.25 | 0.004 | 0.005 | 0.005 | 0.005 | 0.006 | 0.007 |
| 10.75 | 0.003 | 0.004 | 0.004 | 0.004 | 0.005 | 0.006 |
| 11.25 | 0.003 | 0.003 | 0.003 | 0.004 | 0.005 | 0.007 |
| 11.75 | 0.001 | 0.002 | 0.002 | 0.004 | 0.006 | 0.007 |
| 12.25 | 0.000 | 0.001 | 0.003 | 0.005 | 0.007 | 0.009 |
| 12.75 | 0.000 | 0.002 | 0.004 | 0.008 | 0.010 | 0.011 |
| 13.25 | 0.001 | 0.005 | 0.009 | 0.013 | 0.015 | 0.013 |
| 13.75 | 0.006 | 0.012 | 0.017 | 0.018 | 0.017 | 0.013 |
| 14.25 | 0.014 | 0.024 | 0.025 | 0.019 | 0.014 | 0.010 |
| 14.75 | 0.036 | 0.028 | 0.019 | 0.012 | 0.008 | 0.007 |
| 15.25 | 0.030 | 0.015 | 0.009 | 0.006 | 0.005 | 0.005 |
| 15.75 | 0.012 | 0.005 | 0.004 | 0.003 | 0.003 | 0.003 |
| 16.25 | 0.002 | 0.002 | 0.002 | 0.002 | 0.003 | 0.002 |
| 16.75 | 0.000 | 0.001 | 0.001 | 0.002 | 0.002 | 0.002 |
| 17.25 | 0.000 | 0.001 | 0.001 | 0.001 | 0.002 | 0.002 |
| 17.75 | 0.000 | 0.001 | 0.001 | 0.001 | 0.002 | 0.002 |
| 18.25 | 0.000 | 0.001 | 0.001 | 0.002 | 0.002 | 0.002 |
| 18.75 | 0.001 | 0.002 | 0.002 | 0.002 | 0.001 | 0.001 |
| 19.25 | 0.003 | 0.002 | 0.002 | 0.001 | 0.001 | 0.001 |
| 19.75 | 0.004 | 0.001 | 0.001 | 0.001 | 0.001 | 0.001 |
| 20.25 | 0.001 | 0.001 | 0.001 | 0.001 | 0.001 | 0.001 |
| 20.75 | 0.000 | 0.000 | 0.000 | 0.000 | 0.001 | 0.001 |

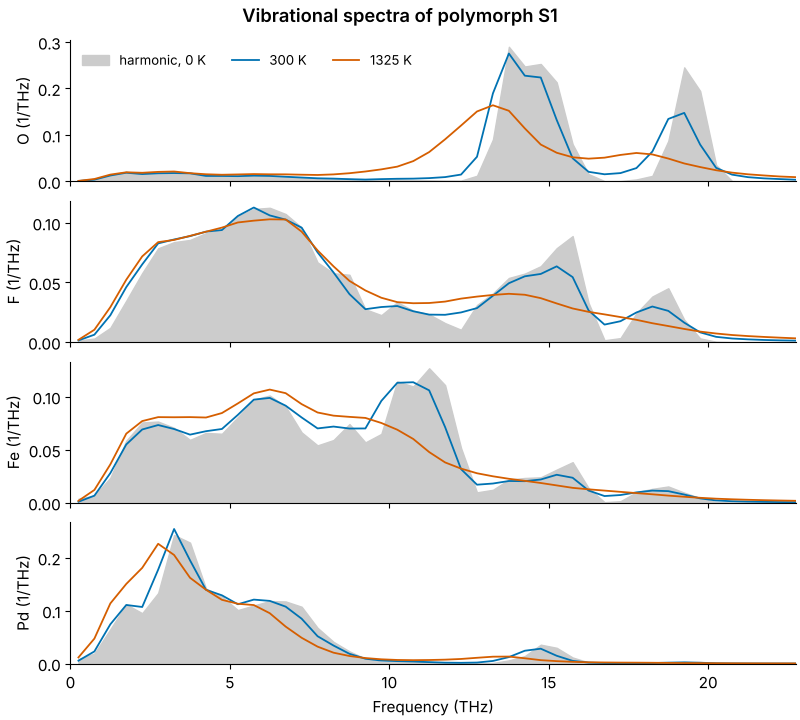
Each element's vibrational spectrum in polymorph S1, from its velocities at 300 and 1325 K, over the harmonic spectrum of the same box at 0 K (grey). Each curve has an area of 1.

Each element's mean frequency is the first moment of its spectrum before smoothing, from 0.2 THz to a quarter above the highest harmonic mode. Broad tails count in it, so it can rise while the peaks fall. The table has it in THz, with the error from the scatter between parts of the run, and its change from the harmonic one.

| Element | Harmonic | 300 K | 550 K | 800 K | 1075 K | 1325 K |
| --- | --- | --- | --- | --- | --- | --- |
| O | 14.81 | 14.53 ± 0.08 (−1.9%) | 14.32 ± 0.03 (−3.3%) | 14.04 ± 0.02 (−5.2%) | 13.75 ± 0.04 (−7.2%) | 13.40 ± 0.02 (−9.6%) |
| F | 8.70 | 8.47 ± 0.06 (−2.7%) | 8.44 ± 0.01 (−3.0%) | 8.35 ± 0.05 (−4.0%) | 8.27 ± 0.01 (−5.0%) | 8.17 ± 0.03 (−6.1%) |
| Fe | 8.16 | 8.07 ± 0.03 (−1.2%) | 8.04 ± 0.04 (−1.5%) | 7.87 ± 0.03 (−3.6%) | 7.73 ± 0.03 (−5.4%) | 7.55 ± 0.04 (−7.5%) |
| Pd | 5.09 | 4.94 ± 0.04 (−3.0%) | 4.89 ± 0.03 (−4.0%) | 4.72 ± 0.03 (−7.4%) | 4.70 ± 0.03 (−7.6%) | 4.44 ± 0.05 (−12.8%) |

In the heating the potential warned, for 63% of the configurations, that its answers are less reliable.

In the runs beside the melt the potential warned, for 54% of the configurations, that its answers are less reliable.

In the runs at fixed temperatures the potential warned, for 80% of the configurations, that its answers are less reliable.

## Field gradients and hyperfine fields at the nuclei of Fe5Pd4O2F14, polymorph S1

A nucleus with a spin above 1/2 isn't spherical, so its energy depends on its direction in the gradient of the electric field at its site. That gradient is a traceless tensor, zero at a cubic site, and comes mostly from the atom's own p and d electrons close to the nucleus. It is therefore a sensitive mark of how a site is bonded. Its principal values are ordered so that |Vxx| ≤ |Vyy| ≤ |Vzz|, and it is described by Vzz and the asymmetry η = |Vxx − Vyy|/|Vzz|. The sign of Vzz means little where η is near 1.

VASP finds the tensor from the all-electron density that the PAW method rebuilds inside each atom. The structures are held as they were relaxed in r²SCAN+rVV10, and the dispersion term, which hardly touches the density, is left out here. Each run is made in r²SCAN and again in LAK, a meta-GGA of another design, and the difference is the error bar. Each functional has its own zero of total energy, so the two energies can't be compared. The bar shows how far a value hangs on the functional, and leaves out the error of the structure, vibrations and spin–orbit coupling. Like atoms' values are averaged. A gradient under 0.005×10²¹ V/m² is within the numerical noise, and gets no η or coupling.

The coupling C_Q = eQVzz/h sets the levels of H = h C_Q [3Iz² − I(I + 1) + η(Ix² − Iy²)]/(4I(2I − 1)), whose transitions in no magnetic field are the lines of quadrupole resonance. Nuclear constants, which are inputs: ¹⁷O, spin 5/2, Q = -25.6 mb; ⁵⁷Fe's excited level, Q = 160 mb, Eγ = 14.41 keV. The usual NMR nuclei of F have no quadrupole moment, so their gradients split no NMR line.

In a magnet, the spin density at and around a nucleus gives it a field. The contact part has a share from the valence electrons and one from the core, which their exchange polarises. VASP estimates the core's share afterwards, and in PBE whatever the valence's functional. The field at an ion with a large moment also hangs strongly on how exchange is treated, so it is far less sure than the change between two meta-GGAs says. The core here is only what the PAW file freezes, so a semicore s shell that the file treats as valence counts in the valence share. The two shares have opposite signs at an ion with a large moment. The dipolar part, from the spin density round the nucleus, is a traceless tensor, of which the principal value of largest size is given. The orbital part is left out.

Polymorph S1 has the space group C2/c and 50 atoms in its cell. Taken as metals: Fe5Pd4O2F14, PdO, Pd.

Spins in S1 are parallel (ferromagnetic), as relaxed, which need not be the lowest order; in FeF3 are parallel (ferromagnetic), as relaxed, which need not be the lowest order; in FeOF are parallel (ferromagnetic), as relaxed, which need not be the lowest order. No phase here has a Hubbard U.

For reference, FeF3, PdO, Pd and FeOF are relaxed in the same way and put through the same calculation. They made up the lowest mixture of competing phases at 0 K in the learned potential of the structure search. DFT may favour another mixture, so a sample that split could hold other phases, with other spectra.

Values at Pd are in VASP's tables but aren't used, since they hang on shells that this calculation treats poorly.

### Fe5Pd4O2F14, polymorph S1

Within 0.02 Å its space group is C2/c, and its cell of 50 atoms has these vectors in Å, which fix x, y and z: a₁ = (4.6202, -2.7719, 0.0000); a₂ = (4.6202, 2.7719, 0.0000); a₃ = (1.4416, 2.7719, 26.5645). Each atom's number in VASP's tables for this cell (a supercell has its own), its site and its fractional coordinates are:

```
  1 O1    0.59478 0.01886 0.70238
  2 O1    0.40522 0.98114 0.29762
  3 O1    0.72123 0.39241 0.20238
  4 O1    0.27877 0.60759 0.79762
  5 F1    0.60515 0.69804 0.51723
  6 F2    0.28377 0.04215 0.03728
  7 F3    0.76322 0.06445 0.05811
  8 F4    0.54410 0.46210 0.89155
  9 F2    0.92057 0.25351 0.46272
 10 F4    0.64635 0.84746 0.60845
 11 F5    0.98501 0.44926 0.09606
 12 F6    0.53388 0.98258 0.86511
 13 F3    0.87743 0.79489 0.44188
 14 F2    0.07943 0.74649 0.53728
 15 F4    0.35365 0.15254 0.39155
 16 F6    0.15231 0.83122 0.63489
 17 F6    0.46612 0.01742 0.13489
 18 F7    0.99955 0.29393 0.82409
 19 F5    0.45468 0.61104 0.40394
 20 F1    0.21527 0.58792 0.01723
 21 F3    0.12257 0.20511 0.55812
 22 F3    0.23678 0.93555 0.94188
 23 F1    0.78473 0.41208 0.98277
 24 F7    0.11802 0.67546 0.32409
 25 F2    0.71623 0.95785 0.96272
 26 F1    0.39485 0.30196 0.48277
 27 F6    0.84769 0.16878 0.36511
 28 F7    0.88198 0.32454 0.67591
 29 F5    0.01499 0.55074 0.90394
 30 F4    0.45591 0.53790 0.10845
 31 F7    0.00045 0.70607 0.17591
 32 F5    0.54532 0.38895 0.59606
 33 Fe1   0.23533 0.92431 0.35658
 34 Fe1   0.76467 0.07569 0.64342
 35 Fe1   0.28089 0.37875 0.85658
 36 Fe1   0.71911 0.62125 0.14342
 37 Fe2   0.63670 0.20256 0.42722
 38 Fe3   0.00000 0.00000 0.00000
 39 Fe2   0.62978 0.70947 0.92722
 40 Fe2   0.36331 0.79744 0.57278
 41 Fe3   0.00000 0.50000 0.50000
 42 Fe2   0.37022 0.29053 0.07278
 43 Pd1   0.43524 0.31649 0.74912
 44 Pd1   0.06561 0.18612 0.24912
 45 Pd1   0.93439 0.81388 0.75088
 46 Pd1   0.56476 0.68351 0.25088
 47 Pd2   0.43661 0.81339 0.75000
 48 Pd3   0.06141 0.68859 0.25000
 49 Pd2   0.56339 0.18661 0.25000
 50 Pd3   0.93859 0.31141 0.75000
```

| Site | Atoms in the cell | Neighbours (within 1.2 times either atom's nearest, as they are or scaled by covalent radii, with no atom but hydrogen between; a cation among anions lists only those) |
| --- | --- | --- |
| O1 | 4 | 1 Fe at 1.90 Å; 3 Pd at 2.00–2.05 Å |
| F1 | 4 | 2 Fe at 1.93–1.96 Å |
| F2 | 4 | 2 Fe at 1.93 Å |
| F3 | 4 | 2 Fe at 1.95–1.97 Å |
| F4 | 4 | 2 Fe at 1.93–1.94 Å |
| F5 | 4 | 2 Fe at 1.88–1.97 Å |
| F6 | 4 | 2 Fe at 1.90–1.99 Å |
| F7 | 4 | 1 Pd at 1.99 Å; 1 Fe at 1.99 Å |
| Fe1 | 4 | 4 F at 1.88–1.99 Å; 1 O at 1.90 Å |
| Fe2 | 4 | 6 F at 1.93–1.99 Å |
| Fe3 | 2 | 6 F at 1.93–1.97 Å |
| Pd1 | 4 | 2 O at 2.00–2.01 Å |
| Pd2 | 2 | 2 O at 2.05 Å |
| Pd3 | 2 | 2 F at 1.99 Å |

The main run is in r²SCAN, on a 5×5×1 mesh of k-points. Its settings, its last cycles and its gradients are:

```
ENCUT = 600
LASPH = True
EDIFF = 9.999999999999999e-06
ISMEAR = 0
SIGMA = 0.1
ISPIN = 2
METAGGA = R2SCAN
LEFG = True
LHYPERFINE = True
NGYROMAG = 1 1 1 1

       N       E                     dE             d eps       ncg     rms          rms(c)
DAV:  22    -0.536376634307E+03   -0.24214E-04   -0.46526E-04 29872   0.273E-01    0.115E-01
DAV:  23    -0.536376768258E+03   -0.13395E-03   -0.20011E-04 26008   0.213E-01    0.549E-02
DAV:  24    -0.536376770071E+03   -0.18133E-05   -0.49844E-05 17200   0.206E-01
   1 F= -.53637677E+03 E0= -.53633664E+03  d E =-.802505E-01  mag=    47.2097

Electric field gradients (V/A^2)
---------------------------------------------------------------------
 ion       V_xx      V_yy      V_zz      V_xy      V_xz      V_yz
---------------------------------------------------------------------
   1      -3.345     7.442    -4.097    -5.924   -15.286     1.091
   2      -3.345     7.442    -4.097    -5.924   -15.286     1.091
   3      -3.345     7.442    -4.097     5.926   -15.286    -1.091
   4      -3.345     7.442    -4.097     5.926   -15.286    -1.091
   5     -39.027    42.417    -3.390   -49.097   -29.045    52.798
   6      58.103   -42.869   -15.234    -0.419    68.342    -3.098
   7     -39.245    42.172    -2.927   -46.206   -33.801    46.432
   8      63.799   -43.890   -19.909     5.752    69.592     5.300
   9      58.103   -42.869   -15.234     0.418    68.342     3.115
  10      63.802   -43.892   -19.911    -5.752    69.592    -5.296
  11     -35.599    40.620    -5.021   -44.316   -27.441    63.904
  12     -42.728    39.125     3.602    49.068   -33.269   -37.218
  13     -39.245    42.172    -2.927    46.208   -33.800   -46.426
  14      58.103   -42.869   -15.234     0.418    68.342     3.115
  15      63.802   -43.892   -19.911    -5.752    69.592    -5.296
  16     -42.727    39.124     3.603   -49.065   -33.269    37.217
  17     -42.728    39.125     3.602    49.068   -33.269   -37.218
  18     -19.861   -97.346   117.207   -19.207    61.877   -10.652
  19     -35.604    40.626    -5.022    44.316   -27.441   -63.904
  20     -39.025    42.420    -3.395    49.096   -29.045   -52.787
  21     -39.245    42.172    -2.927    46.208   -33.800   -46.426
  22     -39.245    42.172    -2.927   -46.206   -33.801    46.432
  23     -39.025    42.420    -3.395    49.096   -29.045   -52.787
  24     -19.861   -97.346   117.208    19.208    61.876    10.659
  25      58.103   -42.869   -15.234    -0.419    68.342    -3.098
  26     -39.027    42.417    -3.390   -49.097   -29.045    52.798
  27     -42.727    39.124     3.603   -49.065   -33.269    37.217
  28     -19.861   -97.346   117.208    19.208    61.876    10.659
  29     -35.599    40.620    -5.021   -44.316   -27.441    63.904
  30      63.799   -43.890   -19.909     5.752    69.592     5.300
  31     -19.861   -97.346   117.207   -19.207    61.877   -10.652
  32     -35.604    40.626    -5.022    44.316   -27.441   -63.904
  33      -2.052    22.268   -20.216     0.833    14.457   -11.335
  34      -2.052    22.268   -20.216     0.833    14.457   -11.335
  35      -2.052    22.268   -20.215    -0.834    14.456    11.328
  36      -2.052    22.268   -20.215    -0.834    14.456    11.328
  37     -13.905     8.188     5.717     4.681   -13.354     9.942
  38     -15.449    14.376     1.073    17.034   -14.074    -8.273
  39     -13.906     8.186     5.721    -4.682   -13.353    -9.942
  40     -13.905     8.188     5.717     4.681   -13.354     9.942
  41     -15.449    14.376     1.072   -17.034   -14.073     8.268
  42     -13.906     8.186     5.721    -4.682   -13.353    -9.942
  43       6.604   -36.936    30.331   -24.458    -2.069    25.831
  44       6.602   -36.939    30.337    24.458    -2.070   -25.827
  45       6.602   -36.939    30.337    24.458    -2.070   -25.827
  46       6.604   -36.936    30.331   -24.458    -2.069    25.831
  47     -23.759    -1.033    24.792    -0.000   -41.333     0.001
  48     -33.940   -71.971   105.911     0.000    17.369     0.006
  49     -23.759    -1.033    24.792    -0.000   -41.333     0.001
  50     -33.940   -71.971   105.911     0.000    17.369     0.006
```

For an error bar it is repeated in LAK, on a 5×5×1 mesh of k-points. Its settings, its last cycles and its gradients are:

```
ENCUT = 600
LASPH = True
EDIFF = 9.999999999999999e-06
ISMEAR = 0
SIGMA = 0.1
ISPIN = 2
METAGGA = LAK
LEFG = True
LHYPERFINE = True
NGYROMAG = 1 1 1 1

       N       E                     dE             d eps       ncg     rms          rms(c)
DAV:  25     0.595021832096E+02    0.82929E-04   -0.21845E-05 13728   0.920E-02    0.232E-02
DAV:  26     0.595022379678E+02    0.54758E-04   -0.14510E-05 12064   0.665E-02    0.940E-03
DAV:  27     0.595022346058E+02   -0.33620E-05   -0.95948E-06 11208   0.471E-02
   1 F= 0.59502235E+02 E0= 0.59541509E+02  d E =-.785481E-01  mag=    47.2004

Electric field gradients (V/A^2)
---------------------------------------------------------------------
 ion       V_xx      V_yy      V_zz      V_xy      V_xz      V_yz
---------------------------------------------------------------------
   1      -4.071     8.321    -4.250    -5.774   -14.040     0.450
   2      -4.071     8.321    -4.250    -5.774   -14.040     0.450
   3      -4.071     8.321    -4.250     5.775   -14.040    -0.450
   4      -4.071     8.321    -4.250     5.775   -14.040    -0.450
   5     -37.113    41.222    -4.109   -45.629   -26.674    48.998
   6      54.469   -39.945   -14.524    -0.328    63.463    -3.231
   7     -37.426    40.775    -3.349   -42.883   -31.332    42.833
   8      59.937   -40.255   -19.683     5.917    64.636     5.677
   9      54.469   -39.945   -14.524     0.327    63.462     3.245
  10      59.941   -40.256   -19.684    -5.917    64.636    -5.674
  11     -33.102    38.208    -5.106   -40.949   -26.529    58.285
  12     -39.226    35.997     3.229    45.824   -31.639   -34.109
  13     -37.427    40.776    -3.349    42.885   -31.331   -42.828
  14      54.469   -39.945   -14.524     0.327    63.462     3.245
  15      59.941   -40.256   -19.684    -5.917    64.636    -5.674
  16     -39.225    35.995     3.230   -45.822   -31.639    34.108
  17     -39.226    35.997     3.229    45.824   -31.639   -34.109
  18     -15.965   -88.318   104.283   -18.097    57.716   -10.345
  19     -33.107    38.214    -5.107    40.949   -26.530   -58.285
  20     -37.111    41.225    -4.114    45.628   -26.674   -48.989
  21     -37.427    40.776    -3.349    42.885   -31.331   -42.828
  22     -37.426    40.775    -3.349   -42.883   -31.332    42.833
  23     -37.111    41.225    -4.114    45.628   -26.674   -48.989
  24     -15.965   -88.318   104.283    18.098    57.715    10.351
  25      54.469   -39.945   -14.524    -0.328    63.463    -3.231
  26     -37.113    41.222    -4.109   -45.629   -26.674    48.998
  27     -39.225    35.995     3.230   -45.822   -31.639    34.108
  28     -15.965   -88.318   104.283    18.098    57.715    10.351
  29     -33.102    38.208    -5.106   -40.949   -26.529    58.285
  30      59.937   -40.255   -19.683     5.917    64.636     5.677
  31     -15.965   -88.318   104.283   -18.097    57.716   -10.345
  32     -33.107    38.214    -5.107    40.949   -26.530   -58.285
  33      -5.907    17.313   -11.406     0.967     7.360    -9.465
  34      -5.907    17.313   -11.406     0.967     7.360    -9.465
  35      -5.907    17.313   -11.405    -0.967     7.360     9.457
  36      -5.907    17.313   -11.405    -0.967     7.360     9.457
  37     -11.360     5.176     6.185     2.253   -10.060     5.710
  38     -11.269     9.331     1.938    13.010    -9.898    -8.315
  39     -11.361     5.174     6.187    -2.254   -10.060    -5.711
  40     -11.360     5.176     6.185     2.253   -10.060     5.710
  41     -11.269     9.331     1.938   -13.010    -9.898     8.312
  42     -11.361     5.174     6.187    -2.254   -10.060    -5.711
  43      12.223   -46.399    34.176   -34.543    -7.485    16.721
  44      12.220   -46.402    34.182    34.544    -7.485   -16.717
  45      12.220   -46.402    34.182    34.544    -7.485   -16.717
  46      12.223   -46.399    34.176   -34.543    -7.485    16.721
  47     -36.832     7.628    29.204     0.000   -27.918     0.002
  48     -26.096   -67.741    93.836     0.000    13.940     0.005
  49     -36.832     7.628    29.204     0.000   -27.918     0.002
  50     -26.096   -67.741    93.836     0.000    13.940     0.005
```

In r²SCAN, every nucleus was given a gyromagnetic ratio of 1 MHz/T, so a coupling in MHz, times half of the cell's moment of 47.210 μB, is a field in tesla.

```
Fermi contact (isotropic) hyperfine coupling parameter (MHz)
 -------------------------------------------------------------
  ion      A_pw      A_1PS     A_1AE     A_1c      A_tot
 -------------------------------------------------------------
   1       0.072     0.072     0.347    -0.059     0.347
   2       0.072     0.072     0.347    -0.059     0.347
   3       0.072     0.072     0.347    -0.059     0.347
   4       0.072     0.072     0.347    -0.059     0.347
   5       0.171     0.171     0.603    -0.131     0.603
   6       0.170     0.170     0.608    -0.130     0.609
   7       0.165     0.165     0.580    -0.126     0.580
   8       0.165     0.165     0.612    -0.125     0.612
   9       0.170     0.170     0.608    -0.130     0.609
  10       0.165     0.165     0.612    -0.125     0.612
  11       0.171     0.170     0.612    -0.130     0.612
  12       0.161     0.161     0.552    -0.124     0.552
  13       0.165     0.165     0.580    -0.126     0.580
  14       0.170     0.170     0.608    -0.130     0.609
  15       0.165     0.165     0.612    -0.125     0.612
  16       0.161     0.161     0.552    -0.124     0.552
  17       0.161     0.161     0.552    -0.124     0.552
  18       0.070     0.070     0.259    -0.053     0.260
  19       0.171     0.170     0.612    -0.130     0.612
  20       0.171     0.171     0.603    -0.131     0.603
  21       0.165     0.165     0.580    -0.126     0.580
  22       0.165     0.165     0.580    -0.126     0.580
  23       0.171     0.171     0.603    -0.131     0.603
  24       0.070     0.070     0.259    -0.053     0.260
  25       0.170     0.170     0.608    -0.130     0.609
  26       0.171     0.171     0.603    -0.131     0.603
  27       0.161     0.161     0.552    -0.124     0.552
  28       0.070     0.070     0.259    -0.053     0.260
  29       0.171     0.170     0.612    -0.130     0.612
  30       0.165     0.165     0.612    -0.125     0.612
  31       0.070     0.070     0.259    -0.053     0.260
  32       0.171     0.170     0.612    -0.130     0.612
  33       2.673     2.672     3.198    -4.522     3.199
  34       2.673     2.672     3.198    -4.522     3.199
  35       2.673     2.672     3.198    -4.522     3.199
  36       2.673     2.672     3.198    -4.522     3.199
  37       2.795     2.793     3.346    -4.737     3.348
  38       2.800     2.799     3.342    -4.748     3.343
  39       2.795     2.793     3.346    -4.737     3.348
  40       2.795     2.793     3.346    -4.737     3.348
  41       2.800     2.799     3.342    -4.748     3.343
  42       2.795     2.793     3.346    -4.737     3.348
  43      -0.022    -0.022     0.445     0.028     0.445
  44      -0.022    -0.022     0.445     0.028     0.445
  45      -0.022    -0.022     0.445     0.028     0.445
  46      -0.022    -0.022     0.445     0.028     0.445
  47      -0.073    -0.074     1.157     0.091     1.157
  48      -0.008    -0.008     0.428     0.012     0.428
  49      -0.073    -0.074     1.157     0.091     1.157
  50      -0.008    -0.008     0.428     0.012     0.428

Dipolar hyperfine coupling parameters (MHz)
 ---------------------------------------------------------------------
  ion      A_xx      A_yy      A_zz      A_xy      A_xz      A_yz
 ---------------------------------------------------------------------
   1      -0.043    -0.041     0.083    -0.013    -0.037     0.007
   2      -0.043    -0.041     0.083    -0.013    -0.037     0.007
   3      -0.043    -0.041     0.083     0.013    -0.037    -0.007
   4      -0.043    -0.041     0.083     0.013    -0.037    -0.007
   5      -0.048     0.053    -0.005    -0.072    -0.051     0.078
   6       0.087    -0.060    -0.028     0.001     0.100    -0.001
   7      -0.048     0.056    -0.008    -0.071    -0.054     0.073
   8       0.091    -0.057    -0.034     0.005     0.096     0.007
   9       0.087    -0.060    -0.028    -0.001     0.100     0.001
  10       0.091    -0.057    -0.034    -0.005     0.096    -0.007
  11      -0.045     0.062    -0.018    -0.067    -0.040     0.090
  12      -0.062     0.051     0.011     0.068    -0.049    -0.060
  13      -0.048     0.056    -0.008     0.071    -0.054    -0.073
  14       0.087    -0.060    -0.028    -0.001     0.100     0.001
  15       0.091    -0.057    -0.034    -0.005     0.096    -0.007
  16      -0.062     0.051     0.011    -0.068    -0.049     0.060
  17      -0.062     0.051     0.011     0.068    -0.049    -0.060
  18       0.070    -0.029    -0.041    -0.035     0.031    -0.008
  19      -0.045     0.062    -0.018     0.067    -0.040    -0.090
  20      -0.048     0.053    -0.005     0.072    -0.051    -0.078
  21      -0.048     0.056    -0.008     0.071    -0.054    -0.073
  22      -0.048     0.056    -0.008    -0.071    -0.054     0.073
  23      -0.048     0.053    -0.005     0.072    -0.051    -0.078
  24       0.070    -0.029    -0.041     0.035     0.031     0.008
  25       0.087    -0.060    -0.028     0.001     0.100    -0.001
  26      -0.048     0.053    -0.005    -0.072    -0.051     0.078
  27      -0.062     0.051     0.011    -0.068    -0.049     0.060
  28       0.070    -0.029    -0.041     0.035     0.031     0.008
  29      -0.045     0.062    -0.018    -0.067    -0.040     0.090
  30       0.091    -0.057    -0.034     0.005     0.096     0.007
  31       0.070    -0.029    -0.041    -0.035     0.031    -0.008
  32      -0.045     0.062    -0.018     0.067    -0.040    -0.090
  33       0.011     0.063    -0.075    -0.013     0.041    -0.041
  34       0.011     0.063    -0.075    -0.013     0.041    -0.041
  35       0.011     0.063    -0.075     0.013     0.041     0.041
  36       0.011     0.063    -0.075     0.013     0.041     0.041
  37      -0.020     0.058    -0.038    -0.014    -0.001     0.058
  38      -0.025     0.084    -0.059     0.028     0.001    -0.019
  39      -0.020     0.058    -0.038     0.014    -0.001    -0.058
  40      -0.020     0.058    -0.038    -0.014    -0.001     0.058
  41      -0.025     0.084    -0.059    -0.028     0.001     0.019
  42      -0.020     0.058    -0.038     0.014    -0.001    -0.058
  43      -0.034     0.011     0.024    -0.026     0.013    -0.064
  44      -0.034     0.011     0.024     0.026     0.013     0.064
  45      -0.034     0.011     0.024     0.026     0.013     0.064
  46      -0.034     0.011     0.024    -0.026     0.013    -0.064
  47      -0.055     0.066    -0.011     0.000     0.121     0.000
  48      -0.017    -0.042     0.060    -0.000     0.030    -0.000
  49      -0.055     0.066    -0.011     0.000     0.121     0.000
  50      -0.017    -0.042     0.060    -0.000     0.030    -0.000
```

In LAK, every nucleus was given a gyromagnetic ratio of 1 MHz/T, so a coupling in MHz, times half of the cell's moment of 47.200 μB, is a field in tesla.

```
Fermi contact (isotropic) hyperfine coupling parameter (MHz)
 -------------------------------------------------------------
  ion      A_pw      A_1PS     A_1AE     A_1c      A_tot
 -------------------------------------------------------------
   1       0.079     0.079     0.378    -0.065     0.378
   2       0.079     0.079     0.378    -0.065     0.378
   3       0.079     0.079     0.378    -0.065     0.378
   4       0.079     0.079     0.378    -0.065     0.378
   5       0.175     0.175     0.655    -0.132     0.655
   6       0.174     0.173     0.657    -0.130     0.658
   7       0.169     0.168     0.628    -0.127     0.628
   8       0.170     0.170     0.664    -0.126     0.664
   9       0.174     0.173     0.657    -0.130     0.658
  10       0.170     0.170     0.664    -0.126     0.664
  11       0.176     0.176     0.668    -0.132     0.668
  12       0.168     0.167     0.607    -0.127     0.607
  13       0.169     0.168     0.628    -0.127     0.628
  14       0.174     0.173     0.657    -0.130     0.658
  15       0.170     0.170     0.664    -0.126     0.664
  16       0.168     0.167     0.607    -0.127     0.607
  17       0.168     0.167     0.607    -0.127     0.607
  18       0.074     0.074     0.276    -0.056     0.276
  19       0.176     0.176     0.668    -0.132     0.668
  20       0.175     0.175     0.655    -0.132     0.655
  21       0.169     0.168     0.628    -0.127     0.628
  22       0.169     0.168     0.628    -0.127     0.628
  23       0.175     0.175     0.655    -0.132     0.655
  24       0.074     0.074     0.276    -0.056     0.276
  25       0.174     0.173     0.657    -0.130     0.658
  26       0.175     0.175     0.655    -0.132     0.655
  27       0.168     0.167     0.607    -0.127     0.607
  28       0.074     0.074     0.276    -0.056     0.276
  29       0.176     0.176     0.668    -0.132     0.668
  30       0.170     0.170     0.664    -0.126     0.664
  31       0.074     0.074     0.276    -0.056     0.276
  32       0.176     0.176     0.668    -0.132     0.668
  33       2.741     2.737     3.742    -4.612     3.747
  34       2.741     2.737     3.742    -4.612     3.747
  35       2.741     2.737     3.742    -4.612     3.747
  36       2.741     2.737     3.742    -4.612     3.747
  37       2.850     2.846     3.850    -4.808     3.854
  38       2.852     2.848     3.833    -4.812     3.836
  39       2.850     2.846     3.850    -4.808     3.854
  40       2.850     2.846     3.850    -4.808     3.854
  41       2.852     2.848     3.833    -4.812     3.836
  42       2.850     2.846     3.850    -4.808     3.854
  43      -0.029    -0.029     0.409     0.035     0.409
  44      -0.029    -0.029     0.409     0.035     0.409
  45      -0.029    -0.029     0.409     0.035     0.409
  46      -0.029    -0.029     0.409     0.035     0.409
  47      -0.088    -0.089     1.094     0.106     1.095
  48      -0.013    -0.013     0.523     0.018     0.523
  49      -0.088    -0.089     1.094     0.106     1.095
  50      -0.013    -0.013     0.523     0.018     0.523

Dipolar hyperfine coupling parameters (MHz)
 ---------------------------------------------------------------------
  ion      A_xx      A_yy      A_zz      A_xy      A_xz      A_yz
 ---------------------------------------------------------------------
   1      -0.046    -0.039     0.085    -0.015    -0.043     0.009
   2      -0.046    -0.039     0.085    -0.015    -0.043     0.009
   3      -0.046    -0.039     0.085     0.015    -0.043    -0.009
   4      -0.046    -0.039     0.085     0.015    -0.043    -0.009
   5      -0.051     0.058    -0.007    -0.075    -0.052     0.082
   6       0.092    -0.062    -0.030     0.002     0.105    -0.002
   7      -0.052     0.061    -0.009    -0.073    -0.055     0.075
   8       0.097    -0.060    -0.037     0.006     0.103     0.008
   9       0.092    -0.062    -0.030    -0.002     0.105     0.002
  10       0.097    -0.060    -0.037    -0.006     0.103    -0.008
  11      -0.047     0.065    -0.018    -0.069    -0.044     0.092
  12      -0.064     0.052     0.012     0.070    -0.052    -0.062
  13      -0.052     0.061    -0.009     0.073    -0.055    -0.075
  14       0.092    -0.062    -0.030    -0.002     0.105     0.002
  15       0.097    -0.060    -0.037    -0.006     0.103    -0.008
  16      -0.064     0.052     0.012    -0.070    -0.052     0.062
  17      -0.064     0.052     0.012     0.070    -0.052    -0.062
  18       0.072    -0.033    -0.040    -0.036     0.039    -0.010
  19      -0.047     0.065    -0.018     0.069    -0.044    -0.092
  20      -0.051     0.058    -0.007     0.075    -0.052    -0.082
  21      -0.052     0.061    -0.009     0.073    -0.055    -0.075
  22      -0.052     0.061    -0.009    -0.073    -0.055     0.075
  23      -0.051     0.058    -0.007     0.075    -0.052    -0.082
  24       0.072    -0.033    -0.040     0.036     0.039     0.010
  25       0.092    -0.062    -0.030     0.002     0.105    -0.002
  26      -0.051     0.058    -0.007    -0.075    -0.052     0.082
  27      -0.064     0.052     0.012    -0.070    -0.052     0.062
  28       0.072    -0.033    -0.040     0.036     0.039     0.010
  29      -0.047     0.065    -0.018    -0.069    -0.044     0.092
  30       0.097    -0.060    -0.037     0.006     0.103     0.008
  31       0.072    -0.033    -0.040    -0.036     0.039    -0.010
  32      -0.047     0.065    -0.018     0.069    -0.044    -0.092
  33       0.014     0.040    -0.054    -0.006     0.031    -0.028
  34       0.014     0.040    -0.054    -0.006     0.031    -0.028
  35       0.014     0.040    -0.054     0.006     0.031     0.028
  36       0.014     0.040    -0.054     0.006     0.031     0.028
  37      -0.015     0.048    -0.033    -0.013     0.001     0.046
  38      -0.019     0.073    -0.054     0.021     0.005    -0.015
  39      -0.015     0.048    -0.033     0.013     0.001    -0.046
  40      -0.015     0.048    -0.033    -0.013     0.001     0.046
  41      -0.019     0.073    -0.054    -0.021     0.005     0.015
  42      -0.015     0.048    -0.033     0.013     0.001    -0.046
  43      -0.020     0.013     0.007    -0.026     0.009    -0.079
  44      -0.020     0.013     0.007     0.026     0.009     0.079
  45      -0.020     0.013     0.007     0.026     0.009     0.079
  46      -0.020     0.013     0.007    -0.026     0.009    -0.079
  47      -0.045     0.084    -0.038     0.000     0.153     0.000
  48      -0.007    -0.052     0.059    -0.000     0.022    -0.000
  49      -0.045     0.084    -0.038     0.000     0.153     0.000
  50      -0.007    -0.052     0.059    -0.000     0.022    -0.000
```

At O1, atom 1 of the table, the tensor's principal values are 4.42, 15.02 and -19.44 V/Å². As 1 V/Å² is 10²⁰ V/m², Vzz = -1.944×10²¹ V/m², and η = |0.442 − (1.502)|/1.944 = 0.55. Its coupling is C_Q = eQVzz/h = 0.02418 × (-25.6) × (-1.944) = 1.204 MHz. At Fe1 the Mössbauer line splits by (e|QVzz|/2)√(1 + η²/3) c/Eγ = (160×10⁻³¹ × 3.026×10²¹/2) × 1.074 × c/(14.41×10³) = 0.54 mm/s.

| Site | Atoms | Vzz (10²¹ V/m²) | η |
| --- | --- | --- | --- |
| O1 | 4 | -1.944 ± 0.071 | 0.55 ± 0.08 |
| F1 | 4 | +10.036 ± 0.652 | 0.25 ± <0.01 |
| F2 | 4 | +9.902 ± 0.679 | 0.14 ± <0.01 |
| F3 | 4 | +9.547 ± 0.640 | 0.34 ± 0.01 |
| F4 | 4 | +10.355 ± 0.705 | 0.15 ± 0.01 |
| F5 | 4 | +10.493 ± 0.792 | 0.07 ± 0.01 |
| F6 | 4 | +8.922 ± 0.639 | 0.56 ± 0.01 |
| F7 | 4 | +14.220 ± 1.346 | 0.43 ± 0.01 |
| Fe1 | 4 | -3.026 ± 1.005 | 0.68 ± 0.15 |
| Fe2 | 4 | -2.316 ± 0.631 | 0.57 ± <0.01 |
| Fe3 | 2 | +2.891 ± 0.632 | 0.86 ± 0.16 |

| Site | Nucleus | C_Q (MHz) | Lines with no applied or hyperfine field (MHz) |
| --- | --- | --- | --- |
| O1 | ¹⁷O | +1.20 ± 0.04 | 0.23, 0.34 |

| Site | Nucleus | Quadrupole splitting (mm/s) |
| --- | --- | --- |
| Fe1 | ⁵⁷Fe | 0.54 ± 0.17 |
| Fe2 | ⁵⁷Fe | 0.41 ± 0.11 |
| Fe3 | ⁵⁷Fe | 0.54 ± 0.13 |

A contact field is the valence coupling A_tot and the core's A_1c together. The table's values are r²SCAN's, but for its last column. At Fe3 the field is (3.343 + (-4.748)) × 23.605 = -33.16 T. A negative field opposes the cell's net magnetic moment. Moments are those inside a sphere round each atom.

| Site | Moment (μB) | Valence part (T) | Core part (T) | Contact field (T) | Largest dipolar part (T) | Contact field in LAK (T) |
| --- | --- | --- | --- | --- | --- | --- |
| O1 | +0.106 | +8.19 | -1.39 | +6.80 ± 0.59 | +2.21 | +7.39 |
| F1 | +0.180 | +14.23 | -3.09 | +11.14 ± 1.20 | +3.47 | +12.34 |
| F2 | +0.178 | +14.38 | -3.07 | +11.31 ± 1.15 | +3.42 | +12.46 |
| F3 | +0.173 | +13.69 | -2.97 | +10.72 ± 1.11 | +3.42 | +11.82 |
| F4 | +0.173 | +14.45 | -2.95 | +11.50 ± 1.20 | +3.38 | +12.70 |
| F5 | +0.179 | +14.45 | -3.07 | +11.38 ± 1.27 | +3.57 | +12.65 |
| F6 | +0.169 | +13.03 | -2.93 | +10.10 ± 1.23 | +3.09 | +11.33 |
| F7 | +0.072 | +6.14 | -1.25 | +4.89 ± 0.31 | +2.10 | +5.19 |
| Fe1 | +3.780 | +75.51 | -106.74 | -31.23 ± 10.82 | -2.33 | -20.41 |
| Fe2 | +3.943 | +79.03 | -111.82 | -32.79 ± 10.27 | +2.05 | -22.51 |
| Fe3 | +3.952 | +78.91 | -112.08 | -33.16 ± 10.13 | +2.19 | -23.03 |

### FeF3, a competing phase

Within 0.02 Å its space group is R-3c, and its cell of 8 atoms has these vectors in Å, which fix x, y and z: a₁ = (-4.9453, 0.0000, 0.0000); a₂ = (2.4726, -4.2827, 0.0000); a₃ = (2.4726, 1.4276, 4.4927). Each atom's number in VASP's tables for this cell (a supercell has its own), its site and its fractional coordinates are:

```
  1 F1    0.50000 0.11465 0.25000
  2 F1    0.86465 0.75000 0.25000
  3 F1    0.13535 0.38535 0.25000
  4 F1    0.50000 0.88535 0.75000
  5 F1    0.13535 0.25000 0.75000
  6 F1    0.86465 0.61465 0.75000
  7 Fe1   0.00000 0.00000 0.00000
  8 Fe1   0.00000 0.50000 0.50000
```

| Site | Atoms in the cell | Neighbours (within 1.2 times either atom's nearest, as they are or scaled by covalent radii, with no atom but hydrogen between; a cation among anions lists only those) |
| --- | --- | --- |
| F1 | 6 | 2 Fe at 1.94 Å |
| Fe1 | 2 | 6 F at 1.94 Å |

The main run is in r²SCAN, on a 6×6×5 mesh of k-points. Its settings, its last cycles and its gradients are:

```
ENCUT = 600
LASPH = True
EDIFF = 1.6e-06
ISMEAR = 0
SIGMA = 0.03
ISPIN = 2
METAGGA = R2SCAN
LEFG = True
LHYPERFINE = True
NGYROMAG = 1 1

       N       E                     dE             d eps       ncg     rms          rms(c)
DAV:  21    -0.705825961392E+02    0.27530E-05   -0.79941E-07  8360   0.291E-02    0.347E-03
DAV:  22    -0.705825937045E+02    0.24347E-05   -0.47895E-07  8360   0.434E-02    0.223E-03
DAV:  23    -0.705825928338E+02    0.87069E-06   -0.36849E-07  8360   0.221E-02
   1 F= -.70582593E+02 E0= -.70582593E+02  d E =-.177733E-34  mag=    10.0000

Electric field gradients (V/A^2)
---------------------------------------------------------------------
 ion       V_xx      V_yy      V_zz      V_xy      V_xz      V_yz
---------------------------------------------------------------------
   1      18.874   -17.623    -1.251    31.577   -67.755   -39.116
   2     -35.836    37.089    -1.253    -0.010     0.014    78.263
   3      18.875   -17.624    -1.251   -31.599    67.784   -39.115
   4      18.874   -17.623    -1.251    31.577   -67.755   -39.116
   5     -35.836    37.089    -1.253    -0.010     0.014    78.263
   6      18.875   -17.624    -1.251   -31.599    67.784   -39.115
   7       2.675     2.690    -5.365     0.008    -0.008    -0.008
   8       2.675     2.690    -5.365     0.007    -0.008    -0.008
```

For an error bar it is repeated in LAK, on a 6×6×5 mesh of k-points. Its settings, its last cycles and its gradients are:

```
ENCUT = 600
LASPH = True
EDIFF = 1.6e-06
ISMEAR = 0
SIGMA = 0.03
ISPIN = 2
METAGGA = LAK
LEFG = True
LHYPERFINE = True
NGYROMAG = 1 1

       N       E                     dE             d eps       ncg     rms          rms(c)
DAV:  25    -0.273384624001E+02    0.28948E-05   -0.38709E-07  8344   0.203E-02    0.419E-03
DAV:  26    -0.273384662379E+02   -0.38378E-05   -0.29008E-07  8296   0.184E-02    0.135E-03
DAV:  27    -0.273384649417E+02    0.12962E-05   -0.17402E-07  8296   0.160E-02
   1 F= -.27338465E+02 E0= -.27338465E+02  d E =-.147964E-26  mag=    10.0000

Electric field gradients (V/A^2)
---------------------------------------------------------------------
 ion       V_xx      V_yy      V_zz      V_xy      V_xz      V_yz
---------------------------------------------------------------------
   1      17.539   -16.572    -0.967    29.515   -63.538   -36.682
   2     -33.596    34.566    -0.969    -0.008     0.011    73.387
   3      17.540   -16.572    -0.968   -29.533    63.560   -36.681
   4      17.539   -16.572    -0.967    29.515   -63.538   -36.682
   5     -33.596    34.566    -0.969    -0.008     0.011    73.387
   6      17.540   -16.572    -0.968   -29.533    63.560   -36.681
   7       1.678     1.691    -3.369     0.007    -0.007    -0.007
   8       1.678     1.691    -3.369     0.006    -0.007    -0.007
```

In r²SCAN, every nucleus was given a gyromagnetic ratio of 1 MHz/T, so a coupling in MHz, times half of the cell's moment of 10.000 μB, is a field in tesla.

```
Fermi contact (isotropic) hyperfine coupling parameter (MHz)
 -------------------------------------------------------------
  ion      A_pw      A_1PS     A_1AE     A_1c      A_tot
 -------------------------------------------------------------
   1       0.857     0.856     2.923    -0.661     2.924
   2       0.857     0.856     2.923    -0.661     2.924
   3       0.857     0.856     2.923    -0.661     2.924
   4       0.857     0.856     2.923    -0.661     2.924
   5       0.857     0.856     2.923    -0.661     2.924
   6       0.857     0.856     2.923    -0.661     2.924
   7      13.507    13.500    16.171   -22.931    16.178
   8      13.507    13.500    16.171   -22.931    16.178

Dipolar hyperfine coupling parameters (MHz)
 ---------------------------------------------------------------------
  ion      A_xx      A_yy      A_zz      A_xy      A_xz      A_yz
 ---------------------------------------------------------------------
   1       0.134    -0.126    -0.008     0.226    -0.484    -0.279
   2      -0.257     0.265    -0.008     0.000    -0.000     0.559
   3       0.134    -0.126    -0.008    -0.226     0.484    -0.279
   4       0.134    -0.126    -0.008     0.226    -0.484    -0.279
   5      -0.257     0.265    -0.008     0.000    -0.000     0.559
   6       0.134    -0.126    -0.008    -0.226     0.484    -0.279
   7       0.008     0.008    -0.017     0.000    -0.000    -0.000
   8       0.008     0.008    -0.017     0.000    -0.000    -0.000
```

In LAK, every nucleus was given a gyromagnetic ratio of 1 MHz/T, so a coupling in MHz, times half of the cell's moment of 10.000 μB, is a field in tesla.

```
Fermi contact (isotropic) hyperfine coupling parameter (MHz)
 -------------------------------------------------------------
  ion      A_pw      A_1PS     A_1AE     A_1c      A_tot
 -------------------------------------------------------------
   1       0.871     0.870     3.164    -0.661     3.165
   2       0.871     0.870     3.164    -0.661     3.165
   3       0.871     0.870     3.164    -0.661     3.165
   4       0.871     0.870     3.164    -0.661     3.165
   5       0.871     0.870     3.164    -0.661     3.165
   6       0.871     0.870     3.164    -0.661     3.165
   7      13.744    13.726    18.386   -23.230    18.405
   8      13.744    13.726    18.386   -23.230    18.405

Dipolar hyperfine coupling parameters (MHz)
 ---------------------------------------------------------------------
  ion      A_xx      A_yy      A_zz      A_xy      A_xz      A_yz
 ---------------------------------------------------------------------
   1       0.138    -0.132    -0.006     0.234    -0.504    -0.291
   2      -0.267     0.273    -0.006     0.000    -0.000     0.582
   3       0.138    -0.132    -0.006    -0.234     0.504    -0.291
   4       0.138    -0.132    -0.006     0.234    -0.504    -0.291
   5      -0.267     0.273    -0.006     0.000    -0.000     0.582
   6       0.138    -0.132    -0.006    -0.234     0.504    -0.291
   7       0.003     0.003    -0.005     0.000    -0.000    -0.000
   8       0.003     0.003    -0.005     0.000    -0.000    -0.000
```

At F1, atom 1 of the table, the tensor's principal values are -35.85, -62.64 and 98.49 V/Å². As 1 V/Å² is 10²⁰ V/m², Vzz = 9.849×10²¹ V/m², and η = |-3.585 − (-6.264)|/9.849 = 0.27. At Fe1 the Mössbauer line splits by (e|QVzz|/2)√(1 + η²/3) c/Eγ = (160×10⁻³¹ × 0.537×10²¹/2) × 1.000 × c/(14.41×10³) = 0.09 mm/s.

| Site | Atoms | Vzz (10²¹ V/m²) | η |
| --- | --- | --- | --- |
| F1 | 6 | +9.849 ± 0.619 | 0.27 ± <0.01 |
| Fe1 | 2 | -0.537 ± 0.200 | 0.00 ± <0.01 |

| Site | Nucleus | Quadrupole splitting (mm/s) |
| --- | --- | --- |
| Fe1 | ⁵⁷Fe | 0.09 ± 0.03 |

A contact field is the valence coupling A_tot and the core's A_1c together. The table's values are r²SCAN's, but for its last column. At Fe1 the field is (16.178 + (-22.931)) × 5.000 = -33.77 T. A negative field opposes the cell's net magnetic moment. Moments are those inside a sphere round each atom.

| Site | Moment (μB) | Valence part (T) | Core part (T) | Contact field (T) | Largest dipolar part (T) | Contact field in LAK (T) |
| --- | --- | --- | --- | --- | --- | --- |
| F1 | +0.193 | +14.62 | -3.31 | +11.32 ± 1.20 | +3.52 | +12.52 |
| Fe1 | +4.072 | +80.89 | -114.66 | -33.77 ± 9.64 | -0.09 | -24.12 |

### PdO, a competing phase

Within 0.02 Å its space group is P42/mmc, and its cell of 4 atoms has these vectors in Å, which fix x, y and z: a₁ = (3.0405, 0.0000, 0.0000); a₂ = (0.0000, 3.0405, 0.0000); a₃ = (0.0000, 0.0000, 5.3553). Each atom's number in VASP's tables for this cell (a supercell has its own), its site and its fractional coordinates are:

```
  1 O1    0.00000 0.00000 0.75000
  2 O1    0.00000 0.00000 0.25000
  3 Pd1   0.50000 0.00000 0.50000
  4 Pd1   0.00000 0.50000 0.00000
```

| Site | Atoms in the cell | Neighbours (within 1.2 times either atom's nearest, as they are or scaled by covalent radii, with no atom but hydrogen between; a cation among anions lists only those) |
| --- | --- | --- |
| O1 | 2 | 4 Pd at 2.03 Å |
| Pd1 | 2 | 4 O at 2.03 Å |

The main run is in r²SCAN, on a 14×14×8 mesh of k-points. Its settings, its last cycles and its gradients are:

```
ENCUT = 600
LASPH = True
EDIFF = 8e-07
ISMEAR = 0
SIGMA = 0.1
METAGGA = R2SCAN
LEFG = True

       N       E                     dE             d eps       ncg     rms          rms(c)
DAV:   6    -0.573968302768E+02    0.86745E-05   -0.71861E-05 17996   0.170E-01    0.197E-02
DAV:   7    -0.573968319482E+02   -0.16713E-05   -0.58447E-06 16073   0.367E-02    0.746E-03
DAV:   8    -0.573968321752E+02   -0.22705E-06   -0.33351E-07  9080   0.121E-02
   1 F= -.57396832E+02 E0= -.57395083E+02  d E =-.349877E-02

Electric field gradients (V/A^2)
---------------------------------------------------------------------
 ion       V_xx      V_yy      V_zz      V_xy      V_xz      V_yz
---------------------------------------------------------------------
   1     -10.564   -10.564    21.127     0.000     0.000     0.000
   2     -10.564   -10.564    21.127    -0.000     0.000     0.000
   3      23.085   -89.943    66.859     0.000     0.000    -0.000
   4     -89.943    23.085    66.859     0.000     0.000     0.000
```

For an error bar it is repeated in LAK, on a 14×14×8 mesh of k-points. Its settings, its last cycles and its gradients are:

```
ENCUT = 600
LASPH = True
EDIFF = 8e-07
ISMEAR = 0
SIGMA = 0.1
METAGGA = LAK
LEFG = True

       N       E                     dE             d eps       ncg     rms          rms(c)
DAV:   8     0.392775952305E+02   -0.33430E-05   -0.15006E-06 10381   0.278E-02    0.526E-03
DAV:   9     0.392775914253E+02   -0.38052E-05   -0.84971E-07  9075   0.189E-02    0.183E-03
DAV:  10     0.392775918395E+02    0.41412E-06   -0.55284E-07  8702   0.126E-02
   1 F= 0.39277592E+02 E0= 0.39278960E+02  d E =-.273622E-02

Electric field gradients (V/A^2)
---------------------------------------------------------------------
 ion       V_xx      V_yy      V_zz      V_xy      V_xz      V_yz
---------------------------------------------------------------------
   1     -10.059   -10.059    20.119     0.000    -0.000    -0.000
   2     -10.059   -10.059    20.119     0.000     0.000    -0.000
   3      26.316   -99.620    73.304    -0.000    -0.000    -0.000
   4     -99.620    26.316    73.304     0.000    -0.000     0.000
```

At O1, atom 1 of the table, the tensor's principal values are -10.56, -10.56 and 21.13 V/Å². As 1 V/Å² is 10²⁰ V/m², Vzz = 2.113×10²¹ V/m², and η = |-1.056 − (-1.056)|/2.113 = 0.00. Its coupling is C_Q = eQVzz/h = 0.02418 × (-25.6) × (2.113) = -1.308 MHz.

| Site | Atoms | Vzz (10²¹ V/m²) | η |
| --- | --- | --- | --- |
| O1 | 2 | +2.113 ± 0.101 | 0.00 ± <0.01 |

| Site | Nucleus | C_Q (MHz) | Lines with no applied or hyperfine field (MHz) |
| --- | --- | --- | --- |
| O1 | ¹⁷O | -1.31 ± 0.06 | 0.20, 0.39 |

### Pd, a competing phase

Within 0.02 Å its space group is Fm-3m, and its cell of 1 atom has these vectors in Å, which fix x, y and z: a₁ = (0.0000, 1.9456, 1.9456); a₂ = (1.9456, 0.0000, 1.9456); a₃ = (1.9456, 1.9456, 0.0000). Each atom's number in VASP's tables for this cell (a supercell has its own), its site and its fractional coordinates are:

```
  1 Pd1   0.00000 0.00000 0.00000
```

| Site | Atoms in the cell | Neighbours (within 1.2 times either atom's nearest, as they are or scaled by covalent radii, with no atom but hydrogen between; a cation among anions lists only those) |
| --- | --- | --- |
| Pd1 | 1 | 12 Pd at 2.75 Å |

The main run is in r²SCAN, on a 18×18×18 mesh of k-points. Its settings, its last cycles and its gradients are:

```
ENCUT = 600
LASPH = True
EDIFF = 2e-07
ISMEAR = 0
SIGMA = 0.1
METAGGA = R2SCAN
LEFG = True

       N       E                     dE             d eps       ncg     rms          rms(c)
DAV:   6    -0.214813105459E+02   -0.22894E-05   -0.49931E-06  9096   0.268E-02    0.117E-02
DAV:   7    -0.214813102187E+02    0.32724E-06   -0.66271E-08  6224   0.448E-03    0.668E-03
DAV:   8    -0.214813102749E+02   -0.56218E-07   -0.38362E-08  5000   0.303E-03
   1 F= -.21481310E+02 E0= -.21475932E+02  d E =-.107556E-01

Electric field gradients (V/A^2)
---------------------------------------------------------------------
 ion       V_xx      V_yy      V_zz      V_xy      V_xz      V_yz
---------------------------------------------------------------------
   1      -0.000    -0.000     0.000     0.002     0.002     0.002
```

For an error bar it is repeated in LAK, on a 18×18×18 mesh of k-points. Its settings, its last cycles and its gradients are:

```
ENCUT = 600
LASPH = True
EDIFF = 2e-07
ISMEAR = 0
SIGMA = 0.1
METAGGA = LAK
LEFG = True

       N       E                     dE             d eps       ncg     rms          rms(c)
DAV:   8     0.259166205232E+02    0.79040E-06   -0.56199E-07  7888   0.931E-03    0.901E-04
DAV:   9     0.259166208730E+02    0.34976E-06   -0.14118E-07  5944   0.423E-03    0.937E-04
DAV:  10     0.259166208895E+02    0.16537E-07   -0.16606E-08  4016   0.290E-03
   1 F= 0.25916621E+02 E0= 0.25921881E+02  d E =-.105206E-01

Electric field gradients (V/A^2)
---------------------------------------------------------------------
 ion       V_xx      V_yy      V_zz      V_xy      V_xz      V_yz
---------------------------------------------------------------------
   1      -0.000    -0.000     0.000     0.002     0.002     0.002
```

Every gradient is under 0.005×10²¹ V/m², which is the numerical noise.

| Site | Atoms | Vzz (10²¹ V/m²) | η |
| --- | --- | --- | --- |

### FeOF, a competing phase

Within 0.02 Å its space group is P42/m, and its cell of 12 atoms has these vectors in Å, which fix x, y and z: a₁ = (0.0000, 0.0000, 3.0565); a₂ = (6.5578, 0.0000, 0.0000); a₃ = (0.0000, 6.5578, 0.0000). Each atom's number in VASP's tables for this cell (a supercell has its own), its site and its fractional coordinates are:

```
  1 O1    0.50000 0.45215 0.23684
  2 O1    0.00000 0.23684 0.54785
  3 O1    0.00000 0.76316 0.45215
  4 O1    0.50000 0.54785 0.76316
  5 F1    0.50000 0.94337 0.76638
  6 F1    0.00000 0.76638 0.05663
  7 F1    0.00000 0.23362 0.94337
  8 F1    0.50000 0.05663 0.23362
  9 Fe1   0.50000 0.74458 0.27701
 10 Fe1   0.50000 0.25542 0.72299
 11 Fe1   0.00000 0.72299 0.74458
 12 Fe1   0.00000 0.27701 0.25542
```

| Site | Atoms in the cell | Neighbours (within 1.2 times either atom's nearest, as they are or scaled by covalent radii, with no atom but hydrogen between; a cation among anions lists only those) |
| --- | --- | --- |
| O1 | 4 | 3 Fe at 1.92–1.94 Å |
| F1 | 4 | 3 Fe at 2.07–2.11 Å |
| Fe1 | 4 | 3 O at 1.92–1.94 Å; 3 F at 2.07–2.11 Å |

The main run is in r²SCAN, on a 8×4×4 mesh of k-points. Its settings, its last cycles and its gradients are:

```
ENCUT = 600
LASPH = True
EDIFF = 2.4e-06
ISMEAR = 0
SIGMA = 0.03
ISPIN = 2
METAGGA = R2SCAN
LEFG = True
LHYPERFINE = True
NGYROMAG = 1 1 1

       N       E                     dE             d eps       ncg     rms          rms(c)
DAV:  20    -0.123277148313E+03    0.17020E-04   -0.34384E-06  7504   0.597E-02    0.389E-03
DAV:  21    -0.123277136116E+03    0.12197E-04   -0.19189E-06  6952   0.483E-02    0.219E-03
DAV:  22    -0.123277137927E+03   -0.18110E-05   -0.13792E-06  6960   0.391E-02
   1 F= -.12327714E+03 E0= -.12327714E+03  d E =-.481445E-62  mag=    20.0000

Electric field gradients (V/A^2)
---------------------------------------------------------------------
 ion       V_xx      V_yy      V_zz      V_xy      V_xz      V_yz
---------------------------------------------------------------------
   1      21.676   -31.663     9.988     0.566    -0.000    -0.000
   2     -31.663    21.676     9.988    -0.566     0.000    -0.000
   3     -31.663    21.676     9.988    -0.566    -0.000     0.000
   4      21.676   -31.663     9.988     0.566    -0.000     0.000
   5      61.061   -80.059    18.998    -3.573    -0.000    -0.000
   6     -80.059    61.061    18.998     3.573     0.000    -0.000
   7     -80.059    61.061    18.998     3.573     0.000    -0.000
   8      61.061   -80.059    18.998    -3.573     0.000    -0.000
   9      -9.399    36.830   -27.431   -22.307    -0.000    -0.000
  10      -9.399    36.830   -27.431   -22.307    -0.000    -0.000
  11      36.830    -9.399   -27.431    22.307     0.000    -0.000
  12      36.830    -9.399   -27.431    22.307     0.000    -0.000
```

For an error bar it is repeated in LAK, on a 8×4×4 mesh of k-points. Its settings, its last cycles and its gradients are:

```
ENCUT = 600
LASPH = True
EDIFF = 2.4e-06
ISMEAR = 0
SIGMA = 0.03
ISPIN = 2
METAGGA = LAK
LEFG = True
LHYPERFINE = True
NGYROMAG = 1 1 1

       N       E                     dE             d eps       ncg     rms          rms(c)
DAV:  22    -0.448167151631E+02    0.48845E-04   -0.93068E-06  8856   0.101E-01    0.320E-03
DAV:  23    -0.448167094256E+02    0.57375E-05   -0.17358E-06  6912   0.507E-02    0.169E-03
DAV:  24    -0.448167090919E+02    0.33379E-06   -0.17740E-06  6888   0.361E-02
   1 F= -.44816709E+02 E0= -.44816709E+02  d E =-.922740E-83  mag=    20.0000

Electric field gradients (V/A^2)
---------------------------------------------------------------------
 ion       V_xx      V_yy      V_zz      V_xy      V_xz      V_yz
---------------------------------------------------------------------
   1      20.604   -30.877    10.273     0.740    -0.000    -0.000
   2     -30.877    20.604    10.273    -0.740    -0.000    -0.000
   3     -30.877    20.604    10.273    -0.740     0.000    -0.000
   4      20.604   -30.877    10.273     0.740    -0.000     0.000
   5      56.199   -75.462    19.262    -3.292    -0.000    -0.000
   6     -75.462    56.199    19.262     3.292     0.000    -0.000
   7     -75.462    56.199    19.262     3.292    -0.000     0.000
   8      56.199   -75.462    19.262    -3.292     0.000    -0.000
   9     -13.309    35.385   -22.076   -22.381     0.000    -0.000
  10     -13.309    35.385   -22.076   -22.381    -0.000    -0.000
  11      35.385   -13.309   -22.076    22.381     0.000    -0.000
  12      35.385   -13.309   -22.076    22.381     0.000    -0.000
```

In r²SCAN, every nucleus was given a gyromagnetic ratio of 1 MHz/T, so a coupling in MHz, times half of the cell's moment of 20.000 μB, is a field in tesla.

```
Fermi contact (isotropic) hyperfine coupling parameter (MHz)
 -------------------------------------------------------------
  ion      A_pw      A_1PS     A_1AE     A_1c      A_tot
 -------------------------------------------------------------
   1       0.722     0.721     2.754    -0.632     2.754
   2       0.722     0.721     2.754    -0.632     2.754
   3       0.722     0.721     2.754    -0.632     2.754
   4       0.722     0.721     2.754    -0.632     2.754
   5       0.346     0.346     1.510    -0.248     1.510
   6       0.346     0.346     1.510    -0.248     1.510
   7       0.346     0.346     1.510    -0.248     1.510
   8       0.346     0.346     1.510    -0.248     1.510
   9       6.502     6.498     8.354   -11.013     8.357
  10       6.502     6.498     8.354   -11.013     8.357
  11       6.502     6.498     8.354   -11.013     8.357
  12       6.502     6.498     8.354   -11.013     8.357

Dipolar hyperfine coupling parameters (MHz)
 ---------------------------------------------------------------------
  ion      A_xx      A_yy      A_zz      A_xy      A_xz      A_yz
 ---------------------------------------------------------------------
   1       0.022    -0.004    -0.018    -0.012     0.000    -0.000
   2      -0.004     0.022    -0.018     0.012    -0.000    -0.000
   3      -0.004     0.022    -0.018     0.012    -0.000    -0.000
   4       0.022    -0.004    -0.018    -0.012     0.000    -0.000
   5       0.279    -0.290     0.012    -0.010     0.000    -0.000
   6      -0.290     0.279     0.012     0.010     0.000    -0.000
   7      -0.290     0.279     0.012     0.010     0.000    -0.000
   8       0.279    -0.290     0.012    -0.010     0.000    -0.000
   9      -0.074    -0.056     0.130     0.043     0.000     0.000
  10      -0.074    -0.056     0.130     0.043     0.000     0.000
  11      -0.056    -0.074     0.130    -0.043     0.000     0.000
  12      -0.056    -0.074     0.130    -0.043     0.000     0.000
```

In LAK, every nucleus was given a gyromagnetic ratio of 1 MHz/T, so a coupling in MHz, times half of the cell's moment of 20.000 μB, is a field in tesla.

```
Fermi contact (isotropic) hyperfine coupling parameter (MHz)
 -------------------------------------------------------------
  ion      A_pw      A_1PS     A_1AE     A_1c      A_tot
 -------------------------------------------------------------
   1       0.729     0.728     3.034    -0.625     3.036
   2       0.729     0.728     3.034    -0.625     3.036
   3       0.729     0.728     3.034    -0.625     3.036
   4       0.729     0.728     3.034    -0.625     3.036
   5       0.361     0.361     1.612    -0.256     1.613
   6       0.361     0.361     1.612    -0.256     1.613
   7       0.361     0.361     1.612    -0.256     1.613
   8       0.361     0.361     1.612    -0.256     1.613
   9       6.641     6.630     9.551   -11.186     9.561
  10       6.641     6.630     9.551   -11.186     9.561
  11       6.641     6.630     9.551   -11.186     9.561
  12       6.641     6.630     9.551   -11.186     9.561

Dipolar hyperfine coupling parameters (MHz)
 ---------------------------------------------------------------------
  ion      A_xx      A_yy      A_zz      A_xy      A_xz      A_yz
 ---------------------------------------------------------------------
   1       0.037    -0.039     0.001    -0.008     0.000    -0.000
   2      -0.039     0.037     0.001     0.008    -0.000    -0.000
   3      -0.039     0.037     0.001     0.008    -0.000    -0.000
   4       0.037    -0.039     0.001    -0.008     0.000    -0.000
   5       0.281    -0.303     0.022    -0.011     0.000    -0.000
   6      -0.303     0.281     0.022     0.011     0.000    -0.000
   7      -0.303     0.281     0.022     0.011     0.000    -0.000
   8       0.281    -0.303     0.022    -0.011     0.000    -0.000
   9      -0.077    -0.042     0.119     0.035     0.000     0.000
  10      -0.077    -0.042     0.119     0.035     0.000     0.000
  11      -0.042    -0.077     0.119    -0.035     0.000     0.000
  12      -0.042    -0.077     0.119    -0.035     0.000     0.000
```

At O1, atom 1 of the table, the tensor's principal values are 9.99, 21.68 and -31.67 V/Å². As 1 V/Å² is 10²⁰ V/m², Vzz = -3.167×10²¹ V/m², and η = |0.999 − (2.168)|/3.167 = 0.37. Its coupling is C_Q = eQVzz/h = 0.02418 × (-25.6) × (-3.167) = 1.960 MHz. At Fe1 the Mössbauer line splits by (e|QVzz|/2)√(1 + η²/3) c/Eγ = (160×10⁻³¹ × 4.584×10²¹/2) × 1.006 × c/(14.41×10³) = 0.77 mm/s.

| Site | Atoms | Vzz (10²¹ V/m²) | η |
| --- | --- | --- | --- |
| O1 | 4 | -3.167 ± 0.078 | 0.37 ± 0.03 |
| F1 | 4 | -8.015 ± 0.461 | 0.53 ± 0.04 |
| Fe1 | 4 | +4.584 ± 0.173 | 0.20 ± 0.20 |

| Site | Nucleus | C_Q (MHz) | Lines with no applied or hyperfine field (MHz) |
| --- | --- | --- | --- |
| O1 | ¹⁷O | +1.96 ± 0.05 | 0.33, 0.57 |

| Site | Nucleus | Quadrupole splitting (mm/s) |
| --- | --- | --- |
| Fe1 | ⁵⁷Fe | 0.77 ± 0.03 |

A contact field is the valence coupling A_tot and the core's A_1c together. The table's values are r²SCAN's, but for its last column. At Fe1 the field is (8.357 + (-11.013)) × 10.000 = -26.56 T. A negative field opposes the cell's net magnetic moment. Moments are those inside a sphere round each atom.

| Site | Moment (μB) | Valence part (T) | Core part (T) | Contact field (T) | Largest dipolar part (T) | Contact field in LAK (T) |
| --- | --- | --- | --- | --- | --- | --- |
| O1 | +0.486 | +27.54 | -6.32 | +21.22 ± 2.89 | +0.27 | +24.11 |
| F1 | +0.150 | +15.10 | -2.48 | +12.62 ± 0.95 | -2.90 | +13.57 |
| Fe1 | +3.921 | +83.57 | -110.13 | -26.56 ± 10.31 | +1.30 | -16.25 |

### Mössbauer parameters from our DFT code

A Mössbauer spectrum senses three things at a nucleus. The electrons' density there moves the centre of the lines, which is the isomer shift. An electric field gradient splits them through the nucleus's quadrupole moment, and a magnetic field splits them through its magnetic moment.

The VASP runs don't give the electrons' total density at a nucleus, so a second plane-wave program, our DFT code, was given the same cell and atomic positions for S1, FeF3 and FeOF. It was set to use r²SCAN and HSE06, a cutoff of 500 eV, Gaussian smearing and no spin–orbit coupling, with the atoms held still. Its PAW datasets are its own defaults, not VASP's. It was given no Hubbard U. Spins in S1, FeF3 and FeOF were collinear and started from the same moments as in VASP's runs for the field gradients. HSE06 wasn't run for S1, as this study leaves it out for a phase that is taken as a metal and has more than 12 atoms in its cell.

Our DFT code returns values at every nucleus. Those at Fe, which this study treats as a Mössbauer element, are listed below, rounded and with the atoms numbered as in VASP's tables. The column 'density' is the electrons' density at the nucleus in e/Å³. The column 'spin' is the density of spin-up minus spin-down electrons there, inner shells included, in the same unit, and 'moment' is the atom's spin moment in μB. The last six columns are the Cartesian components of the electric field gradient in 10²¹ V/m².

```
S1, r²SCAN, 7×7×1 k-points, smearing of 0.1 eV
warnings on these values: symmetry_narrowed_by_mesh, gradients_without_spin_orbit, stability_check_not_made
atom site       density      spin  moment       xx       yy       zz       xy       xz       yz
  33 Fe1     100463.138   -3.3613   3.777   -0.293    2.546   -2.253    0.012    1.409   -1.224
  34 Fe1     100463.138   -3.3613   3.777   -0.293    2.546   -2.253    0.012    1.409   -1.224
  35 Fe1     100463.138   -3.3613   3.777   -0.293    2.546   -2.253   -0.016    1.409    1.226
  36 Fe1     100463.138   -3.3613   3.777   -0.293    2.546   -2.253   -0.016    1.409    1.226
  37 Fe2     100462.746   -3.4299   3.987   -1.424    0.716    0.708    0.620   -1.560    0.946
  38 Fe3     100462.722   -3.4467   3.998   -1.655    1.294    0.361    1.851   -1.690   -0.928
  39 Fe2     100462.746   -3.4299   3.987   -1.426    0.717    0.708   -0.621   -1.559   -0.943
  40 Fe2     100462.746   -3.4299   3.987   -1.424    0.716    0.708    0.620   -1.560    0.946
  41 Fe3     100462.723   -3.4467   3.998   -1.656    1.296    0.361   -1.850   -1.691    0.934
  42 Fe2     100462.746   -3.4299   3.987   -1.426    0.717    0.708   -0.621   -1.559   -0.943
```

```
FeF3, r²SCAN, 5×5×4 k-points, smearing of 0.03 eV
warnings on these values: symmetry_narrowed_by_mesh, stability_check_not_made
atom site       density      spin  moment       xx       yy       zz       xy       xz       yz
   7 Fe1     100464.961   -3.6260   4.069    0.311    0.311   -0.622    0.000    0.000    0.000
   8 Fe1     100464.961   -3.6260   4.069    0.311    0.311   -0.622    0.000    0.000    0.000

FeF3, HSE06, 5×5×4 k-points, smearing of 0.03 eV
warnings on these values: symmetry_narrowed_by_mesh, stability_check_not_made
atom site       density      spin  moment       xx       yy       zz       xy       xz       yz
   7 Fe1     100458.949   -6.1795   4.160    0.294    0.294   -0.588    0.000    0.000    0.000
   8 Fe1     100458.949   -6.1795   4.160    0.294    0.294   -0.588    0.000    0.000    0.000
```

```
FeOF, r²SCAN, 6×3×3 k-points, smearing of 0.03 eV
warnings on these values: stability_check_not_made
atom site       density      spin  moment       xx       yy       zz       xy       xz       yz
   9 Fe1     100466.822   -2.7364   3.919   -0.939    3.913   -2.974   -2.261    0.000    0.000
  10 Fe1     100466.822   -2.7364   3.919   -0.939    3.913   -2.974   -2.261    0.000    0.000
  11 Fe1     100466.822   -2.7364   3.919    3.913   -0.939   -2.974    2.261    0.000    0.000
  12 Fe1     100466.822   -2.7364   3.919    3.913   -0.939   -2.974    2.261    0.000    0.000

FeOF, HSE06, 6×3×3 k-points, smearing of 0.03 eV
warnings on these values: stability_check_not_made
atom site       density      spin  moment       xx       yy       zz       xy       xz       yz
   9 Fe1     100461.145   -5.3147   4.018   -0.738    4.089   -3.352   -2.367    0.000    0.000
  10 Fe1     100461.145   -5.3147   4.018   -0.738    4.089   -3.352   -2.367    0.000    0.000
  11 Fe1     100461.145   -5.3147   4.018    4.089   -0.738   -3.352    2.367    0.000    0.000
  12 Fe1     100461.145   -5.3147   4.018    4.089   -0.738   -3.352    2.367    0.000    0.000
```

The warning gradients_without_spin_orbit means that spin–orbit coupling, which was left out, can change the field gradients at and near heavy atoms. The warning stability_check_not_made means that the run didn't test whether a lower electronic state lies close to the one that it found. The warning symmetry_narrowed_by_mesh means that the k-mesh has less symmetry than the crystal and the electrons take the mesh's, so like atoms can differ and a gradient can gain parts that the crystal's symmetry forbids.

Where a site has several atoms, its value is their mean. Where r²SCAN gives a and HSE06 gives b, the result is (a + b)/2 ± |a − b|/2. That ± shows how much the choice of functional matters. It leaves out any error that both runs share, such as from the structure or from the atoms' vibrations. A value that rests on one functional names it and has no ±, which doesn't make it more certain.

The isomer shift between two sites of one isotope is δ = α Δρ, where Δρ is the difference between the electrons' densities at their nuclei. The factor α depends on how the nucleus's size changes when it is excited, and can have either sign. These runs don't give α, so no shift is stated in mm/s, and whether a spectrometer would resolve two sites is left open. The ratios between one element's differences in density are still those between its differences in isomer shift. A measured line also moves with the atoms' vibrations (the second-order Doppler shift), which isn't included.

Nearly all of the density at a nucleus comes from the innermost shells, which bonding hardly changes, and its total depends on the functional. So a difference is only taken within one functional, from a calculated site that serves as the element's zero. The zero for Fe is Fe1 of FeF3. There r²SCAN's total minus HSE06's is 100464.961 − 100458.949 = +6.012 e/Å³.

| Phase | Site | Atoms | r²SCAN | HSE06 | Density difference Δρ (e/Å³) |
| --- | --- | --- | --- | --- | --- |
| S1 | Fe1 | 4 | 100463.138 − 100464.961 = -1.823 | none | -1.82 (r²SCAN) |
| S1 | Fe2 | 4 | 100462.746 − 100464.961 = -2.215 | none | -2.21 (r²SCAN) |
| S1 | Fe3 | 2 | 100462.723 − 100464.961 = -2.238 | none | -2.24 (r²SCAN) |
| FeF3 | Fe1 | 2 | 100464.961 − 100464.961 = +0.000 | 100458.949 − 100458.949 = +0.000 | 0 (by definition) |
| FeOF | Fe1 | 4 | 100466.822 − 100464.961 = +1.861 | 100461.145 − 100458.949 = +2.196 | +2.03 ± 0.17 |

Among the sites of Fe in S1, Fe1 and Fe3 lie farthest apart in density, and so in isomer shift. Their difference is 100463.138 − 100462.723 = +0.415 e/Å³ in r²SCAN. Between S1 and a competing phase, the two sites of Fe in the table that an isomer shift would separate least are Fe1 of S1 and Fe1 of FeF3. Their difference is 100463.138 − 100464.961 = -1.823 e/Å³ in r²SCAN.

The field gradient sets the quadrupole splitting, and our DFT code's is a second program's value to set beside VASP's. Each atom's tensor above is diagonalised by itself, and the site's eigenvalues are named so that |Vzz| ≥ |Vyy| ≥ |Vxx|. The asymmetry is η = (Vxx − Vyy)/Vzz. The eigenvalues are in 10²¹ V/m².

| Phase | Site | Functional | Vxx | Vyy | Vzz | η |
| --- | --- | --- | --- | --- | --- | --- |
| S1 | Fe1 | r²SCAN | +0.324 | +2.876 | -3.200 | (0.324 − 2.876)/(-3.200) = 0.798 |
| S1 | Fe2 | r²SCAN | +0.694 | +1.860 | -2.554 | (0.694 − 1.860)/(-2.554) = 0.457 |
| S1 | Fe3 | r²SCAN | -0.165 | -2.984 | +3.149 | (-0.165 − (-2.984))/3.149 = 0.895 |
| FeF3 | Fe1 | r²SCAN | +0.311 | +0.311 | -0.622 | (0.311 − 0.311)/(-0.622) = 0.000 |
| FeF3 | Fe1 | HSE06 | +0.294 | +0.294 | -0.588 | (0.294 − 0.294)/(-0.588) = 0.000 |
| FeOF | Fe1 | r²SCAN | -1.829 | -2.974 | +4.803 | (-1.829 − (-2.974))/4.803 = 0.238 |
| FeOF | Fe1 | HSE06 | -1.705 | -3.352 | +5.056 | (-1.705 − (-3.352))/5.056 = 0.326 |

Fe1 of FeF3 lies on an axis of threefold or higher symmetry, so its η is 0. A run can give another value only because its k-mesh lacks that axis.

Taken together, the runs give these gradients.

| Phase | Site | Atoms | Vzz (10²¹ V/m²) | η |
| --- | --- | --- | --- | --- |
| S1 | Fe1 | 4 | -3.20 (r²SCAN) | 0.80 (r²SCAN) |
| S1 | Fe2 | 4 | -2.55 (r²SCAN) | 0.46 (r²SCAN) |
| S1 | Fe3 | 2 | +3.15 (r²SCAN) | 0.90 (r²SCAN) |
| FeF3 | Fe1 | 2 | -0.60 ± 0.02 | 0 (by symmetry) |
| FeOF | Fe1 | 4 | +4.93 ± 0.13 | 0.28 ± 0.04 |

A spin density s at the nucleus makes the Fermi contact field B = (2/3) μ₀ μB s, which splits the lines magnetically while the spins are ordered. With SciPy's physical constants, 1 e/Å³ gives (2/3) × 1.25664×10⁻⁶ T m/A × 9.27401×10⁻²⁴ A m² × 10³⁰ m⁻³ = 7.769 T. Where a site's atoms have moments of at least 0.5 μB in every run, s is multiplied by the sign of the atom's moment, so that a negative field opposes that moment.

| Phase | Site | Atoms | Cell's starting spins | r²SCAN | HSE06 | Contact field (T) |
| --- | --- | --- | --- | --- | --- | --- |
| S1 | Fe1 | 4 | parallel | 7.769 × (-3.3613) = -26.11 | none | -26.1 (r²SCAN) |
| S1 | Fe2 | 4 | parallel | 7.769 × (-3.4299) = -26.65 | none | -26.6 (r²SCAN) |
| S1 | Fe3 | 2 | parallel | 7.769 × (-3.4467) = -26.78 | none | -26.8 (r²SCAN) |
| FeF3 | Fe1 | 2 | parallel | 7.769 × (-3.6260) = -28.17 | 7.769 × (-6.1795) = -48.01 | -38.1 ± 9.9 |
| FeOF | Fe1 | 4 | parallel | 7.769 × (-2.7364) = -21.26 | 7.769 × (-5.3147) = -41.29 | -31.3 ± 10.0 |

This is only the contact part of the hyperfine field. A measured splitting also holds the orbital and dipolar parts, which aren't included here.

### Pictures

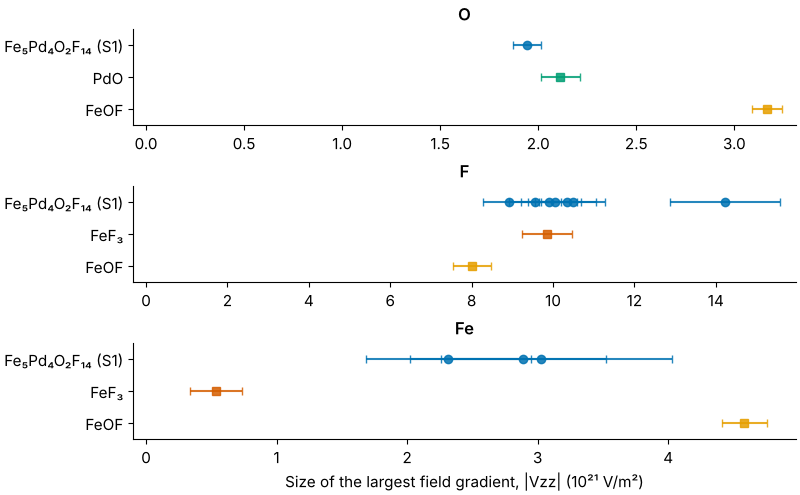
The size of the largest principal field gradient, |Vzz|, at each site of Fe5Pd4O2F14 (S1), as circles, and of its competing phases, as squares, in VASP's r²SCAN. A bar is the change to LAK. Each element has its own scale.

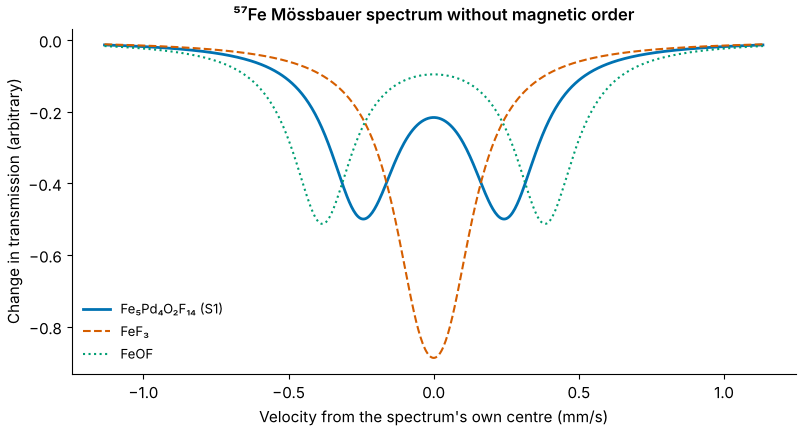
The ⁵⁷Fe Mössbauer spectrum of a powder with no static magnetic field, from VASP's gradients in r²SCAN. Lines are drawn 0.25 mm/s wide. Isomer shifts aren't drawn, so every site is centred on zero.

Each is the whole time from the start to the converged result. Like runs can differ several times over from one machine to another.

```
Our DFT code, r²SCAN, densities at the nuclei, Fe5Pd4O2F14 (S1), 50 atoms, 500 eV, 7×7×1 k-points: 4.5 min on 16 virtual CPU cores (Intel(R) Xeon(R) Processor)
Our DFT code, r²SCAN, densities at the nuclei, FeF3, 8 atoms, 500 eV, 5×5×4 k-points: 0.10 min on 16 virtual CPU cores (Intel(R) Xeon(R) Processor)
Our DFT code, HSE06, densities at the nuclei, FeF3, 8 atoms, 500 eV, 5×5×4 k-points: 1.7 min on 16 virtual CPU cores (Intel(R) Xeon(R) Processor @ 2.50GHz)
Our DFT code, r²SCAN, densities at the nuclei, FeOF, 12 atoms, 500 eV, 6×3×3 k-points: 0.15 min on 16 virtual CPU cores (Intel(R) Xeon(R) Processor @ 2.50GHz)
Our DFT code, HSE06, densities at the nuclei, FeOF, 12 atoms, 500 eV, 6×3×3 k-points: 0.55 min on 16 virtual CPU cores (Intel(R) Xeon(R) Processor)
```

Further known sources of error: the PAW files or their frozen cores.

## Core-level photoemission of Fe5Pd4O2F14, polymorph S1

A core electron's binding energy is the cost of taking it out, and has two parts. The first is the depth of its level in the ground state, which follows the electrostatic potential at the atom. The second is the energy that the other electrons gain as they screen the hole. The second's change between crystals can outweigh the first's, so both are calculated. What the hole adds to the depth is E(hole) − E(ground) + the level in that supercell + the images' correction, or in a metal less the Fermi level in place of that correction. Softer PAW files move the zero of all levels, so a supercell's level differs from that in the crystal's own cell.

The depths come from the crystal's own cell, in r²SCAN at a cutoff of 500 eV, on the structure that r²SCAN+rVV10 relaxed. They are repeated in LAK, a meta-GGA of another design, for an error bar. A level includes exchange and correlation, and feels the potential over its own shell, so its shifts differ from shell to shell, and from those of the electrostatic potential at the core. The holes are made one at a time in supercells, in the same functional at 450 eV with the atoms held, and with softer PAW files for the atoms that only screen. They are made on sites that are picked to differ in depth and in neighbours, and each other site takes the screening of the one that is most like it in both.

Every energy with a hole holds a constant of that atom's PAW file, so the sums below aren't binding energies, and only their differences between crystals or sites have meaning. Each crystal's energies are counted from its own valence top, or from its Fermi level if it has no gap. A spectrometer counts from the Fermi level, whose place in a gap depends on the sample, so a measurement would shift all of one insulator's lines together, and their spacings are the safer test. Spin–orbit partners, multiplets and satellites aren't calculated.

Polymorph S1 has the space group C2/c and 50 atoms in its cell. Taken as metals: Fe5Pd4O2F14, PdO, Pd.

Spins in S1 are parallel (ferromagnetic), as relaxed, which need not be the lowest order, though one or more runs here ended with 44.5 μB in the cell, where the relaxation had 47.4; in FeF3 are parallel (ferromagnetic), as relaxed, which need not be the lowest order; in FeOF are parallel (ferromagnetic), as relaxed, which need not be the lowest order. No phase here has a Hubbard U.

For reference, FeF3, PdO, Pd and FeOF are relaxed in the same way and put through the same calculation. They made up the lowest mixture of competing phases at 0 K in the learned potential of the structure search. DFT may favour another mixture, so a sample that split could hold other phases, with other spectra.

### Fe5Pd4O2F14, polymorph S1

Within 0.02 Å its space group is C2/c, and its cell of 50 atoms has these vectors in Å, which fix x, y and z: a₁ = (4.6202, -2.7719, 0.0000); a₂ = (4.6202, 2.7719, 0.0000); a₃ = (1.4416, 2.7719, 26.5645). Each atom's number in VASP's tables for this cell (a supercell has its own), its site and its fractional coordinates are:

(This output is printed above, under “Field gradients and hyperfine fields at the nuclei of Fe5Pd4O2F14, polymorph S1”.)

(This table is printed above, under “Field gradients and hyperfine fields at the nuclei of Fe5Pd4O2F14, polymorph S1”.)

The ground state in r²SCAN, on a 7×7×2 mesh, where the Fermi level is at 2.8408 eV. Its core levels, by atom, are:

```
       N       E                     dE             d eps       ncg     rms          rms(c)
DAV:  34    -0.535850605772E+03    0.18854E-05   -0.40543E-05 64140   0.133E-01
   1 F= -.53585061E+03 E0= -.53582015E+03  d E =-.609165E-01  mag=    47.4258

the core state eigenenergies are
   1-  1s   -517.7057
   2-  1s   -517.7057
   3-  1s   -517.7057
   4-  1s   -517.7057
   5-  1s   -667.2585
   6-  1s   -667.2401
   7-  1s   -667.2614
   8-  1s   -667.2827
   9-  1s   -667.2401
  10-  1s   -667.2827
  11-  1s   -667.4444
  12-  1s   -667.5044
  13-  1s   -667.2615
  14-  1s   -667.2401
  15-  1s   -667.2827
  16-  1s   -667.5044
  17-  1s   -667.5044
  18-  1s   -667.6022
  19-  1s   -667.4444
  20-  1s   -667.2585
  21-  1s   -667.2615
  22-  1s   -667.2614
  23-  1s   -667.2585
  24-  1s   -667.6023
  25-  1s   -667.2401
  26-  1s   -667.2585
  27-  1s   -667.5044
  28-  1s   -667.6023
  29-  1s   -667.4444
  30-  1s   -667.2827
  31-  1s   -667.6022
  32-  1s   -667.4444
  33-  1s  -7045.5413  2s   -829.5379  2p   -709.2075
  34-  1s  -7045.5413  2s   -829.5379  2p   -709.2075
  35-  1s  -7045.5413  2s   -829.5379  2p   -709.2074
  36-  1s  -7045.5413  2s   -829.5379  2p   -709.2074
  37-  1s  -7045.9481  2s   -829.9834  2p   -709.6487
  38-  1s  -7045.9502  2s   -829.9865  2p   -709.6518
  39-  1s  -7045.9481  2s   -829.9833  2p   -709.6486
  40-  1s  -7045.9481  2s   -829.9834  2p   -709.6487
  41-  1s  -7045.9501  2s   -829.9864  2p   -709.6516
  42-  1s  -7045.9481  2s   -829.9833  2p   -709.6486
  43-  1s -24265.3342  2s  -3563.0867  2p  -3199.9886  3s   -649.9768  3p   -529.3656
       3d   -337.7122
  44-  1s -24265.3342  2s  -3563.0867  2p  -3199.9886  3s   -649.9768  3p   -529.3656
       3d   -337.7122
  45-  1s -24265.3342  2s  -3563.0867  2p  -3199.9886  3s   -649.9768  3p   -529.3656
       3d   -337.7122
  46-  1s -24265.3342  2s  -3563.0867  2p  -3199.9886  3s   -649.9768  3p   -529.3656
       3d   -337.7122
  47-  1s -24265.0169  2s  -3562.7391  2p  -3199.6426  3s   -649.6285  3p   -529.0171
       3d   -337.3622
  48-  1s -24265.6492  2s  -3563.4041  2p  -3200.3064  3s   -650.2812  3p   -529.6700
       3d   -338.0180
  49-  1s -24265.0169  2s  -3562.7391  2p  -3199.6426  3s   -649.6285  3p   -529.0171
       3d   -337.3622
  50-  1s -24265.6492  2s  -3563.4041  2p  -3200.3064  3s   -650.2812  3p   -529.6700
       3d   -338.0180
```

The ground state in LAK, on a 7×7×2 mesh, where the Fermi level is at 3.2094 eV. Its core levels, by atom, are:

```
       N       E                     dE             d eps       ncg     rms          rms(c)
DAV:  44     0.598676392126E+02    0.76345E-05   -0.33064E-06 38985   0.256E-02
   1 F= 0.59867639E+02 E0= 0.59898705E+02  d E =-.621308E-01  mag=    47.4343

the core state eigenenergies are
   1-  1s   -517.9123
   2-  1s   -517.9123
   3-  1s   -517.9127
   4-  1s   -517.9127
   5-  1s   -668.1805
   6-  1s   -668.1606
   7-  1s   -668.1821
   8-  1s   -668.1706
   9-  1s   -668.1606
  10-  1s   -668.1706
  11-  1s   -668.3387
  12-  1s   -668.3863
  13-  1s   -668.1821
  14-  1s   -668.1606
  15-  1s   -668.1706
  16-  1s   -668.3864
  17-  1s   -668.3863
  18-  1s   -668.3200
  19-  1s   -668.3387
  20-  1s   -668.1804
  21-  1s   -668.1821
  22-  1s   -668.1821
  23-  1s   -668.1804
  24-  1s   -668.3200
  25-  1s   -668.1606
  26-  1s   -668.1805
  27-  1s   -668.3864
  28-  1s   -668.3200
  29-  1s   -668.3387
  30-  1s   -668.1706
  31-  1s   -668.3200
  32-  1s   -668.3387
  33-  1s  -7055.6643  2s   -834.2158  2p   -714.4760
  34-  1s  -7055.6643  2s   -834.2158  2p   -714.4760
  35-  1s  -7055.6639  2s   -834.2154  2p   -714.4756
  36-  1s  -7055.6639  2s   -834.2154  2p   -714.4756
  37-  1s  -7056.0815  2s   -834.6925  2p   -714.9438
  38-  1s  -7056.0744  2s   -834.6864  2p   -714.9374
  39-  1s  -7056.0813  2s   -834.6923  2p   -714.9436
  40-  1s  -7056.0815  2s   -834.6925  2p   -714.9438
  41-  1s  -7056.0741  2s   -834.6860  2p   -714.9371
  42-  1s  -7056.0813  2s   -834.6923  2p   -714.9436
  43-  1s -24285.6509  2s  -3574.0711  2p  -3211.9843  3s   -654.2165  3p   -533.5827
       3d   -342.0957
  44-  1s -24285.6509  2s  -3574.0711  2p  -3211.9843  3s   -654.2165  3p   -533.5827
       3d   -342.0957
  45-  1s -24285.6509  2s  -3574.0711  2p  -3211.9843  3s   -654.2165  3p   -533.5827
       3d   -342.0957
  46-  1s -24285.6509  2s  -3574.0711  2p  -3211.9843  3s   -654.2165  3p   -533.5827
       3d   -342.0957
  47-  1s -24285.3348  2s  -3573.7267  2p  -3211.6410  3s   -653.8684  3p   -533.2345
       3d   -341.7469
  48-  1s -24286.0221  2s  -3574.4413  2p  -3212.3554  3s   -654.5758  3p   -533.9419
       3d   -342.4553
  49-  1s -24285.3348  2s  -3573.7267  2p  -3211.6410  3s   -653.8684  3p   -533.2345
       3d   -341.7469
  50-  1s -24286.0221  2s  -3574.4413  2p  -3212.3554  3s   -654.5758  3p   -533.9419
       3d   -342.4553
```

A level's depth is the Fermi level less its own energy:

| Site | Shell | Depth in r²SCAN (eV) | Depth in LAK (eV) |
| --- | --- | --- | --- |
| O1 | 1s | 520.546 | 521.122 |
| F1 | 1s | 670.099 | 671.390 |
| F2 | 1s | 670.081 | 671.370 |
| F3 | 1s | 670.102 | 671.391 |
| F4 | 1s | 670.123 | 671.380 |
| F5 | 1s | 670.285 | 671.548 |
| F6 | 1s | 670.345 | 671.596 |
| F7 | 1s | 670.443 | 671.529 |
| Fe1 | 2p | 712.048 | 717.685 |
| Fe2 | 2p | 712.489 | 718.153 |
| Fe3 | 2p | 712.492 | 718.147 |
| Pd1 | 3d | 340.553 | 345.305 |
| Pd2 | 3d | 340.203 | 344.956 |
| Pd3 | 3d | 340.859 | 345.665 |

Its holes are made in a supercell of 150 atoms, in which a hole's images lie at least 9.2 Å away. It has no gap, so the electron stays in the cell, at the Fermi level.

A hole in O1's 1s shell, on a 4×4×2 mesh, with a net moment of 143 μB before it. The settings with the hole are below, and then the last cycles without it and with it.

```
ENCUT = 450
LREAL = Auto
NBANDS = 698
ISMEAR = 0
SIGMA = 0.1
ISPIN = 2
METAGGA = R2SCAN
ICORELEVEL = 2
CLNT = 1
CLN = 1
CLL = 0
CLZ = 1
NELECT = 1141.0

       N       E                     dE             d eps       ncg     rms          rms(c)
DAV:  32    -0.160116915827E+04    0.14051E-03   -0.17761E-03 64035   0.187E-01    0.303E-01
DAV:  33    -0.160116917161E+04   -0.13340E-04   -0.75906E-04 42105   0.123E-01
   1 F= -.16011692E+04 E0= -.16010628E+04  d E =-.212770E+00  mag=   143.1249
the core state eigenenergies are
   1-  1s   -518.7223

       N       E                     dE             d eps       ncg     rms          rms(c)
DAV:  41    -0.172712192852E+04   -0.18353E-03   -0.72045E-04 34440   0.286E-02    0.174E-01
DAV:  42    -0.172712184433E+04    0.84191E-04   -0.44945E-04 32685   0.168E-02
   1 F= -.17271218E+04 E0= -.17270098E+04  d E =-.224085E+00  mag=   142.1917
```

VASP's list of core levels for the supercell without the hole has it at -518.7223 eV, and that run has its Fermi level at 1.9580 eV. So the hole adds (-1727.010) − (-1601.063) + (-518.722) − (1.958) = -646.627 eV to the level's depth.

A hole in F4's 1s shell, on a 4×4×2 mesh, with a net moment of 143 μB before it. The settings with the hole are below, and then the last cycles without it and with it.

```
ENCUT = 450
LREAL = Auto
NBANDS = 698
ISMEAR = 0
SIGMA = 0.1
ISPIN = 2
METAGGA = R2SCAN
ICORELEVEL = 2
CLNT = 2
CLN = 1
CLL = 0
CLZ = 1
NELECT = 1141.0

       N       E                     dE             d eps       ncg     rms          rms(c)
DAV:  34    -0.160115467135E+04   -0.26262E-04   -0.22129E-03 77865   0.174E-01    0.283E-01
DAV:  35    -0.160115469492E+04   -0.23568E-04   -0.99517E-04 51225   0.131E-01
   1 F= -.16011547E+04 E0= -.16010489E+04  d E =-.211648E+00  mag=   143.1323
the core state eigenenergies are
  13-  1s   -668.2729

       N       E                     dE             d eps       ncg     rms          rms(c)
DAV:  50    -0.177739167349E+04    0.19433E-03   -0.15233E-04 30630   0.165E-02    0.204E-01
DAV:  51    -0.177739180874E+04   -0.13525E-03   -0.30676E-05 30495   0.127E-02
   1 F= -.17773918E+04 E0= -.17772826E+04  d E =-.218470E+00  mag=   142.2121
```

VASP's list of core levels for the supercell without the hole has it at -668.2729 eV, and that run has its Fermi level at 1.9554 eV. So the hole adds (-1777.283) − (-1601.049) + (-668.273) − (1.955) = -846.462 eV to the level's depth.

The hole in F7 gave nothing, since it ran out of time.

A hole in Fe1's 2p shell, on a 4×4×2 mesh, with a net moment of 134 μB before it. The atom's own moment goes from -3.78 to -2.48 μB. The settings with the hole are below, and then the last cycles without it and with it.

```
ENCUT = 450
LREAL = Auto
NBANDS = 702
ISMEAR = 0
SIGMA = 0.1
ISPIN = 2
NELECT = 1149.0
METAGGA = R2SCAN
ICORELEVEL = 2
CLNT = 3
CLN = 2
CLL = 1
CLZ = 1

       N       E                     dE             d eps       ncg     rms          rms(c)
DAV:  38    -0.160258712925E+04   -0.34048E-03   -0.11089E-03 63090   0.157E-01    0.252E-01
DAV:  39    -0.160258726687E+04   -0.13762E-03   -0.42915E-04 40080   0.164E-01
   1 F= -.16025873E+04 E0= -.16024772E+04  d E =-.220059E+00  mag=   133.5919
the core state eigenenergies are
  97-  1s  -7046.4699  2s   -830.5711  2p   -710.2282

       N       E                     dE             d eps       ncg     rms          rms(c)
DAV:  52    -0.204610544958E+04   -0.22699E-03   -0.57371E-04 42120   0.131E-01    0.185E-01
DAV:  53    -0.204610549034E+04   -0.40760E-04   -0.11049E-03 42105   0.107E-01
   1 F= -.20461055E+04 E0= -.20459993E+04  d E =-.212350E+00  mag=   136.0177
```

VASP's list of core levels for the supercell without the hole has it at -710.2282 eV, and that run has its Fermi level at 1.9816 eV. So the hole adds (-2045.999) − (-1602.477) + (-710.228) − (1.982) = -1155.732 eV to the level's depth.

The hole in Fe2 gave nothing, since it ran out of time.

The hole in Pd1 gave nothing, since it ran out of time.

A hole in Pd3's 3d shell, on a 4×4×2 mesh, with a net moment of 143 μB before it. The settings with the hole are below, and then the last cycles without it and with it.

```
ENCUT = 450
LREAL = Auto
NBANDS = 702
ISMEAR = 0
SIGMA = 0.1
ISPIN = 2
NELECT = 1149.0
METAGGA = R2SCAN
ICORELEVEL = 2
CLNT = 4
CLN = 3
CLL = 2
CLZ = 1

       N       E                     dE             d eps       ncg     rms          rms(c)
DAV:  41    -0.159970789668E+04   -0.15542E-03   -0.51667E-04 24825   0.858E-02    0.153E-01
DAV:  42    -0.159970797839E+04   -0.81710E-04   -0.39831E-04 24330   0.679E-02
   1 F= -.15997080E+04 E0= -.15996011E+04  d E =-.213737E+00  mag=   143.1349
the core state eigenenergies are
 127-  1s -24266.4370  2s  -3564.2089  2p  -3201.1085  3s   -651.1178  3p   -530.5067
       3d   -338.8523

       N       E                     dE             d eps       ncg     rms          rms(c)
DAV:  29    -0.198333140972E+04    0.22758E-03   -0.23203E-03 42870   0.190E-01    0.491E-01
DAV:  30    -0.198333150980E+04   -0.10008E-03   -0.14973E-03 38535   0.189E-01
   1 F= -.19833315E+04 E0= -.19832251E+04  d E =-.212830E+00  mag=   142.5638
```

VASP's list of core levels for the supercell without the hole has it at -338.8523 eV, and that run has its Fermi level at 1.9412 eV. So the hole adds (-1983.225) − (-1599.601) + (-338.852) − (1.941) = -724.418 eV to the level's depth.

| Site | Depth (eV) | Hole taken from | What it adds (eV) | Sum (eV) |
| --- | --- | --- | --- | --- |
| O1 | 520.546 | O1 | -646.627 | -126.081 |
| F1 | 670.099 | F4 | -846.462 | -176.363 |
| F2 | 670.081 | F4 | -846.462 | -176.381 |
| F3 | 670.102 | F4 | -846.462 | -176.360 |
| F4 | 670.123 | F4 | -846.462 | -176.338 |
| F5 | 670.285 | F4 | -846.462 | -176.177 |
| F6 | 670.345 | F4 | -846.462 | -176.117 |
| F7 | 670.443 | F4 | -846.462 | -176.019 |
| Fe1 | 712.048 | Fe1 | -1155.732 | -443.684 |
| Fe2 | 712.489 | Fe1 | -1155.732 | -443.242 |
| Fe3 | 712.492 | Fe1 | -1155.732 | -443.239 |
| Pd1 | 340.553 | Pd3 | -724.418 | -383.865 |
| Pd2 | 340.203 | Pd3 | -724.418 | -384.215 |
| Pd3 | 340.859 | Pd3 | -724.418 | -383.559 |

### FeF3, a competing phase

Within 0.02 Å its space group is R-3c, and its cell of 8 atoms has these vectors in Å, which fix x, y and z: a₁ = (-4.9453, 0.0000, 0.0000); a₂ = (2.4726, -4.2827, 0.0000); a₃ = (2.4726, 1.4276, 4.4927). Each atom's number in VASP's tables for this cell (a supercell has its own), its site and its fractional coordinates are:

```
  1 F1    0.50000 0.11465 0.25000
  2 F1    0.86465 0.75000 0.25000
  3 F1    0.13535 0.38535 0.25000
  4 F1    0.50000 0.88535 0.75000
  5 F1    0.13535 0.25000 0.75000
  6 F1    0.86465 0.61465 0.75000
  7 Fe1   0.00000 0.00000 0.00000
  8 Fe1   0.00000 0.50000 0.50000
```

| Site | Atoms in the cell | Neighbours (within 1.2 times either atom's nearest, as they are or scaled by covalent radii, with no atom but hydrogen between; a cation among anions lists only those) |
| --- | --- | --- |
| F1 | 6 | 2 Fe at 1.94 Å |
| Fe1 | 2 | 6 F at 1.94 Å |

The ground state in r²SCAN, on a 6×6×5 mesh, where the highest filled level is at 0.5923 and the lowest empty one at 2.1766 eV. Its core levels, by atom, are:

```
       N       E                     dE             d eps       ncg     rms          rms(c)
DAV:  18    -0.704587946385E+02    0.11579E-05   -0.23632E-06  8672   0.394E-02
   1 F= -.70458795E+02 E0= -.70458795E+02  d E =-.438737E-20  mag=    10.0000

the core state eigenenergies are
   1-  1s   -667.7400
   2-  1s   -667.7400
   3-  1s   -667.7400
   4-  1s   -667.7400
   5-  1s   -667.7400
   6-  1s   -667.7400
   7-  1s  -7046.7745  2s   -830.8717  2p   -710.5319
   8-  1s  -7046.7745  2s   -830.8717  2p   -710.5319
```

The ground state in LAK, on a 6×6×5 mesh, where the highest filled level is at 0.4708 and the lowest empty one at 2.5903 eV. Its core levels, by atom, are:

```
       N       E                     dE             d eps       ncg     rms          rms(c)
DAV:  26    -0.272818026799E+02   -0.34331E-06   -0.16163E-07  8192   0.122E-02
   1 F= -.27281803E+02 E0= -.27281803E+02  d E =-.245872E-28  mag=    10.0000

the core state eigenenergies are
   1-  1s   -668.5950
   2-  1s   -668.5950
   3-  1s   -668.5950
   4-  1s   -668.5950
   5-  1s   -668.5950
   6-  1s   -668.5950
   7-  1s  -7056.8340  2s   -835.5157  2p   -715.7600
   8-  1s  -7056.8340  2s   -835.5157  2p   -715.7600
```

A level's depth is the highest filled level less its own energy:

| Site | Shell | Depth in r²SCAN (eV) | Depth in LAK (eV) |
| --- | --- | --- | --- |
| F1 | 1s | 668.332 | 669.066 |
| Fe1 | 2p | 711.124 | 716.231 |

Its holes are made in a supercell of 48 atoms, in which a hole's images lie at least 8.8 Å away. The electron leaves the cell, whose charge a uniform background cancels.

The charge's images are screened by the electrons' permittivity, which r²SCAN gives, for independent particles and at zero frequency, as:

```
  frequency dependent      REAL DIELECTRIC FUNCTION (independent particle, no local field effects) density-density
     E(ev)        X           Y           Z          XY          YZ          ZX
  --------------------------------------------------------------------------------------------------------------
    0.000000    2.972908    2.972908    3.054647   -0.000000   -0.000000    0.000000
```

With it, Ewald's sum for a point charge in this supercell gives 0.832 eV, which the images have taken off the hole's energy and is added back.

A hole in F1's 1s shell, on a 3×3×3 mesh, with a net moment of 60 μB before it. The net moment is held, since making a hole flips no spin. The settings with the hole are below, and then the last cycles without it and with it.

```
ENCUT = 450
LREAL = Auto
NBANDS = 206
ISMEAR = 0
SIGMA = 0.03
ISPIN = 2
METAGGA = R2SCAN
ICORELEVEL = 2
CLNT = 1
CLN = 1
CLL = 0
CLZ = 1
NELECT = 348.0
NUPDOWN = 60

       N       E                     dE             d eps       ncg     rms          rms(c)
DAV:  18    -0.405721102923E+03    0.50164E-04   -0.33845E-04 10036   0.221E-01    0.100E-01
DAV:  19    -0.405721149846E+03   -0.46922E-04   -0.24447E-04  8306   0.708E-02
   1 F= -.40572115E+03 E0= -.40572115E+03  d E =-.962540E-18  mag=    60.0010
the core state eigenenergies are
   1-  1s   -669.3979

       N       E                     dE             d eps       ncg     rms          rms(c)
DAV:  13    -0.582587901876E+03   -0.21849E-04   -0.98783E-04 16144   0.197E-01    0.196E-01
DAV:  14    -0.582587937355E+03   -0.35479E-04   -0.33440E-04 10754   0.608E-02
   1 F= -.58258794E+03 E0= -.58258794E+03  d E =-.295837E-19  mag=    60.0000
```

VASP's list of core levels for the supercell without the hole has it at -669.3979 eV. So the hole adds (-582.588) − (-405.721) + (-669.398) + 0.832 = -845.433 eV to the level's depth.

A hole in Fe1's 2p shell, on a 3×3×3 mesh, with a net moment of 60 μB before it. The atom's own moment goes from 4.07 to 3.28 μB. The net moment is held, since making a hole flips no spin. The settings with the hole are below, and then the last cycles without it and with it.

```
ENCUT = 450
LREAL = Auto
NBANDS = 210
ISMEAR = 0
SIGMA = 0.1
ISPIN = 2
NELECT = 356.0
METAGGA = R2SCAN
ICORELEVEL = 2
CLNT = 2
CLN = 2
CLL = 1
CLZ = 1
NUPDOWN = 60

       N       E                     dE             d eps       ncg     rms          rms(c)
DAV:  18    -0.407109552973E+03   -0.70814E-04   -0.15481E-04  8424   0.220E-01    0.102E-01
DAV:  19    -0.407109566688E+03   -0.13716E-04   -0.20196E-04  9512   0.127E-01
   1 F= -.40710957E+03 E0= -.40710957E+03  d E =-.312391E-24  mag=    60.0003
the core state eigenenergies are
  37-  1s  -7047.8878  2s   -832.0616  2p   -711.7118

       N       E                     dE             d eps       ncg     rms          rms(c)
DAV:  18    -0.847604442077E+03   -0.72100E-04   -0.94556E-05  7344   0.292E-01    0.545E-02
DAV:  19    -0.847604429042E+03    0.13035E-04   -0.78047E-05  6760   0.204E-01
   1 F= -.84760443E+03 E0= -.84760379E+03  d E =-.128278E-02  mag=    60.0000
```

VASP's list of core levels for the supercell without the hole has it at -711.7118 eV. So the hole adds (-847.604) − (-407.110) + (-711.712) + 0.832 = -1151.374 eV to the level's depth.

| Site | Depth (eV) | Hole taken from | What it adds (eV) | Sum (eV) |
| --- | --- | --- | --- | --- |
| F1 | 668.332 | F1 | -845.433 | -177.101 |
| Fe1 | 711.124 | Fe1 | -1151.374 | -440.250 |

### PdO, a competing phase

Within 0.02 Å its space group is P42/mmc, and its cell of 4 atoms has these vectors in Å, which fix x, y and z: a₁ = (3.0405, 0.0000, 0.0000); a₂ = (0.0000, 3.0405, 0.0000); a₃ = (0.0000, 0.0000, 5.3553). Each atom's number in VASP's tables for this cell (a supercell has its own), its site and its fractional coordinates are:

```
  1 O1    0.00000 0.00000 0.75000
  2 O1    0.00000 0.00000 0.25000
  3 Pd1   0.50000 0.00000 0.50000
  4 Pd1   0.00000 0.50000 0.00000
```

| Site | Atoms in the cell | Neighbours (within 1.2 times either atom's nearest, as they are or scaled by covalent radii, with no atom but hydrogen between; a cation among anions lists only those) |
| --- | --- | --- |
| O1 | 2 | 4 Pd at 2.03 Å |
| Pd1 | 2 | 4 O at 2.03 Å |

The ground state in r²SCAN, on a 11×11×6 mesh, where the Fermi level is at 6.6175 eV. Its core levels, by atom, are:

```
       N       E                     dE             d eps       ncg     rms          rms(c)
DAV:   8    -0.573832248150E+02   -0.54510E-06   -0.55823E-07  4221   0.173E-02
   1 F= -.57383225E+02 E0= -.57381274E+02  d E =-.390229E-02

the core state eigenenergies are
   1-  1s   -513.9820
   2-  1s   -513.9820
   3-  1s -24262.0292  2s  -3559.8103  2p  -3196.7103  3s   -646.7037  3p   -526.0926
       3d   -334.4404
   4-  1s -24262.0292  2s  -3559.8103  2p  -3196.7103  3s   -646.7037  3p   -526.0926
       3d   -334.4404
```

The ground state in LAK, on a 11×11×6 mesh, where the Fermi level is at 6.9158 eV. Its core levels, by atom, are:

```
       N       E                     dE             d eps       ncg     rms          rms(c)
DAV:  10     0.393143241829E+02   -0.67373E-06   -0.51950E-07  4060   0.904E-03
   1 F= 0.39314324E+02 E0= 0.39316110E+02  d E =-.357102E-02

the core state eigenenergies are
   1-  1s   -514.1523
   2-  1s   -514.1523
   3-  1s -24282.4813  2s  -3570.9351  2p  -3208.8473  3s   -651.0840  3p   -530.4502
       3d   -338.9633
   4-  1s -24282.4813  2s  -3570.9351  2p  -3208.8473  3s   -651.0840  3p   -530.4502
       3d   -338.9633
```

A level's depth is the Fermi level less its own energy:

| Site | Shell | Depth in r²SCAN (eV) | Depth in LAK (eV) |
| --- | --- | --- | --- |
| O1 | 1s | 520.600 | 521.068 |
| Pd1 | 3d | 341.058 | 345.879 |

Its holes are made in a supercell of 40 atoms, in which a hole's images lie at least 8.7 Å away. It has no gap, so the electron stays in the cell, at the Fermi level.

A hole in O1's 1s shell, on a 5×5×5 mesh. The settings with the hole are below, and then the last cycles without it and with it.

```
ENCUT = 450
LREAL = Auto
NBANDS = 178
ISMEAR = 0
SIGMA = 0.1
METAGGA = R2SCAN
ICORELEVEL = 2
CLNT = 1
CLN = 1
CLL = 0
CLZ = 1
NELECT = 321.0

       N       E                     dE             d eps       ncg     rms          rms(c)
DAV:   7    -0.602995070042E+03    0.96792E-04   -0.86223E-04  8570   0.172E-01    0.742E-02
DAV:   8    -0.602995049825E+03    0.20217E-04   -0.13979E-04  5880   0.440E-02
   1 F= -.60299505E+03 E0= -.60297700E+03  d E =-.360995E-01
the core state eigenenergies are
   1-  1s   -513.7897

       N       E                     dE             d eps       ncg     rms          rms(c)
DAV:  13    -0.728907051860E+03    0.48129E-04   -0.16468E-04  5960   0.554E-02    0.461E-02
DAV:  14    -0.728907048318E+03    0.35421E-05   -0.96368E-05  5040   0.299E-02
   1 F= -.72890705E+03 E0= -.72888750E+03  d E =-.390897E-01
```

VASP's list of core levels for the supercell without the hole has it at -513.7897 eV, and that run has its Fermi level at 6.9816 eV. So the hole adds (-728.888) − (-602.977) + (-513.790) − (6.982) = -646.682 eV to the level's depth.

A hole in Pd1's 3d shell, on a 5×5×5 mesh. The settings with the hole are below, and then the last cycles without it and with it.

```
ENCUT = 450
LREAL = Auto
NBANDS = 182
ISMEAR = 0
SIGMA = 0.1
NELECT = 329.0
METAGGA = R2SCAN
ICORELEVEL = 2
CLNT = 2
CLN = 3
CLL = 2
CLZ = 1

       N       E                     dE             d eps       ncg     rms          rms(c)
DAV:  10    -0.601540300921E+03    0.92808E-04   -0.76347E-04 23408   0.170E-01    0.589E-02
DAV:  11    -0.601540308915E+03   -0.79936E-05   -0.15251E-04 11786   0.822E-02
   1 F= -.60154031E+03 E0= -.60152232E+03  d E =-.359728E-01
the core state eigenenergies are
  21-  1s -24261.6631  2s  -3559.4598  2p  -3196.3572  3s   -646.3844  3p   -525.7733
       3d   -334.1187

       N       E                     dE             d eps       ncg     rms          rms(c)
DAV:  18    -0.984662363277E+03   -0.81401E-04   -0.71433E-04 15810   0.796E-02    0.769E-02
DAV:  19    -0.984662353916E+03    0.93608E-05   -0.26435E-04 11232   0.111E-01
   1 F= -.98466235E+03 E0= -.98463994E+03  d E =-.448220E-01
```

VASP's list of core levels for the supercell without the hole has it at -334.1187 eV, and that run has its Fermi level at 6.9179 eV. So the hole adds (-984.640) − (-601.522) + (-334.119) − (6.918) = -724.154 eV to the level's depth.

| Site | Depth (eV) | Hole taken from | What it adds (eV) | Sum (eV) |
| --- | --- | --- | --- | --- |
| O1 | 520.600 | O1 | -646.682 | -126.082 |
| Pd1 | 341.058 | Pd1 | -724.154 | -383.096 |

### Pd, a competing phase

Within 0.02 Å its space group is Fm-3m, and its cell of 1 atom has these vectors in Å, which fix x, y and z: a₁ = (0.0000, 1.9456, 1.9456); a₂ = (1.9456, 0.0000, 1.9456); a₃ = (1.9456, 1.9456, 0.0000). Each atom's number in VASP's tables for this cell (a supercell has its own), its site and its fractional coordinates are:

```
  1 Pd1   0.00000 0.00000 0.00000
```

| Site | Atoms in the cell | Neighbours (within 1.2 times either atom's nearest, as they are or scaled by covalent radii, with no atom but hydrogen between; a cation among anions lists only those) |
| --- | --- | --- |
| Pd1 | 1 | 12 Pd at 2.75 Å |

The ground state in r²SCAN, on a 15×15×15 mesh, where the Fermi level is at 8.2616 eV. Its core levels, by atom, are:

```
       N       E                     dE             d eps       ncg     rms          rms(c)
DAV:   8    -0.214715652499E+02   -0.19864E-06   -0.34054E-08  2920   0.279E-03
   1 F= -.21471565E+02 E0= -.21466599E+02  d E =-.993151E-02

the core state eigenenergies are
   1-  1s -24259.5294  2s  -3557.2830  2p  -3194.1863  3s   -644.1454  3p   -523.5343
       3d   -331.8838
```

The ground state in LAK, on a 15×15×15 mesh, where the Fermi level is at 8.6071 eV. Its core levels, by atom, are:

```
       N       E                     dE             d eps       ncg     rms          rms(c)
DAV:  10     0.259314478467E+02   -0.51700E-08   -0.10309E-08  2400   0.239E-03
   1 F= 0.25931448E+02 E0= 0.25936354E+02  d E =-.981135E-02

the core state eigenenergies are
   1-  1s -24279.7394  2s  -3568.1538  2p  -3206.0685  3s   -648.2761  3p   -527.6425
       3d   -336.1577
```

A level's depth is the Fermi level less its own energy:

| Site | Shell | Depth in r²SCAN (eV) | Depth in LAK (eV) |
| --- | --- | --- | --- |
| Pd1 | 3d | 340.145 | 344.765 |

Its holes are made in a supercell of 27 atoms, in which a hole's images lie at least 8.3 Å away. It has no gap, so the electron stays in the cell, at the Fermi level.

A hole in Pd1's 3d shell, on a 5×5×6 mesh. The settings with the hole are below, and then the last cycles without it and with it.

```
ENCUT = 450
LREAL = Auto
NBANDS = 152
ISMEAR = 0
SIGMA = 0.1
NELECT = 279.0
METAGGA = R2SCAN
ICORELEVEL = 2
CLNT = 1
CLN = 3
CLL = 2
CLZ = 1

       N       E                     dE             d eps       ncg     rms          rms(c)
DAV:  13    -0.618192042371E+03    0.21079E-04   -0.16961E-03 43848   0.208E-01    0.671E-02
DAV:  14    -0.618192049670E+03   -0.72982E-05   -0.19026E-04 23512   0.663E-02
   1 F= -.61819205E+03 E0= -.61804400E+03  d E =-.296094E+00
the core state eigenenergies are
   1-  1s -24258.1421  2s  -3555.9110  2p  -3192.8117  3s   -642.8060  3p   -522.1950
       3d   -330.5419

       N       E                     dE             d eps       ncg     rms          rms(c)
DAV:  14    -0.100246435249E+04   -0.45962E-04   -0.48776E-04 33832   0.818E-02    0.466E-02
DAV:  15    -0.100246435953E+04   -0.70394E-05   -0.10165E-05 12928   0.512E-02
   1 F= -.10024644E+04 E0= -.10023306E+04  d E =-.267523E+00
```

VASP's list of core levels for the supercell without the hole has it at -330.5419 eV, and that run has its Fermi level at 9.5795 eV. So the hole adds (-1002.331) − (-618.044) + (-330.542) − (9.580) = -724.408 eV to the level's depth.

| Site | Depth (eV) | Hole taken from | What it adds (eV) | Sum (eV) |
| --- | --- | --- | --- | --- |
| Pd1 | 340.145 | Pd1 | -724.408 | -384.263 |

### FeOF, a competing phase

Within 0.02 Å its space group is P42/m, and its cell of 12 atoms has these vectors in Å, which fix x, y and z: a₁ = (0.0000, 0.0000, 3.0565); a₂ = (6.5578, 0.0000, 0.0000); a₃ = (0.0000, 6.5578, 0.0000). Each atom's number in VASP's tables for this cell (a supercell has its own), its site and its fractional coordinates are:

(This output is printed above, under “Field gradients and hyperfine fields at the nuclei of Fe5Pd4O2F14, polymorph S1”.)

(This table is printed above, under “Field gradients and hyperfine fields at the nuclei of Fe5Pd4O2F14, polymorph S1”.)

The ground state in r²SCAN, on a 8×4×4 mesh, where the highest filled level is at 3.8602 and the lowest empty one at 4.7847 eV. Its core levels, by atom, are:

```
       N       E                     dE             d eps       ncg     rms          rms(c)
DAV:  21    -0.123013368229E+03    0.10563E-05   -0.15482E-06  6960   0.300E-02
   1 F= -.12301337E+03 E0= -.12301337E+03  d E =-.460038E-13  mag=    20.0000

the core state eigenenergies are
   1-  1s   -513.9739
   2-  1s   -513.9739
   3-  1s   -513.9739
   4-  1s   -513.9739
   5-  1s   -665.7801
   6-  1s   -665.7801
   7-  1s   -665.7801
   8-  1s   -665.7801
   9-  1s  -7043.7699  2s   -827.8303  2p   -707.4947
  10-  1s  -7043.7699  2s   -827.8303  2p   -707.4947
  11-  1s  -7043.7699  2s   -827.8303  2p   -707.4947
  12-  1s  -7043.7699  2s   -827.8303  2p   -707.4947
```

The ground state in LAK, on a 8×4×4 mesh, where the highest filled level is at 3.8865 and the lowest empty one at 5.2494 eV. Its core levels, by atom, are:

```
       N       E                     dE             d eps       ncg     rms          rms(c)
DAV:  24    -0.445149418918E+02    0.87928E-06   -0.82432E-07  6888   0.232E-02
   1 F= -.44514942E+02 E0= -.44514942E+02  d E =-.390383E-11  mag=    20.0000

the core state eigenenergies are
   1-  1s   -514.3469
   2-  1s   -514.3469
   3-  1s   -514.3469
   4-  1s   -514.3469
   5-  1s   -666.5946
   6-  1s   -666.5946
   7-  1s   -666.5946
   8-  1s   -666.5946
   9-  1s  -7053.8181  2s   -832.4219  2p   -712.6771
  10-  1s  -7053.8181  2s   -832.4219  2p   -712.6771
  11-  1s  -7053.8181  2s   -832.4219  2p   -712.6771
  12-  1s  -7053.8181  2s   -832.4219  2p   -712.6771
```

A level's depth is the highest filled level less its own energy:

| Site | Shell | Depth in r²SCAN (eV) | Depth in LAK (eV) |
| --- | --- | --- | --- |
| O1 | 1s | 517.834 | 518.233 |
| F1 | 1s | 669.640 | 670.481 |
| Fe1 | 2p | 711.355 | 716.564 |

Its holes are made in a supercell of 48 atoms, in which a hole's images lie at least 9.0 Å away. The electron leaves the cell, whose charge a uniform background cancels.

The charge's images are screened by the electrons' permittivity, which r²SCAN gives, for independent particles and at zero frequency, as:

```
  frequency dependent      REAL DIELECTRIC FUNCTION (independent particle, no local field effects) density-density
     E(ev)        X           Y           Z          XY          YZ          ZX
  --------------------------------------------------------------------------------------------------------------
    0.000000    4.526333    4.526333    5.611065   -0.001016    0.000000    0.000000
```

With it, Ewald's sum for a point charge in this supercell gives 0.530 eV, which the images have taken off the hole's energy and is added back.

A hole in O1's 1s shell, on a 3×3×3 mesh, with a net moment of 80 μB before it. The atom's own moment goes from 0.51 to 0.17 μB. The net moment is held, since making a hole flips no spin. The settings with the hole are below, and then the last cycles without it and with it.

```
ENCUT = 450
LREAL = Auto
NBANDS = 208
ISMEAR = 0
SIGMA = 0.03
ISPIN = 2
METAGGA = R2SCAN
ICORELEVEL = 2
CLNT = 1
CLN = 1
CLL = 0
CLZ = 1
NELECT = 336.0
NUPDOWN = 80

       N       E                     dE             d eps       ncg     rms          rms(c)
DAV:  18    -0.470190426477E+03   -0.16740E-03   -0.69876E-04 11750   0.196E-01    0.215E-01
DAV:  19    -0.470190404758E+03    0.21719E-04   -0.10269E-04  5680   0.465E-02
   1 F= -.47019040E+03 E0= -.47019040E+03  d E =-.249150E-23  mag=    79.9996
the core state eigenenergies are
   1-  1s   -515.8939

       N       E                     dE             d eps       ncg     rms          rms(c)
DAV:  14    -0.600299399245E+03   -0.35761E-04   -0.80548E-04  9720   0.239E-01    0.835E-02
DAV:  15    -0.600299395492E+03    0.37527E-05   -0.12161E-04  6350   0.858E-02
   1 F= -.60029940E+03 E0= -.60029940E+03  d E =-.130335E-15  mag=    80.0000
```

VASP's list of core levels for the supercell without the hole has it at -515.8939 eV. So the hole adds (-600.299) − (-470.190) + (-515.894) + 0.530 = -645.473 eV to the level's depth.

A hole in F1's 1s shell, on a 3×3×3 mesh, with a net moment of 80 μB before it. The net moment is held, since making a hole flips no spin. The settings with the hole are below, and then the last cycles without it and with it.

```
ENCUT = 450
LREAL = Auto
NBANDS = 208
ISMEAR = 0
SIGMA = 0.03
ISPIN = 2
METAGGA = R2SCAN
ICORELEVEL = 2
CLNT = 2
CLN = 1
CLL = 0
CLZ = 1
NELECT = 336.0
NUPDOWN = 80

       N       E                     dE             d eps       ncg     rms          rms(c)
DAV:  18    -0.470172383383E+03   -0.12061E-03   -0.61212E-04 11630   0.224E-01    0.160E-01
DAV:  19    -0.470172371001E+03    0.12381E-04   -0.10013E-04  5720   0.816E-02
   1 F= -.47017237E+03 E0= -.47017237E+03  d E =-.337713E-20  mag=    80.0017
the core state eigenenergies are
  17-  1s   -667.7587

       N       E                     dE             d eps       ncg     rms          rms(c)
DAV:  12    -0.648801153612E+03   -0.12213E-04   -0.11873E-03 12170   0.132E-01    0.142E-01
DAV:  13    -0.648801186874E+03   -0.33261E-04   -0.12087E-04  5880   0.583E-02
   1 F= -.64880119E+03 E0= -.64880119E+03  d E =-.577890E-26  mag=    80.0000
```

VASP's list of core levels for the supercell without the hole has it at -667.7587 eV. So the hole adds (-648.801) − (-470.172) + (-667.759) + 0.530 = -845.858 eV to the level's depth.

A hole in Fe1's 2p shell, on a 3×3×3 mesh, with a net moment of 80 μB before it. The atom's own moment goes from 3.92 to 2.95 μB. The net moment is held, since making a hole flips no spin. The hole pulls an empty level down to the valence top or below it, and the gap, which is negative if an empty level of one spin lies under a filled one of the other, goes from 0.86 to -0.84 eV. Electrons flow into that level, and the charge may spread. The settings with the hole are below, and then the last cycles without it and with it.

```
ENCUT = 450
LREAL = Auto
NBANDS = 244
ISMEAR = 0
SIGMA = 0.1
ISPIN = 2
NELECT = 344.0
METAGGA = R2SCAN
ICORELEVEL = 2
CLNT = 3
CLN = 2
CLL = 1
CLZ = 1
NUPDOWN = 80

       N       E                     dE             d eps       ncg     rms          rms(c)
DAV:   4    -0.471523406880E+03   -0.26772E-05   -0.28624E-05  6912   0.612E-02    0.979E-03
DAV:   5    -0.471523406684E+03    0.19628E-06   -0.15195E-05  6928   0.500E-02
   1 F= -.47152341E+03 E0= -.47152341E+03  d E =-.828348E-10  mag=    80.0000
the core state eigenenergies are
  33-  1s  -7045.2493  2s   -829.3938  2p   -709.0471

       N       E                     dE             d eps       ncg     rms          rms(c)
DAV:  22    -0.915808133296E+03   -0.11046E-03   -0.22671E-04  6696   0.169E-01    0.162E-01
DAV:  23    -0.915808156900E+03   -0.23604E-04   -0.16785E-04  6384   0.112E-01
   1 F= -.91580816E+03 E0= -.91579096E+03  d E =-.343861E-01  mag=    80.0000
```

VASP's list of core levels for the supercell without the hole has it at -709.0471 eV. So the hole adds (-915.791) − (-471.523) + (-709.047) + 0.530 = -1152.785 eV to the level's depth.

| Site | Depth (eV) | Hole taken from | What it adds (eV) | Sum (eV) |
| --- | --- | --- | --- | --- |
| O1 | 517.834 | O1 | -645.473 | -127.639 |
| F1 | 669.640 | F1 | -845.858 | -176.217 |
| Fe1 | 711.355 | Fe1 | -1152.785 | -441.430 |

### Shifts

The mean of F's sums in FeF3, weighted by atoms, is -177.101 eV. So F1's line lies at -176.363 − (-177.101) = +0.74 eV from it. The column without the hole is the same difference of the depths alone, and the error bar is how much that changes in LAK.

| Element | Reference | Mean of its sums (eV) |
| --- | --- | --- |
| O | PdO | -126.082 |
| F | FeF3 | -177.101 |
| Fe | FeF3 | -440.250 |
| Pd | PdO | -383.096 |

| Line | Phase | Site | Atoms | Reference | Shift (eV) | That shell's level, without the hole (eV) | Own hole |
| --- | --- | --- | --- | --- | --- | --- | --- |
| O 1s | S1 | O1 | 4 | PdO | +0.00 ± 0.11 | -0.05 | yes |
| O 1s | FeOF | O1 | 4 | PdO | -1.56 ± 0.07 | -2.77 | yes |
| F 1s | S1 | F1 | 4 | FeF3 | +0.74 ± 0.56 | +1.77 | no |
| F 1s | S1 | F2 | 4 | FeF3 | +0.72 ± 0.56 | +1.75 | no |
| F 1s | S1 | F3 | 4 | FeF3 | +0.74 ± 0.56 | +1.77 | no |
| F 1s | S1 | F4 | 4 | FeF3 | +0.76 ± 0.52 | +1.79 | yes |
| F 1s | S1 | F5 | 4 | FeF3 | +0.92 ± 0.53 | +1.95 | no |
| F 1s | S1 | F6 | 4 | FeF3 | +0.98 ± 0.52 | +2.01 | no |
| F 1s | S1 | F7 | 4 | FeF3 | +1.08 ± 0.35 | +2.11 | no |
| F 1s | FeOF | F1 | 4 | FeF3 | +0.88 ± 0.11 | +1.31 | yes |
| Fe 2p | S1 | Fe1 | 4 | FeF3 | -3.43 ± 0.53 | +0.92 | yes |
| Fe 2p | S1 | Fe2 | 4 | FeF3 | -2.99 ± 0.56 | +1.37 | no |
| Fe 2p | S1 | Fe3 | 2 | FeF3 | -2.99 ± 0.55 | +1.37 | no |
| Fe 2p | FeOF | Fe1 | 4 | FeF3 | -1.18 ± 0.63 | +0.23 | yes |
| Pd 3d | S1 | Pd1 | 4 | PdO | -0.77 ± 0.07 | -0.50 | no |
| Pd 3d | S1 | Pd2 | 2 | PdO | -1.12 ± 0.07 | -0.85 | no |
| Pd 3d | S1 | Pd3 | 2 | PdO | -0.46 ± 0.02 | -0.20 | yes |
| Pd 3d | Pd | Pd1 | 1 | PdO | -1.17 ± 0.20 | -0.91 | yes |

Where a hole closes the gap in one of two crystals that are compared, that crystal's correction for images is added to the ± of that line's shifts and spacings, and where it does in both, the difference between their corrections is.

The spacing of two elements' lines needs no valence top, and no correction for images while both holes stay compact, so its change from a competing phase is the surer mark. Its error bar is how much the same change, taken from the depths alone, differs in LAK.

| Lines | Phase | Competing phase | Difference of the mean sums (eV) | The same in the competing phase (eV) | Change (eV) |
| --- | --- | --- | --- | --- | --- |
| F 1s − O 1s | S1 | FeOF | -50.170 | -48.578 | -1.59 ± 0.23 |
| Fe 2p − O 1s | S1 | FeOF | -317.337 | -313.791 | -3.55 ± 0.80 |
| Pd 3d − O 1s | S1 | PdO | -257.795 | -257.014 | -0.78 ± 0.16 |
| Fe 2p − F 1s | S1 | FeF3 | -267.168 | -263.149 | -4.02 ± 0.03 |
| Fe 2p − F 1s | S1 | FeOF | -267.168 | -265.213 | -1.96 ± 0.57 |

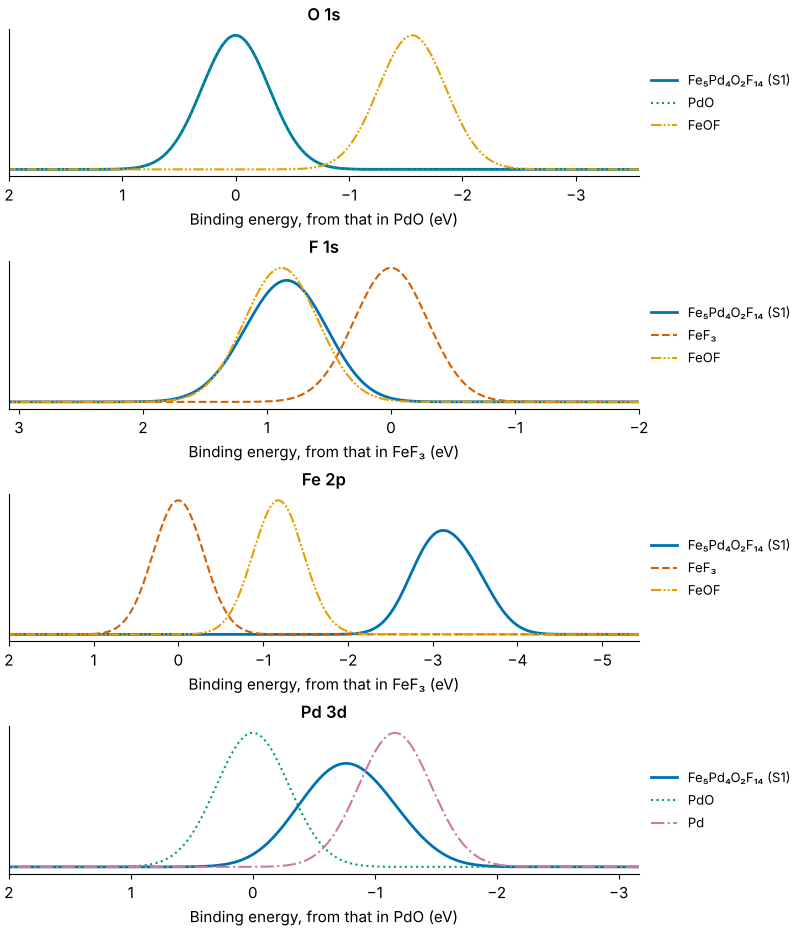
The core-level photoemission lines of Fe5Pd4O2F14 (S1) and of its competing phases, with a core hole, in r²SCAN. Each crystal's energies are counted from its own valence top, or Fermi level if it has no gap, so unless both are metals, an offset between two crystals' lines includes the difference between those zeros. Each panel's zero is the mean line of the phase that its axis names. Lines are drawn 0.7 eV wide, without spin–orbit partners or satellites.

Each is the whole time from the start to the converged result. Like runs can differ several times over from one machine to another.

```
```

Further known sources of error: the choice of spin order or orbital filling.

## X-ray absorption at the K edges of Fe5Pd4O2F14, polymorph S1

At a K edge an X-ray lifts a 1s electron into the empty states that have p character at the same atom. The edge's place follows the atom's charge, and its shape the neighbours' arrangement, so it is a fingerprint of the site that needs no long-range order. An electron-loss spectrum at small angles has the same shape.

The hole pulls those states down, so it is put in. For each absorbing site a supercell is converged in r²SCAN at a cutoff of 450 eV, with the atoms held and one electron taken from that atom's 1s shell. With that density held, many more bands are found on a mesh at least as fine, and VASP sums the dipole transitions into the imaginary permittivity ε₂. It prints that multiplied by the factor CH_AMPLIFICATION, and the cross-section is σ = ωε₂V/c, with V the supercell's volume.

A transition's energy is the cost of making the hole, plus the empty level's own energy, which in a metal is counted from the Fermi level. That holds a constant of the absorber's PAW file, so only differences between crystals have meaning. The absorbing atom can have a fuller PAW file than the others, with its hole or without, so one supercell's energy and count of electrons can differ from one absorbing element to the next. The holes are made on sites that are picked to differ in the ground state's core levels and in neighbours, and each stands for the sites that are most like it in both. Quadrupole transitions, spin–orbit coupling, vibrations, multiplets and the hole's lifetime are left out.

Polymorph S1 has the space group C2/c and 50 atoms in its cell. Taken as metals: Fe5Pd4O2F14, PdO, Pd.

Spins in S1 are parallel (ferromagnetic), as relaxed, which need not be the lowest order; in FeF3 are parallel (ferromagnetic), as relaxed, which need not be the lowest order; in FeOF are parallel (ferromagnetic), as relaxed, which need not be the lowest order. No phase here has a Hubbard U.

For reference, FeF3, PdO, Pd and FeOF are relaxed in the same way and put through the same calculation. They made up the lowest mixture of competing phases at 0 K in the learned potential of the structure search. DFT may favour another mixture, so a sample that split could hold other phases, with other spectra.

### Fe5Pd4O2F14, polymorph S1

Within 0.02 Å its space group is C2/c, and its cell of 50 atoms has these vectors in Å, which fix x, y and z: a₁ = (4.6202, -2.7719, 0.0000); a₂ = (4.6202, 2.7719, 0.0000); a₃ = (1.4416, 2.7719, 26.5645). Each atom's number in VASP's tables for this cell (a supercell has its own), its site and its fractional coordinates are:

(This output is printed above, under “Field gradients and hyperfine fields at the nuclei of Fe5Pd4O2F14, polymorph S1”.)

(This table is printed above, under “Field gradients and hyperfine fields at the nuclei of Fe5Pd4O2F14, polymorph S1”.)

Its holes are made in a supercell of 150 atoms, in which a hole's images lie at least 9.2 Å away. It has no gap, so the electron stays in the cell, at the Fermi level.

The K edge of O1 gave nothing, since it stopped with an error.

The K edge of F4 gave nothing, since it stopped with an error.

The K edge of F7 gave nothing, since it ran out of time.

The K edge of Fe1 gave nothing, since the electrons didn't settle.

The K edge of Fe2 gave nothing, since it ran out of time.

The K edge of Pd1 gave nothing, since it stopped with an error.

A hole in Pd3's 1s shell, on a 4×4×2 mesh, with a net moment of 143 μB before it. The settings with the hole are below, and then the last cycles without it and with it.

```
ENCUT = 450
LREAL = Auto
NBANDS = 702
ISMEAR = 0
SIGMA = 0.1
ISPIN = 2
NELECT = 1149.0
METAGGA = R2SCAN
ICORELEVEL = 2
CLNT = 4
CLN = 1
CLL = 0
CLZ = 1

       N       E                     dE             d eps       ncg     rms          rms(c)
DAV:  41    -0.159970789668E+04   -0.15542E-03   -0.51667E-04 24825   0.858E-02    0.153E-01
DAV:  42    -0.159970797839E+04   -0.81710E-04   -0.39831E-04 24330   0.679E-02
   1 F= -.15997080E+04 E0= -.15996011E+04  d E =-.213737E+00  mag=   143.1349
the core state eigenenergies are
 127-  1s -24266.4370  2s  -3564.2089  2p  -3201.1085  3s   -651.1178  3p   -530.5067
       3d   -338.8523

       N       E                     dE             d eps       ncg     rms          rms(c)
DAV:  25    -0.155142148178E+04   -0.75010E-03   -0.39840E-03 61455   0.251E-01    0.428E-01
DAV:  26    -0.155142159744E+04   -0.11567E-03   -0.12179E-03 46950   0.149E-01
   1 F= -.15514216E+04 E0= -.15513145E+04  d E =-.214272E+00  mag=   142.5509
```

The transitions use 1800 bands on a 5×5×2 mesh, and are amplified 2e+07 times. These are VASP's rows round the strongest, with the energy in eV on its own scale and ε₂ along xx, yy and zz, cut of the off-diagonal columns, which aren't used:

```
  24182.033037558071      0.148386973698      0.189648092583      0.121471853266
  24182.058502088592      0.141210106095      0.187244807493      0.119901422545
  24182.083966619110      0.135350970510      0.190299113838      0.128796965259
  24182.109431149627      0.136823924393      0.211386212652      0.142098082593
  24182.134895680145      0.152789004515      0.248161326382      0.148941307651
  24182.160360210662      0.176322734131      0.281517312599      0.147627878440
  24182.185824741180      0.184994654972      0.293038345472      0.142538844760
  24182.211289271698      0.168759294129      0.282280033077      0.135906635461
  24182.236753802215      0.145088791417      0.258943266322      0.129734009824
  24182.262218332737      0.134167799430      0.231699177889      0.125558769859
  24182.287682863254      0.133764497315      0.211742716435      0.120976926311
  24182.313147393772      0.130259182520      0.206348391367      0.114139204114
  24182.338611924290      0.123516393927      0.214439378758      0.108368581817
```

In the strongest row the mean of xx, yy and zz is 0.207, so before any further broadening σ = 24182.2 eV × (0.207/2e+07) × 2041 Å³/(ħc = 1973.3 eV Å) = 0.0259 Mb, as 1 Å² is 100 Mb. The table's scale differs from the bands' by a constant, and on theirs that row is at 20.45 eV.

With the PAW file's arbitrary constant, the hole changes the energy by (-1551.314) − (-1599.601) = 48.287 eV, and the lowest empty level is at 1.930 eV, with the Fermi level at 1.924. So on the scale with that constant, which isn't the photon's energy, the transitions begin at 48.292 eV. This site stands for Pd1, Pd2, Pd3.

### FeF3, a competing phase

Within 0.02 Å its space group is R-3c, and its cell of 8 atoms has these vectors in Å, which fix x, y and z: a₁ = (-4.9453, 0.0000, 0.0000); a₂ = (2.4726, -4.2827, 0.0000); a₃ = (2.4726, 1.4276, 4.4927). Each atom's number in VASP's tables for this cell (a supercell has its own), its site and its fractional coordinates are:

```
  1 F1    0.50000 0.11465 0.25000
  2 F1    0.86465 0.75000 0.25000
  3 F1    0.13535 0.38535 0.25000
  4 F1    0.50000 0.88535 0.75000
  5 F1    0.13535 0.25000 0.75000
  6 F1    0.86465 0.61465 0.75000
  7 Fe1   0.00000 0.00000 0.00000
  8 Fe1   0.00000 0.50000 0.50000
```

| Site | Atoms in the cell | Neighbours (within 1.2 times either atom's nearest, as they are or scaled by covalent radii, with no atom but hydrogen between; a cation among anions lists only those) |
| --- | --- | --- |
| F1 | 6 | 2 Fe at 1.94 Å |
| Fe1 | 2 | 6 F at 1.94 Å |

Its holes are made in a supercell of 48 atoms, in which a hole's images lie at least 8.8 Å away. The electron leaves the cell, whose charge a uniform background cancels.

With this electronic permittivity, from r²SCAN for independent particles, the images' energy is 0.832 eV.

(This output is printed above, under “Core-level photoemission of Fe5Pd4O2F14, polymorph S1”.)

A hole in F1's 1s shell, on a 3×3×3 mesh, with a net moment of 60 μB before it. The net moment is held, since making a hole flips no spin. The settings with the hole are below, and then the last cycles without it and with it.

(This output is printed above, under “Core-level photoemission of Fe5Pd4O2F14, polymorph S1”.)

The transitions use 528 bands on a 3×4×3 mesh, and are amplified 20000 times. These are VASP's rows round the strongest, with the energy in eV on its own scale and ε₂ along xx, yy and zz, cut of the off-diagonal columns, which aren't used:

```
    671.603091922860      0.590077949121      0.479143176319      0.276879441830
    671.626776300858      0.527718309482      0.507791169563      0.329470631723
    671.650460678857      0.470960626018      0.537959472015      0.445906291024
    671.674145056855      0.549758594049      0.630951380058      0.613550189018
    671.697829434854      0.819726912600      0.799227413620      0.835231005534
    671.721513812852      1.146347118469      0.970363970374      1.078078038534
    671.745198190851      1.272435981947      1.058915360758      1.178907678681
    671.768882568849      1.104977650510      1.048496695329      0.989176766800
    671.792566946848      0.814913859013      0.962107453662      0.622125677035
    671.816251324846      0.551471303865      0.780645595453      0.314955747633
    671.839935702845      0.328282395448      0.510953227620      0.159006688559
    671.863620080843      0.174776442785      0.272415398581      0.122046770881
    671.887304458842      0.132172198357      0.165160671203      0.152515053783
```

In the strongest row the mean of xx, yy and zz is 1.17, so before any further broadening σ = 671.7 eV × (1.17/20000) × 571 Å³/(ħc = 1973.3 eV Å) = 1.14 Mb, as 1 Å² is 100 Mb. The table's scale differs from the bands' by a constant, and on theirs that row is at 8.36 eV.

With the PAW file's arbitrary constant, the hole changes the energy by (-582.588) − (-405.721) = -176.867 eV, and the lowest empty level is at 0.064 eV. So on the scale with that constant, which isn't the photon's energy, the transitions begin at -176.803 eV. This site stands for F1.

A hole in Fe1's 1s shell, on a 3×3×3 mesh, with a net moment of 60 μB before it. The atom's own moment goes from 4.07 to 3.35 μB. The net moment is held, since making a hole flips no spin. The settings with the hole are below, and then the last cycles without it and with it.

```
ENCUT = 450
LREAL = Auto
NBANDS = 210
ISMEAR = 0
SIGMA = 0.1
ISPIN = 2
NELECT = 356.0
METAGGA = R2SCAN
ICORELEVEL = 2
CLNT = 2
CLN = 1
CLL = 0
CLZ = 1
NUPDOWN = 60

       N       E                     dE             d eps       ncg     rms          rms(c)
DAV:  18    -0.407109552973E+03   -0.70814E-04   -0.15481E-04  8424   0.220E-01    0.102E-01
DAV:  19    -0.407109566688E+03   -0.13716E-04   -0.20196E-04  9512   0.127E-01
   1 F= -.40710957E+03 E0= -.40710957E+03  d E =-.312391E-24  mag=    60.0003
the core state eigenenergies are
  37-  1s  -7047.8878  2s   -832.0616  2p   -711.7118

       N       E                     dE             d eps       ncg     rms          rms(c)
DAV:  15    -0.692787292413E+03   -0.17538E-03   -0.81111E-04 14552   0.590E-01    0.965E-02
DAV:  16    -0.692787327727E+03   -0.35314E-04   -0.22815E-04  9176   0.169E-01
   1 F= -.69278733E+03 E0= -.69278711E+03  d E =-.441042E-03  mag=    60.0000
```

The transitions use 544 bands on a 3×4×3 mesh, and are amplified 2e+06 times. These are VASP's rows round the strongest, with the energy in eV on its own scale and ε₂ along xx, yy and zz, cut of the off-diagonal columns, which aren't used:

```
   7008.856977582669      0.453990764312      0.642818733446      1.258538234936
   7008.884159723609      0.373588728696      0.510574579148      1.042210652822
   7008.911341864547      0.394566094192      0.430076822380      0.970052090897
   7008.938524005486      0.528535039394      0.476865272052      1.033927750131
   7008.965706146426      0.738764007957      0.670009836985      1.161397074418
   7008.992888287365      0.943322893109      0.921839638152      1.386520915350
   7009.020070428303      1.030487207062      1.047861079175      1.600912106670
   7009.047252569243      0.927963236286      0.978335993032      1.596061757605
   7009.074434710182      0.746170541352      0.814286219015      1.394737142859
   7009.101616851121      0.628593071590      0.645696902413      1.160265068665
   7009.128798992060      0.565158237556      0.521519593615      0.989537173336
   7009.155981132999      0.558719011402      0.470743867203      0.926144017645
   7009.183163273938      0.641266962004      0.496123433860      1.032140351403
```

In the strongest row the mean of xx, yy and zz is 1.23, so before any further broadening σ = 7009.0 eV × (1.23/2e+06) × 571 Å³/(ħc = 1973.3 eV Å) = 0.124 Mb, as 1 Å² is 100 Mb. The table's scale differs from the bands' by a constant, and on theirs that row is at 17.42 eV.

With the PAW file's arbitrary constant, the hole changes the energy by (-692.787) − (-407.110) = -285.678 eV, and the lowest empty level is at -2.197 eV. So on the scale with that constant, which isn't the photon's energy, the transitions begin at -287.874 eV. This site stands for Fe1.

### PdO, a competing phase

Within 0.02 Å its space group is P42/mmc, and its cell of 4 atoms has these vectors in Å, which fix x, y and z: a₁ = (3.0405, 0.0000, 0.0000); a₂ = (0.0000, 3.0405, 0.0000); a₃ = (0.0000, 0.0000, 5.3553). Each atom's number in VASP's tables for this cell (a supercell has its own), its site and its fractional coordinates are:

```
  1 O1    0.00000 0.00000 0.75000
  2 O1    0.00000 0.00000 0.25000
  3 Pd1   0.50000 0.00000 0.50000
  4 Pd1   0.00000 0.50000 0.00000
```

| Site | Atoms in the cell | Neighbours (within 1.2 times either atom's nearest, as they are or scaled by covalent radii, with no atom but hydrogen between; a cation among anions lists only those) |
| --- | --- | --- |
| O1 | 2 | 4 Pd at 2.03 Å |
| Pd1 | 2 | 4 O at 2.03 Å |

Its holes are made in a supercell of 40 atoms, in which a hole's images lie at least 8.7 Å away. It has no gap, so the electron stays in the cell, at the Fermi level.

A hole in O1's 1s shell, on a 5×5×5 mesh. The settings with the hole are below, and then the last cycles without it and with it.

(This output is printed above, under “Core-level photoemission of Fe5Pd4O2F14, polymorph S1”.)

The transitions use 480 bands on a 5×5×6 mesh, and are amplified 10000 times. These are VASP's rows round the strongest, with the energy in eV on its own scale and ε₂ along xx, yy and zz, cut of the off-diagonal columns, which aren't used:

```
    522.292363169598      1.068267557259      1.068267557259      2.519075851771
    522.312855465726      1.181534611959      1.181534611959      2.893324934365
    522.333347761854      1.274337797414      1.274337797414      3.092170968244
    522.353840057982      1.373788223081      1.373788223081      3.173563848616
    522.374332354110      1.491361801838      1.491361801838      3.201708493993
    522.394824650238      1.604812743275      1.604812743275      3.160797559436
    522.415316946366      1.684396900621      1.684396900621      3.030486483037
    522.435809242494      1.736058459035      1.736058459035      2.857795824567
    522.456301538622      1.793566071190      1.793566071190      2.684512823503
    522.476793834751      1.861579117906      1.861579117906      2.500270383677
    522.497286130879      1.900789400391      1.900789400391      2.316970649770
    522.517778427007      1.884090349019      1.884090349019      2.172812239908
    522.538270723135      1.841333842901      1.841333842901      2.038742343100
```

In the strongest row the mean of xx, yy and zz is 2.13, so before any further broadening σ = 522.4 eV × (2.13/10000) × 495 Å³/(ħc = 1973.3 eV Å) = 2.8 Mb, as 1 Å² is 100 Mb. The table's scale differs from the bands' by a constant, and on theirs that row is at 7.71 eV.

With the PAW file's arbitrary constant, the hole changes the energy by (-728.888) − (-602.977) = -125.911 eV, and the lowest empty level is at 7.121 eV, with the Fermi level at 7.108. So on the scale with that constant, which isn't the photon's energy, the transitions begin at -125.897 eV. This site stands for O1.

A hole in Pd1's 1s shell, on a 5×5×5 mesh. The settings with the hole are below, and then the last cycles without it and with it.

```
ENCUT = 450
LREAL = Auto
NBANDS = 182
ISMEAR = 0
SIGMA = 0.1
NELECT = 329.0
METAGGA = R2SCAN
ICORELEVEL = 2
CLNT = 2
CLN = 1
CLL = 0
CLZ = 1

       N       E                     dE             d eps       ncg     rms          rms(c)
DAV:  11    -0.601540317715E+03    0.11377E-03   -0.14938E-03 25510   0.260E-01    0.916E-02
DAV:  12    -0.601540306738E+03    0.10977E-04   -0.33812E-04 14785   0.786E-02
   1 F= -.60154031E+03 E0= -.60152233E+03  d E =-.359580E-01
the core state eigenenergies are
  21-  1s -24261.6541  2s  -3559.4515  2p  -3196.3488  3s   -646.3778  3p   -525.7668
       3d   -334.1120

       N       E                     dE             d eps       ncg     rms          rms(c)
DAV:  19    -0.552797768672E+03    0.31077E-04   -0.34089E-03 18125   0.187E-01    0.476E-01
DAV:  20    -0.552797773592E+03   -0.49206E-05   -0.14117E-04 13430   0.643E-02
   1 F= -.55279777E+03 E0= -.55277542E+03  d E =-.447076E-01
```

The transitions use 480 bands on a 5×5×6 mesh, and are amplified 2e+07 times. These are VASP's rows round the strongest, with the energy in eV on its own scale and ε₂ along xx, yy and zz, cut of the off-diagonal columns, which aren't used:

```
  24184.399439272445      0.417338989093      1.158455947064      0.832405304796
  24184.424873509746      0.424577427150      1.126957791601      0.924453631758
  24184.450307747044      0.453837325210      1.084228970138      0.989497606829
  24184.475741984344      0.526627447379      1.142248009282      0.979267851786
  24184.501176221645      0.649195724722      1.291739485084      0.928771941936
  24184.526610458946      0.777776691193      1.444948366190      0.915282661134
  24184.552044696244      0.848566046735      1.502219129801      0.963331371288
  24184.577478933545      0.820030794621      1.403166989263      0.990333109720
  24184.602913170846      0.720250001616      1.233527179974      0.918566018339
  24184.628347408143      0.643175123226      1.162192490825      0.814844257816
  24184.653781645444      0.639250295464      1.219128160192      0.788491580214
  24184.679215882745      0.641655675514      1.288929705607      0.835287725454
  24184.704650120046      0.586663637476      1.319284860448      0.907775683516
```

In the strongest row the mean of xx, yy and zz is 1.1, so before any further broadening σ = 24184.6 eV × (1.1/2e+07) × 495 Å³/(ħc = 1973.3 eV Å) = 0.0335 Mb, as 1 Å² is 100 Mb. The table's scale differs from the bands' by a constant, and on theirs that row is at 22.82 eV.

With the PAW file's arbitrary constant, the hole changes the energy by (-552.775) − (-601.522) = 48.747 eV, and the lowest empty level is at 6.870 eV, with the Fermi level at 6.866. So on the scale with that constant, which isn't the photon's energy, the transitions begin at 48.751 eV. This site stands for Pd1.

### Pd, a competing phase

Within 0.02 Å its space group is Fm-3m, and its cell of 1 atom has these vectors in Å, which fix x, y and z: a₁ = (0.0000, 1.9456, 1.9456); a₂ = (1.9456, 0.0000, 1.9456); a₃ = (1.9456, 1.9456, 0.0000). Each atom's number in VASP's tables for this cell (a supercell has its own), its site and its fractional coordinates are:

```
  1 Pd1   0.00000 0.00000 0.00000
```

| Site | Atoms in the cell | Neighbours (within 1.2 times either atom's nearest, as they are or scaled by covalent radii, with no atom but hydrogen between; a cation among anions lists only those) |
| --- | --- | --- |
| Pd1 | 1 | 12 Pd at 2.75 Å |

Its holes are made in a supercell of 27 atoms, in which a hole's images lie at least 8.3 Å away. It has no gap, so the electron stays in the cell, at the Fermi level.

A hole in Pd1's 1s shell, on a 5×5×6 mesh. The settings with the hole are below, and then the last cycles without it and with it.

```
ENCUT = 450
LREAL = Auto
NBANDS = 152
ISMEAR = 0
SIGMA = 0.1
NELECT = 279.0
METAGGA = R2SCAN
ICORELEVEL = 2
CLNT = 1
CLN = 1
CLL = 0
CLZ = 1

       N       E                     dE             d eps       ncg     rms          rms(c)
DAV:  11    -0.618192023940E+03    0.10188E-03   -0.10166E-03 24585   0.140E-01    0.546E-02
DAV:  12    -0.618192035527E+03   -0.11587E-04   -0.14758E-04 22170   0.510E-02
   1 F= -.61819204E+03 E0= -.61804399E+03  d E =-.296096E+00
the core state eigenenergies are
   1-  1s -24258.1412  2s  -3555.9096  2p  -3192.8103  3s   -642.8039  3p   -522.1928
       3d   -330.5398

       N       E                     dE             d eps       ncg     rms          rms(c)
DAV:  14    -0.570536512447E+03   -0.24782E-04   -0.28669E-04 29620   0.639E-02    0.551E-02
DAV:  15    -0.570536517772E+03   -0.53249E-05   -0.14718E-05 12885   0.230E-02
   1 F= -.57053652E+03 E0= -.57040267E+03  d E =-.267694E+00
```

The transitions use 420 bands on a 6×6×7 mesh, and are amplified 2e+07 times. These are VASP's rows round the strongest, with the energy in eV on its own scale and ε₂ along xx, yy and zz, cut of the off-diagonal columns, which aren't used:

```
  24185.344912109882      0.629591602630      0.629591602630      0.629591602630
  24185.370350105724      0.630196831128      0.630196831128      0.630196831128
  24185.395788101563      0.623597956645      0.623597956645      0.623597956645
  24185.421226097405      0.633840116251      0.633840116251      0.633840116251
  24185.446664093244      0.653924758542      0.653924758542      0.653924758542
  24185.472102089083      0.667725434332      0.667725434332      0.667725434332
  24185.497540084925      0.671049046020      0.671049046020      0.671049046020
  24185.522978080764      0.656369168204      0.656369168204      0.656369168204
  24185.548416076606      0.625000944040      0.625000944040      0.625000944040
  24185.573854072445      0.609720435609      0.609720435609      0.609720435609
  24185.599292068287      0.632961244390      0.632961244390      0.632961244390
  24185.624730064126      0.661234780983      0.661234780983      0.661234780983
  24185.650168059969      0.653346286804      0.653346286804      0.653346286804
```

In the strongest row the mean of xx, yy and zz is 0.671, so before any further broadening σ = 24185.5 eV × (0.671/2e+07) × 398 Å³/(ħc = 1973.3 eV Å) = 0.0164 Mb, as 1 Å² is 100 Mb. The table's scale differs from the bands' by a constant, and on theirs that row is at 23.76 eV.

With the PAW file's arbitrary constant, the hole changes the energy by (-570.403) − (-618.044) = 47.641 eV, and the lowest empty level is at 9.559 eV, with the Fermi level at 9.556. So on the scale with that constant, which isn't the photon's energy, the transitions begin at 47.644 eV. This site stands for Pd1.

### FeOF, a competing phase

Within 0.02 Å its space group is P42/m, and its cell of 12 atoms has these vectors in Å, which fix x, y and z: a₁ = (0.0000, 0.0000, 3.0565); a₂ = (6.5578, 0.0000, 0.0000); a₃ = (0.0000, 6.5578, 0.0000). Each atom's number in VASP's tables for this cell (a supercell has its own), its site and its fractional coordinates are:

(This output is printed above, under “Field gradients and hyperfine fields at the nuclei of Fe5Pd4O2F14, polymorph S1”.)

(This table is printed above, under “Field gradients and hyperfine fields at the nuclei of Fe5Pd4O2F14, polymorph S1”.)

Its holes are made in a supercell of 48 atoms, in which a hole's images lie at least 9.0 Å away. The electron leaves the cell, whose charge a uniform background cancels.

With this electronic permittivity, from r²SCAN for independent particles, the images' energy is 0.530 eV.

(This output is printed above, under “Core-level photoemission of Fe5Pd4O2F14, polymorph S1”.)

A hole in O1's 1s shell, on a 3×3×3 mesh, with a net moment of 80 μB before it. The atom's own moment goes from 0.51 to 0.17 μB. The net moment is held, since making a hole flips no spin. The settings with the hole are below, and then the last cycles without it and with it.

(This output is printed above, under “Core-level photoemission of Fe5Pd4O2F14, polymorph S1”.)

The transitions use 540 bands on a 4×4×4 mesh, and are amplified 10000 times. These are VASP's rows round the strongest, with the energy in eV on its own scale and ε₂ along xx, yy and zz, cut of the off-diagonal columns, which aren't used:

```
    529.386902465308      0.630424192245      0.266349899012      0.452799269416
    529.408916886851      0.657401004364      0.293370390696      0.479174123827
    529.430931308394      0.799556711383      0.379275065738      0.562920687248
    529.452945729937      1.091091053991      0.558068603531      0.703516144576
    529.474960151480      1.508556815766      0.858902109159      0.899928621275
    529.496974573024      1.887935735513      1.202054232495      1.069048792551
    529.518988994567      2.032225783776      1.407274918496      1.093913345981
    529.541003416110      1.931510399883      1.395830948657      0.991419932666
    529.563017837653      1.770796886800      1.287233250680      0.913944139241
    529.585032259196      1.721014478716      1.255187694331      0.963504041527
    529.607046680739      1.796977109777      1.353965892423      1.090780426292
    529.629061102282      1.872644860573      1.463416612728      1.162476399672
    529.651075523825      1.796422826922      1.412814923843      1.096244448581
```

In the strongest row the mean of xx, yy and zz is 1.51, so before any further broadening σ = 529.5 eV × (1.51/10000) × 526 Å³/(ħc = 1973.3 eV Å) = 2.13 Mb, as 1 Å² is 100 Mb. The table's scale differs from the bands' by a constant, and on theirs that row is at 14.82 eV.

With the PAW file's arbitrary constant, the hole changes the energy by (-600.299) − (-470.190) = -130.109 eV, and the lowest empty level is at 2.461 eV. So on the scale with that constant, which isn't the photon's energy, the transitions begin at -127.648 eV. This site stands for O1.

A hole in F1's 1s shell, on a 3×3×3 mesh, with a net moment of 80 μB before it. The net moment is held, since making a hole flips no spin. The settings with the hole are below, and then the last cycles without it and with it.

(This output is printed above, under “Core-level photoemission of Fe5Pd4O2F14, polymorph S1”.)

The transitions use 540 bands on a 4×4×4 mesh, and are amplified 20000 times. These are VASP's rows round the strongest, with the energy in eV on its own scale and ε₂ along xx, yy and zz, cut of the off-diagonal columns, which aren't used:

```
    674.436731115752      1.544063649034      0.378410425961      1.255811319534
    674.460669272613      1.496340005865      0.424080828691      1.670518205837
    674.484607429474      1.223806145622      0.486834628876      1.835882955536
    674.508545586335      1.035984349936      0.556806851128      1.681366352639
    674.532483743196      1.098270797619      0.665616853847      1.616936297477
    674.556421900057      1.285990096082      0.793703759493      1.853170734757
    674.580360056918      1.403912827359      0.838180155821      2.068708581927
    674.604298213780      1.427989615098      0.764566803247      1.867929982725
    674.628236370641      1.421905113486      0.691652659128      1.325122024100
    674.652174527502      1.326878034141      0.681426922404      0.832408985473
    674.676112684363      1.034446308463      0.623121012123      0.558339138111
    674.700050841224      0.617423522398      0.483261103967      0.421125575162
    674.723988998085      0.281867074238      0.379410372635      0.367823661799
```

In the strongest row the mean of xx, yy and zz is 1.44, so before any further broadening σ = 674.6 eV × (1.44/20000) × 526 Å³/(ħc = 1973.3 eV Å) = 1.29 Mb, as 1 Å² is 100 Mb. The table's scale differs from the bands' by a constant, and on theirs that row is at 11.20 eV.

With the PAW file's arbitrary constant, the hole changes the energy by (-648.801) − (-470.172) = -178.629 eV, and the lowest empty level is at 2.819 eV. So on the scale with that constant, which isn't the photon's energy, the transitions begin at -175.809 eV. This site stands for F1.

A hole in Fe1's 1s shell, on a 3×3×3 mesh, with a net moment of 80 μB before it. The atom's own moment goes from 3.92 to 3.10 μB. The net moment is held, since making a hole flips no spin. The hole pulls an empty level down to the valence top or below it, and the gap, which is negative if an empty level of one spin lies under a filled one of the other, goes from 0.86 to -0.72 eV. Electrons flow into that level, and the charge may spread. The settings with the hole are below, and then the last cycles without it and with it.

```
ENCUT = 450
LREAL = Auto
NBANDS = 212
ISMEAR = 0
SIGMA = 0.1
ISPIN = 2
NELECT = 344.0
METAGGA = R2SCAN
ICORELEVEL = 2
CLNT = 3
CLN = 1
CLL = 0
CLZ = 1
NUPDOWN = 80

       N       E                     dE             d eps       ncg     rms          rms(c)
DAV:  18    -0.471523363351E+03   -0.54720E-04   -0.53208E-05  4635   0.183E-01    0.394E-02
DAV:  19    -0.471523383370E+03   -0.20019E-04   -0.46244E-05  4530   0.523E-02
   1 F= -.47152338E+03 E0= -.47152338E+03  d E =-.880025E-10  mag=    79.9998
the core state eigenenergies are
  33-  1s  -7045.2572  2s   -829.4002  2p   -709.0538

       N       E                     dE             d eps       ncg     rms          rms(c)
DAV:  40    -0.760745283543E+03   -0.95972E-04   -0.54442E-04  7500   0.327E-01    0.109E-01
DAV:  41    -0.760745321505E+03   -0.37962E-04   -0.31898E-04  9030   0.182E-01
   1 F= -.76074532E+03 E0= -.76072888E+03  d E =-.328895E-01  mag=    80.0000
```

The transitions use 540 bands on a 4×4×4 mesh, and are amplified 2e+06 times. These are VASP's rows round the strongest, with the energy in eV on its own scale and ε₂ along xx, yy and zz, cut of the off-diagonal columns, which aren't used:

```
   7010.140898394261      0.883684548004      0.623011432887      0.729652239807
   7010.168002757244      0.905931183817      0.602157089182      0.773060888691
   7010.195107120226      0.906866020016      0.593860506863      0.899710959874
   7010.222211483208      0.973864206095      0.652009267181      1.041156316432
   7010.249315846189      1.175727668541      0.772372500843      1.257845108359
   7010.276420209171      1.419491393797      0.891754580531      1.536917520015
   7010.303524572154      1.452648224897      0.904452517136      1.693416264331
   7010.330628935136      1.256405983242      0.828916334068      1.670635381634
   7010.357733298118      1.041387415509      0.751910265744      1.475219637399
   7010.384837661099      0.887760936705      0.662876560409      1.110383206926
   7010.411942024081      0.801407386586      0.582120975842      0.767190113443
   7010.439046387063      0.854798251962      0.609274646202      0.656527003949
   7010.466150750046      1.005229709432      0.736868578126      0.752317650328
```

In the strongest row the mean of xx, yy and zz is 1.35, so before any further broadening σ = 7010.3 eV × (1.35/2e+06) × 526 Å³/(ħc = 1973.3 eV Å) = 0.126 Mb, as 1 Å² is 100 Mb. The table's scale differs from the bands' by a constant, and on theirs that row is at 18.70 eV.

With the PAW file's arbitrary constant, the hole changes the energy by (-760.729) − (-471.523) = -289.205 eV, and the lowest empty level is at 1.271 eV. So on the scale with that constant, which isn't the photon's energy, the transitions begin at -287.935 eV. This site stands for Fe1.

### The spectra

Each is the mean over directions and sites, broadened by a Gaussian of 0.7 eV and a Lorentzian of 0.4 eV. Energies are counted from where the reference's curve first reaches half its greatest height. Two crystals' maxima need not be the same features. So the reference's whole curve is moved, in steps of 0.01 eV up to 4 either way, and scaled, until it fits the other best by least squares, leaving out the last 4 eV. The misfit is the root mean square of what is left, as a share of the curve's own, and the shift is given only where that is under 15%. Transitions are kept up to 20 eV above the lowest empty level, or until bands run out, so an edge with weak low states ends soon after its main peak. A charged cell's images would raise a tightly bound final state by their energy and lower a free one by as much, so they aren't corrected for. The error bar is the largest of the difference between two crystals' image energies, the fit's own uncertainty, taken as half the range of shifts whose misfit is within a tenth of the best, and the spectra's step of 0.05 eV. O's edge in Fe5Pd4O2F14 has no result. F's edge in Fe5Pd4O2F14 has no result. Fe's edge in Fe5Pd4O2F14 has no result. Pd's curve in S1 rests only on Pd3 (of 3 sites). No edge came from Pd1, which may differ. Transitions were kept up to at most 20 eV above the lowest empty level, and these curves end within 1 eV of their highest point: Pd's in Fe5Pd4O2F14 (S1). So their main peak may be missing from the maxima, and a zero that one of them sets is only at half the height that it had reached.

#### Pd

The curves' zero, the half height of PdO's, lies at 62.91 eV on the scale with the file's constant. The cross-sections are in Mb per atom.

| Energy (eV) | Fe5Pd4O2F14 (S1) | PdO | Pd |
| --- | --- | --- | --- |
| -18.25 | 0 | 0 | 0.0000286 |
| -18.00 | 0 | 0 | 0.0000349 |
| -17.75 | 0 | 0 | 0.0000421 |
| -17.50 | 0 | 0 | 0.0000511 |
| -17.25 | 0 | 0 | 0.0000616 |
| -17.00 | 0 | 0 | 0.0000753 |
| -16.75 | 0.0000237 | 0 | 0.0000929 |
| -16.50 | 0.0000381 | 0 | 0.000117 |
| -16.25 | 0.0000523 | 0 | 0.000153 |
| -16.00 | 0.0000704 | 0 | 0.000217 |
| -15.75 | 0.000094 | 0 | 0.000341 |
| -15.50 | 0.000132 | 0.000031 | 0.000569 |
| -15.25 | 0.000206 | 0.0000464 | 0.000915 |
| -15.00 | 0.000359 | 0.0000664 | 0.00133 |
| -14.75 | 0.000615 | 0.0000965 | 0.00175 |
| -14.50 | 0.000901 | 0.000149 | 0.00214 |
| -14.25 | 0.00107 | 0.000244 | 0.00249 |
| -14.00 | 0.00107 | 0.000405 | 0.00283 |
| -13.75 | 0.00099 | 0.000637 | 0.00314 |
| -13.50 | 0.000899 | 0.000895 | 0.00343 |
| -13.25 | 0.000822 | 0.00109 | 0.00368 |
| -13.00 | 0.000767 | 0.00115 | 0.00392 |
| -12.75 | 0.000747 | 0.00109 | 0.0042 |
| -12.50 | 0.000779 | 0.000949 | 0.00451 |
| -12.25 | 0.00088 | 0.000754 | 0.0048 |
| -12.00 | 0.00111 | 0.00056 | 0.00505 |
| -11.75 | 0.00162 | 0.000435 | 0.00528 |
| -11.50 | 0.00275 | 0.000413 | 0.00547 |
| -11.25 | 0.00492 | 0.000498 | 0.00557 |
| -11.00 | 0.00811 | 0.000703 | 0.00556 |
| -10.75 | 0.0111 | 0.00106 | 0.00548 |
| -10.50 | 0.0123 | 0.00161 | 0.00546 |
| -10.25 | 0.0118 | 0.00247 | 0.00543 |
| -10.00 | 0.0106 | 0.00387 | 0.0053 |
| -9.75 | 0.00915 | 0.0059 | 0.00514 |
| -9.50 | 0.00783 | 0.00789 | 0.00499 |
| -9.25 | 0.0066 | 0.00854 | 0.00482 |
| -9.00 | 0.00536 | 0.00745 | 0.00462 |
| -8.75 | 0.00428 | 0.00565 | 0.00444 |
| -8.50 | 0.00366 | 0.00425 | 0.00423 |
| -8.25 | 0.00351 | 0.00365 | 0.004 |
| -8.00 | 0.00355 | 0.00384 | 0.00382 |
| -7.75 | 0.00358 | 0.00449 | 0.00384 |
| -7.50 | 0.00357 | 0.00508 | 0.00412 |
| -7.25 | 0.00353 | 0.00521 | 0.00454 |
| -7.00 | 0.0035 | 0.00477 | 0.00492 |
| -6.75 | 0.00345 | 0.00399 | 0.00516 |
| -6.50 | 0.00339 | 0.00325 | 0.00532 |
| -6.25 | 0.00334 | 0.00276 | 0.00547 |
| -6.00 | 0.00335 | 0.00254 | 0.00561 |
| -5.75 | 0.00343 | 0.00252 | 0.00568 |
| -5.50 | 0.00359 | 0.0026 | 0.00571 |
| -5.25 | 0.00385 | 0.00275 | 0.00578 |
| -5.00 | 0.00428 | 0.00302 | 0.00586 |
| -4.75 | 0.00489 | 0.00342 | 0.00592 |
| -4.50 | 0.00563 | 0.00384 | 0.00605 |
| -4.25 | 0.00634 | 0.0043 | 0.00641 |
| -4.00 | 0.00694 | 0.00487 | 0.00699 |
| -3.75 | 0.00741 | 0.00538 | 0.00758 |
| -3.50 | 0.00773 | 0.00565 | 0.00809 |
| -3.25 | 0.00791 | 0.00572 | 0.0086 |
| -3.00 | 0.00801 | 0.00574 | 0.00923 |
| -2.75 | 0.00814 | 0.00575 | 0.00991 |
| -2.50 | 0.00833 | 0.0058 | 0.0105 |
| -2.25 | 0.00846 | 0.00597 | 0.011 |
| -2.00 | 0.00838 | 0.00636 | 0.0115 |
| -1.75 | 0.00815 | 0.00693 | 0.0121 |
| -1.50 | 0.00796 | 0.00744 | 0.0128 |
| -1.25 | 0.00793 | 0.00774 | 0.0134 |
| -1.00 | 0.00807 | 0.00789 | 0.0136 |
| -0.75 | 0.00828 | 0.00821 | 0.0135 |
| -0.50 | 0.00852 | 0.00896 | 0.0134 |
| -0.25 | 0.00881 | 0.0102 | 0.0133 |
| +0.00 | 0.00912 | 0.0116 | 0.0133 |
| +0.25 | 0.00931 | 0.013 | 0.0132 |
| +0.50 | 0.00934 | 0.0144 | 0.0129 |
| +0.75 | 0.00927 | 0.016 | 0.0124 |
| +1.00 | 0.00919 | 0.0177 | 0.012 |
| +1.25 | 0.00922 | 0.0193 | 0.0118 |
| +1.50 | 0.00945 | 0.0211 | 0.0116 |
| +1.75 | 0.00984 | 0.0226 | 0.0113 |
| +2.00 | 0.0103 | 0.023 | 0.0109 |
| +2.25 | 0.0106 | 0.0214 | 0.0104 |
| +2.50 | 0.0109 | 0.0187 | 0.00975 |
| +2.75 | 0.0116 | 0.0161 | 0.00923 |
| +3.00 | 0.0127 | 0.0144 | 0.00879 |
| +3.25 | 0.0142 | 0.0135 | 0.00831 |
| +3.50 | 0.0156 | 0.013 | 0.00773 |
| +3.75 | 0.0165 | 0.0125 |  |
| +4.00 | 0.0165 | 0.012 |  |
| +4.25 | 0.0157 | 0.0114 |  |
| +4.50 |  | 0.0109 |  |

| Element | Phase | Reference | Up to five most prominent maxima, in eV (height in Mb) | Misfit to the reference (%) | Shift that aligns them (eV) |
| --- | --- | --- | --- | --- | --- |
| Pd | Fe5Pd4O2F14 (S1) | PdO | -10.4 (0.0123), -2.2 (0.00846), +3.8 (0.0166) | none | a curve ends too soon |
| Pd | PdO | PdO | -13.0 (0.00115), -9.3 (0.00856), -7.3 (0.00524), +1.9 (0.0231) | the reference |  |
| Pd | Pd | PdO | -11.1 (0.00558), -0.9 (0.0136) | 24.7 | shapes differ |

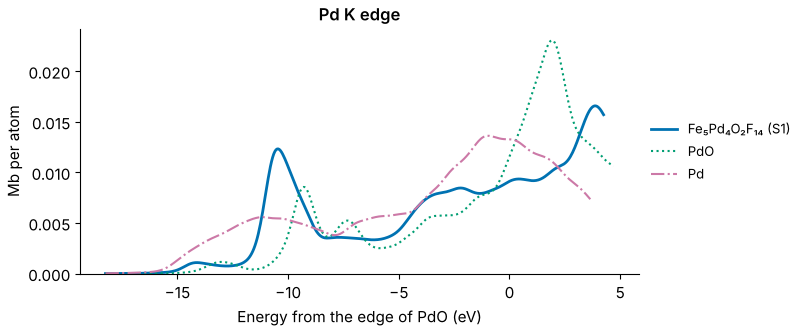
The K edges of a powder of Fe5Pd4O2F14 (S1) and of its competing phases, with a whole core hole, in r²SCAN. Lines are broadened by a Gaussian of 0.7 eV and a Lorentzian of 0.4 eV. The hole's lifetime isn't included, and would blur a heavy element's edge much more.

Each is the whole time from the start to the converged result. Like runs can differ several times over from one machine to another.

```
```

Further known sources of error: the limited number of empty bands; forms, sites, paths or phases that the search missed.

